# Simulated properties of TiBe2Se3O10, polymorph S1 (part 1 of 2)

The nominal charges in TiBe2Se3O10 are Ti +4, Be +2, Se +4 and O -2. A structure search gave the polymorphs and their orderings their names. “The learned potential” is the interatomic potential of that search. PET-MAD and PET-OMat are open learned potentials, and are named wherever they're used. Our DFT code, like VASP, is a plane-wave DFT code. These logs supplement a report on the compound, whose other calculations supply the inputs that aren't derived here.

S1, an ordered state, as relaxed in r²SCAN+rVV10 with no U, in fractional coordinates:
P1; a 4.513, b 7.024, c 7.712, α 65.7, β 78.4, γ 72.9
Ti 0.651 0.275 0.898
Be 0.825 0.708 0.619
Be 0.782 0.145 0.584
Se 0.438 0.591 0.449
Se 0.144 0.131 0.225
Se 0.335 0.897 0.838
O 0.481 0.987 0.963
O 0.022 0.108 0.740
O 0.513 0.335 0.637
O 0.752 0.679 0.435
O 0.618 0.942 0.638
O 0.874 0.101 0.115
O 0.901 0.253 0.366
O 0.749 0.517 0.811
O 0.181 0.726 0.578
O 0.270 0.347 0.050
Ti has 6 O at 1.71–2.20 Å; Be has 4 O at 1.58–1.68 Å; Se has 3 O at 1.67–1.78 Å.
By those neighbours, no two Ti share an anion; the Be polyhedra share corners with one another and form isolated groups; no two Se share an anion. All the bonds between cations and anions together form a three-dimensional network.

A calculation below may use another cell or other axes, or relax the structure again.

## Elastic constants of TiBe2Se3O10, polymorph S1

The elastic tensor says how hard the crystal is to deform in each way, and so whether it is mechanically stable, how stiff a polycrystal or a film of it would be, and how fast sound travels in it. It is found here by straining the cell a little, relaxing the atoms and reading the stress.

### The set-up

The calculations are in VASP, with the projector augmented-wave method, plane waves up to 600 eV and r²SCAN+rVV10. The cell has 16 atoms, and its k-mesh is 4×3×3, centred on Γ. There is no spin polarisation or spin–orbit coupling. Every distorted cell keeps that mesh and the same Fourier grids, of which the finer is 72×108×120, so that the errors of the grids cancel between cells. VASP calculates one fixed geometry at a time, which is called a point, and a quasi-Newton optimiser outside it moves the atoms between points, with a first guess at the curvatures that it corrects as it goes. The first point of a run starts from rough orbitals in PBE.

These settings move the minimum a little, so the cell was relaxed again, from where an earlier relaxation had ended, and then the atoms alone. The points' volumes were 212.02, 207.79, 211.75, 211.75, 211.75, 211.75, 211.75, 211.75 and 211.75 Å³. The second is a deliberate change, which tests the stress against the energy. A soft crystal's stress depends strongly on where its atoms sit, so the limit on forces is 3 meV/Å, or 6 after eight points. VASP's input for the last of these points was:

```
ENCUT = 600
PREC = Normal
LASPH = True
GGA_COMPAT = False
LMAXMIX = 6
LREAL = False
ISIF = 2
ALGO = Normal
EDIFF = 8e-07
NELM = 100
NELMIN = 14
NBANDS = 62
ISMEAR = 0
SIGMA = 0.03
NGXF = 72
NGYF = 108
NGZF = 120
NGX = 30
NGY = 48
NGZ = 48
AMIX = 0.4
AMIX_MAG = 0.6
BMIX_MAG = 0.3
AMIN = 0.1
METAGGA = R2SCAN
LUSE_VDW = True
IVDW_NL = 2
BPARAM = 11.95
CPARAM = 0.0093
```

At the first point the electrons settled in these cycles, whose columns are the step, the energy in eV, its change, the change of the band energy, the number of evaluations, and the residuals of the orbitals and of the density:

```
DAV:   1    -0.153027968261E+03   -0.15303E+03   -0.31853E+00  3768   0.270E+01    0.327E+00
DAV:   2    -0.152804005114E+03    0.22396E+00   -0.82406E-01  4286   0.187E+01    0.212E+00
DAV:   3    -0.152738169695E+03    0.65835E-01   -0.13471E-01  4148   0.764E+00    0.545E-01
DAV:   4    -0.152736998296E+03    0.11714E-02   -0.31821E-02  4296   0.182E+00    0.221E-01
DAV:   5    -0.152736776352E+03    0.22194E-03   -0.30675E-03  3902   0.691E-01    0.114E-01
DAV:   6    -0.152736762878E+03    0.13475E-04   -0.10834E-03  4316   0.384E-01    0.317E-02
DAV:   7    -0.152736777758E+03   -0.14881E-04   -0.12672E-04  3912   0.114E-01    0.170E-02
DAV:   8    -0.152736790974E+03   -0.13216E-04   -0.36942E-05  4440   0.538E-02    0.835E-03
DAV:   9    -0.152736792893E+03   -0.19190E-05   -0.28371E-06  2742   0.269E-02    0.429E-03
DAV:  10    -0.152736794662E+03   -0.17683E-05   -0.31641E-06  2610   0.209E-02    0.183E-03
DAV:  11    -0.152736795106E+03   -0.44443E-06   -0.70780E-07  1532   0.149E-02
```

For each point the next listing has VASP's last cycle, its energy in eV and its stress, and then the largest force. The stress is in kbar, in the order xx, yy, zz, xy, yz, zx, and is positive in compression. Below, stresses are multiplied by −0.1, to be in GPa and positive in tension, and are put in the order xx, yy, zz, yz, xz, xy.

```
point 1
DAV:  11    -0.152736795106E+03   -0.44443E-06   -0.70780E-07  1532   0.149E-02
   1 F= -.15273680E+03 E0= -.15273680E+03  d E =-.247104E-52
  in kB      -3.20632    -3.40091    -2.97869    -0.00428     0.00330    -0.14597
  largest force 13.8 meV/Å
point 2
DAV:  11    -0.152726993832E+03   -0.12305E-07   -0.16552E-06  1606   0.149E-02
   1 F= -.15272699E+03 E0= -.15272699E+03  d E =-.177183E-22
  in kB       3.62387     3.46825     3.05036     0.02263    -0.18688    -0.32666
  largest force 73.9 meV/Å
point 3
DAV:  10    -0.152736728991E+03    0.86048E-07   -0.12559E-06  1970   0.198E-02
   1 F= -.15273673E+03 E0= -.15273673E+03  d E =-.189995E-54
  in kB      -2.62285    -2.59308    -2.70978     0.07681     0.05847     0.01407
  largest force 13.4 meV/Å
point 4
DAV:   5    -0.152736729451E+03    0.30267E-07   -0.15876E-07  1388   0.629E-03
   1 F= -.15273673E+03 E0= -.15273673E+03  d E =-.175808E-54
  in kB      -2.72114    -2.70703    -2.81944     0.07513     0.06395     0.01594
  largest force 13.2 meV/Å
point 5
DAV:   9    -0.152736619708E+03    0.64247E-08   -0.62291E-06  3062   0.238E-02
   1 F= -.15273662E+03 E0= -.15273662E+03  d E =-.127202E-54
  in kB      -2.86288    -2.32253    -2.62261     0.04111     0.23007    -0.21028
  largest force 20.6 meV/Å
point 6
DAV:   9    -0.152736848905E+03    0.55582E-06   -0.16176E-06  1804   0.198E-02
   1 F= -.15273685E+03 E0= -.15273685E+03  d E =-.207245E-54
  in kB      -2.64799    -2.48142    -2.73464     0.02479     0.16530    -0.08335
  largest force 6.1 meV/Å
point 7
DAV:   9    -0.152736791059E+03   -0.10861E-06   -0.10458E-06  1670   0.116E-02
   1 F= -.15273679E+03 E0= -.15273679E+03  d E =-.342482E-54
  in kB      -2.86605    -2.50291    -2.66790     0.02823     0.19540    -0.05711
  largest force 8.0 meV/Å
point 8
DAV:  14    -0.152736861329E+03   -0.39854E-08   -0.73361E-08  1250   0.463E-03
   1 F= -.15273686E+03 E0= -.15273686E+03  d E =-.266647E-54
  in kB      -2.72196    -2.50758    -2.73517     0.02942     0.15646    -0.09409
  largest force 1.4 meV/Å
point 9
DAV:  14    -0.152736861339E+03   -0.25011E-09   -0.14554E-09  1214   0.635E-04
   1 F= -.15273686E+03 E0= -.15273686E+03  d E =-.289452E-54
  in kB      -2.72719    -2.51062    -2.73654     0.03035     0.15633    -0.09399
  largest force 1.3 meV/Å
```

The last point's cell, and its atoms' positions in Å and forces in eV/Å, follow. The atoms are in the order 2 Be, 10 O, 1 Ti and 3 Se.

```
  volume of cell :      211.75
      direct lattice vectors                 reciprocal lattice vectors
     4.511366673  0.000612073 -0.000519985     0.221669081 -0.068148996 -0.021549825
     2.062031823  6.707902764 -0.002233949    -0.000027199  0.149066100 -0.060512437
     1.553424334  2.840449524  6.996454034     0.000016466  0.000042531  0.142908623

 POSITION                                       TOTAL-FORCE (eV/Angst)
 -----------------------------------------------------------------------------------
      6.14377      6.50526      4.32750         0.000327     -0.000033      0.000510
      4.73319      2.62897      4.08533        -0.000292      0.000037     -0.000333
      5.69940      9.35670      6.73895        -0.000040     -0.000130      0.000062
      1.46955      2.82844      5.18499         0.000165     -0.000172      0.000219
      3.99062      4.05800      4.45381         0.000016     -0.000235      0.000196
      5.46821      5.78678      3.03847        -0.000536     -0.000246     -0.000009
      5.71985      8.12882      4.45838         0.000273     -0.000135     -0.000208
      4.33010      1.00836      0.80666        -0.000049     -0.000339     -0.000156
      5.16404      2.74004      2.56555         0.000218     -0.000312     -0.000532
      5.70778      5.77266      5.67224         0.000000     -0.000035      0.000217
      3.21023      6.51582      4.03822         0.000273     -0.000207     -0.000102
      2.00889      2.47257      0.34598         0.000078     -0.000176     -0.000053
      4.89890      4.39794      6.28089        -0.000429      0.001169      0.000200
      3.89390      5.23819      3.13965         0.000310      0.000806      0.000013
      1.27110      1.51917      1.57253        -0.000015     -0.000100     -0.000008
      4.66232      8.39369      5.85952        -0.000300      0.000107     -0.000017
 -----------------------------------------------------------------------------------
    total drift:                               -0.000106     -0.001676      0.000158
```

This is the unstrained structure of polymorph S1. Reduced by its symmetry, with the conventional cell in Å and degrees and one atom of each site, it is:

```
P1; a 4.511, b 7.018, c 7.709, α 65.7, β 78.4, γ 72.9
Ti 0.651 0.275 0.898
Be 0.825 0.708 0.619
Be 0.782 0.145 0.584
Se 0.439 0.591 0.449
Se 0.144 0.131 0.225
Se 0.335 0.897 0.838
O 0.481 0.987 0.964
O 0.021 0.108 0.741
O 0.512 0.335 0.637
O 0.752 0.679 0.435
O 0.618 0.942 0.638
O 0.874 0.101 0.115
O 0.903 0.253 0.367
O 0.750 0.517 0.811
O 0.181 0.727 0.577
O 0.269 0.348 0.050
Ti has 6 O at 1.71–2.21 Å; Be has 4 O at 1.58–1.68 Å; Se has 3 O at 1.67–1.78 Å.
```

Tensors and directions refer to the frame that has x along a and y in the plane of a and b. In it the conventional cell's vectors, in Å, are:

```
a = 4.5114 0.0006 -0.0005
b = 2.0620 6.7079 -0.0022
c = 1.5534 2.8404 6.9965
```

### The strained cells

Hooke's law in Voigt's notation is σ = C ε, where the indices 1 to 6 stand for xx, yy, zz, yz, xz and xy, and a shear is the engineering strain, twice the tensor's entry. The symmetry of this cell leaves 21 independent constants. Each strain gives six stresses, and 6 strains fix them all. Each is taken with both signs, and half the difference of the two stresses is used, which cancels the stress at rest and the term of second order. In each run the first point has the atoms carried along by the strain, and the later ones relax them at a fixed cell. The last geometry is calculated again, from its own orbitals, since the stress settles later than the energy. The forces' change between such repeats is their noise, and can take them a little over the limit.

Strain 1 is ε₁ = 1%.

```
point 1
DAV:  11    -0.152720201832E+03   -0.51060E-06   -0.65641E-07  1502   0.143E-02
   1 F= -.15272020E+03 E0= -.15272020E+03  d E =-.400655E-11
  in kB     -28.57387   -11.37479   -12.13955    -1.91391    -0.54838    -0.22340
  largest force 479.7 meV/Å
point 2
DAV:  10    -0.152730505643E+03   -0.81708E-07   -0.39458E-07  1478   0.126E-02
   1 F= -.15273051E+03 E0= -.15273051E+03  d E =-.224776E-48
  in kB     -12.37655    -4.14509    -4.40619     0.16259     0.27605     0.96606
  largest force 16.2 meV/Å
point 3
DAV:   9    -0.152730590479E+03   -0.17421E-06   -0.14123E-06  1760   0.130E-02
   1 F= -.15273059E+03 E0= -.15273059E+03  d E =-.107925E-48
  in kB     -12.88491    -4.09744    -4.49691     0.33316     0.24507     0.87109
  largest force 13.5 meV/Å
point 4
DAV:   6    -0.152730629084E+03    0.78095E-06   -0.54524E-06  3406   0.281E-02
   1 F= -.15273063E+03 E0= -.15273063E+03  d E =-.424725E-48
  in kB     -13.05075    -4.29552    -4.65903     0.27309     0.22065     0.88805
  largest force 8.3 meV/Å
point 5
DAV:  14    -0.152725725426E+03   -0.44984E-08   -0.10792E-07  1454   0.609E-03
   1 F= -.15272573E+03 E0= -.15272573E+03  d E =-.817631E-44
  in kB     -13.87812    -5.86953    -6.43998     0.17584     0.08452     1.26623
  largest force 90.6 meV/Å
point 6
DAV:  14    -0.152730566169E+03   -0.38786E-07   -0.13133E-07  1448   0.663E-03
   1 F= -.15273057E+03 E0= -.15273057E+03  d E =-.239011E-47
  in kB     -12.98009    -4.34906    -4.75006     0.26533     0.24154     0.92128
  largest force 9.0 meV/Å
point 7
DAV:  14    -0.152730615546E+03   -0.31450E-08   -0.53970E-08  1250   0.400E-03
   1 F= -.15273062E+03 E0= -.15273062E+03  d E =-.407801E-47
  in kB     -13.02493    -4.32911    -4.70662     0.27476     0.23957     0.91466
  largest force 3.2 meV/Å
point 8
DAV:  14    -0.152730619087E+03   -0.60390E-09   -0.83585E-09  1226   0.133E-03
   1 F= -.15273062E+03 E0= -.15273062E+03  d E =-.623194E-47
  in kB     -13.01370    -4.31872    -4.70067     0.27678     0.23090     0.89175
  largest force 2.6 meV/Å
point 9
DAV:  14    -0.152730598869E+03   -0.43592E-08   -0.47470E-08  1232   0.336E-03
   1 F= -.15273060E+03 E0= -.15273060E+03  d E =-.251873E-47
  in kB     -13.01784    -4.27572    -4.65120     0.29228     0.18901     0.77566
  largest force 9.9 meV/Å
point 10
DAV:  14    -0.152730625673E+03   -0.31241E-08   -0.40775E-08  1250   0.324E-03
   1 F= -.15273063E+03 E0= -.15273063E+03  d E =-.915383E-47
  in kB     -13.01303    -4.29686    -4.68143     0.28112     0.22386     0.86828
  largest force 1.9 meV/Å
point 11
DAV:  14    -0.152730625687E+03   -0.27649E-09   -0.15861E-09  1196   0.542E-04
   1 F= -.15273063E+03 E0= -.15273063E+03  d E =-.105027E-46
  in kB     -13.01079    -4.29536    -4.67893     0.28138     0.22332     0.86779
  largest force 1.7 meV/Å
```

The last point's cell, positions and forces are:

```
  volume of cell :      213.86
      direct lattice vectors                 reciprocal lattice vectors
     4.556480400  0.000612100 -0.000520000     0.219474336 -0.068148994 -0.021549824
     2.082652100  6.707902800 -0.002233900    -0.000026931  0.149066100 -0.060512436
     1.568958500  2.840449500  6.996454000     0.000016303  0.000042530  0.142908624

 POSITION                                       TOTAL-FORCE (eV/Angst)
 -----------------------------------------------------------------------------------
      6.19961      6.50192      4.32814         0.000113      0.000034      0.000261
      4.78963      2.62560      4.08581        -0.000310     -0.000031     -0.000246
      5.75296      9.36625      6.73170         0.000237      0.000394     -0.000134
      1.48844      2.82583      5.18306        -0.000199      0.000307     -0.001466
      4.04499      4.05460      4.45619        -0.000329      0.000613     -0.000231
      5.50183      5.79980      3.04204         0.001205      0.000344      0.000560
      5.78315      8.13165      4.45722        -0.000349     -0.000051      0.000466
      4.37982      1.01505      0.80102        -0.000146     -0.000951     -0.000594
      5.22390      2.73513      2.56556         0.000023      0.000597     -0.000099
      5.75535      5.77240      5.67356         0.000128     -0.000319      0.001654
      3.22593      6.50439      4.04279         0.000422      0.000287      0.000424
      2.03320      2.46740      0.34898        -0.000400     -0.000440      0.000203
      4.94752      4.39818      6.28580        -0.000437     -0.000611     -0.000347
      3.93229      5.23769      3.14616        -0.000035      0.000189      0.000254
      1.28001      1.51488      1.56821        -0.000031     -0.000165     -0.000328
      4.71695      8.40066      5.85245         0.000107     -0.000196     -0.000378
 -----------------------------------------------------------------------------------
    total drift:                               -0.000166     -0.001219      0.000723
```

Strain 1 reversed is ε₁ = −1%.

```
point 1
DAV:  11    -0.152718631437E+03   -0.34893E-06   -0.74485E-07  1508   0.145E-02
   1 F= -.15271863E+03 E0= -.15271863E+03  d E =-.120411E-14
  in kB      24.65769     6.94616     7.27867     2.22295     0.95691     0.08254
  largest force 522.4 meV/Å
point 2
DAV:  10    -0.152728748475E+03    0.12099E-06   -0.92455E-07  1488   0.121E-02
   1 F= -.15272875E+03 E0= -.15272875E+03  d E =-.217424E-15
  in kB       7.45963    -0.79908    -1.01548     0.34155     0.10876    -1.10554
  largest force 45.7 meV/Å
point 3
DAV:  11    -0.152723808866E+03   -0.40085E-06   -0.15021E-06  1758   0.168E-02
   1 F= -.15272381E+03 E0= -.15272381E+03  d E =-.143535E-14
  in kB       5.37366    -2.71463    -3.26191    -1.17505    -0.46741    -1.33525
  largest force 170.4 meV/Å
point 4
DAV:  11    -0.152729458130E+03   -0.14905E-06   -0.36259E-07  1508   0.691E-03
   1 F= -.15272946E+03 E0= -.15272946E+03  d E =-.427336E-15
  in kB       8.18031    -0.30368    -0.59781    -0.21331     0.08926    -1.18749
  largest force 8.0 meV/Å
point 5
DAV:  14    -0.152729466951E+03   -0.72623E-08   -0.46523E-08  1250   0.341E-03
   1 F= -.15272947E+03 E0= -.15272947E+03  d E =-.631922E-15
  in kB       8.00257    -0.51607    -0.71955    -0.15627     0.11148    -1.08654
  largest force 4.2 meV/Å
point 6
DAV:  14    -0.152729472389E+03   -0.14616E-08   -0.16747E-08  1232   0.223E-03
   1 F= -.15272947E+03 E0= -.15272947E+03  d E =-.581183E-15
  in kB       8.01380    -0.49764    -0.73152    -0.16634     0.08554    -1.15391
  largest force 1.3 meV/Å
point 7
DAV:  14    -0.152729472395E+03   -0.38654E-09   -0.11261E-09  1220   0.448E-04
   1 F= -.15272947E+03 E0= -.15272947E+03  d E =-.610784E-15
  in kB       8.01203    -0.49960    -0.73397    -0.16647     0.08591    -1.15373
  largest force 0.8 meV/Å
```

The last point's cell, positions and forces are:

```
  volume of cell :      209.63
      direct lattice vectors                 reciprocal lattice vectors
     4.466253000  0.000612100 -0.000520000     0.223908164 -0.068148996 -0.021549826
     2.041411500  6.707902800 -0.002233900    -0.000027475  0.149066100 -0.060512436
     1.537890100  2.840449500  6.996454000     0.000016633  0.000042530  0.142908624

 POSITION                                       TOTAL-FORCE (eV/Angst)
 -----------------------------------------------------------------------------------
      6.08673      6.50854      4.32559        -0.000063      0.000127      0.000165
      4.67733      2.63240      4.08544         0.000037      0.000126     -0.000021
      5.64601      9.34662      6.74707        -0.000197      0.000142     -0.000034
      1.45123      2.83107      5.18765        -0.000176      0.000155      0.000027
      3.93658      4.06130      4.45192         0.000109      0.000448     -0.000248
      5.43286      5.77370      3.03409         0.000365      0.000172      0.000084
      5.65727      8.12614      4.45966         0.000165     -0.000056     -0.000050
      4.28104      1.00285      0.81243        -0.000493      0.000256      0.000127
      5.10513      2.74508      2.56625        -0.000092     -0.000426     -0.000239
      5.65966      5.77344      5.67015         0.000454     -0.000122     -0.000148
      3.19314      6.52591      4.03177         0.000390      0.000037      0.000035
      1.98539      2.47834      0.34378        -0.000267     -0.000011     -0.000186
      4.85040      4.39848      6.27627        -0.000520     -0.000478     -0.000312
      3.85445      5.23723      3.13250         0.000194     -0.000458      0.000487
      1.26283      1.52371      1.57729        -0.000049      0.000246      0.000090
      4.60810      8.38660      5.86683         0.000143     -0.000159      0.000222
 -----------------------------------------------------------------------------------
    total drift:                               -0.000159     -0.000914      0.000013
```

Strain 2 is ε₂ = 1%.

```
point 1
DAV:  11    -0.152722171313E+03   -0.61532E-06   -0.64614E-07  1554   0.144E-02
   1 F= -.15272217E+03 E0= -.15272217E+03  d E =-.186809E-12
  in kB     -11.58710   -25.70750   -11.93002    -0.05028    -0.34664     1.32878
  largest force 321.6 meV/Å
point 2
DAV:  10    -0.152731240906E+03    0.46916E-07   -0.60057E-07  1490   0.129E-02
   1 F= -.15273124E+03 E0= -.15273124E+03  d E =-.855911E-49
  in kB      -4.37059   -11.35116    -4.37601     0.71476     0.34510     0.34862
  largest force 24.6 meV/Å
point 3
DAV:  10    -0.152730601142E+03   -0.30964E-06   -0.28330E-06  2140   0.142E-02
   1 F= -.15273060E+03 E0= -.15273060E+03  d E =-.730981E-50
  in kB      -3.83443   -11.16638    -4.55844     0.50540     0.02594     0.05703
  largest force 39.0 meV/Å
point 4
DAV:   9    -0.152731492271E+03    0.12830E-06   -0.69710E-06  3204   0.280E-02
   1 F= -.15273149E+03 E0= -.15273149E+03  d E =-.822437E-48
  in kB      -4.51681   -11.75137    -4.56025     0.70420     0.15991     0.27500
  largest force 3.0 meV/Å
point 5
DAV:  14    -0.152731489255E+03   -0.11655E-07   -0.80699E-08  1232   0.404E-03
   1 F= -.15273149E+03 E0= -.15273149E+03  d E =-.154968E-47
  in kB      -4.47732   -11.79481    -4.70236     0.68456     0.13536     0.23965
  largest force 3.7 meV/Å
point 6
DAV:  14    -0.152731497010E+03   -0.69313E-08   -0.26169E-08  1244   0.267E-03
   1 F= -.15273150E+03 E0= -.15273150E+03  d E =-.426193E-47
  in kB      -4.52536   -11.78495    -4.64597     0.69285     0.14375     0.26200
  largest force 1.0 meV/Å
point 7
DAV:  14    -0.152731497016E+03   -0.15189E-09   -0.10759E-09  1214   0.528E-04
   1 F= -.15273150E+03 E0= -.15273150E+03  d E =-.537503E-47
  in kB      -4.52447   -11.78454    -4.64657     0.69306     0.14349     0.26163
  largest force 0.6 meV/Å
```

The last point's cell, positions and forces are:

```
  volume of cell :      213.86
      direct lattice vectors                 reciprocal lattice vectors
     4.511366700  0.000618200 -0.000520000     0.221669080 -0.067474252 -0.021549825
     2.062031800  6.774981800 -0.002233900    -0.000027199  0.147590198 -0.060512437
     1.553424300  2.868854000  6.996454000     0.000016467  0.000042109  0.142908624

 POSITION                                       TOTAL-FORCE (eV/Angst)
 -----------------------------------------------------------------------------------
      6.13914      6.57171      4.33499         0.000054      0.000032      0.000060
      4.73549      2.65755      4.08237         0.000016     -0.000031      0.000112
      5.70272      9.46227      6.73397         0.000133      0.000024      0.000316
      1.47668      2.86006      5.17779         0.000081      0.000119      0.000077
      3.99905      4.09599      4.44888        -0.000026     -0.000044     -0.000083
      5.46261      5.85169      3.04371        -0.000088      0.000051     -0.000157
      5.73057      8.21043      4.46489        -0.000046      0.000026     -0.000012
      4.32991      1.02051      0.80134         0.000308      0.000257      0.000194
      5.16016      2.75802      2.56020         0.000007     -0.000233     -0.000060
      5.69693      5.82776      5.67300        -0.000176      0.000109     -0.000172
      3.20717      6.56394      4.04935        -0.000091     -0.000321     -0.000191
      2.00731      2.48208      0.34446         0.000112      0.000159      0.000096
      4.89810      4.44447      6.27626        -0.000325     -0.000391     -0.000236
      3.89197      5.29193      3.14553         0.000143      0.000243      0.000088
      1.26715      1.53227      1.57252        -0.000048     -0.000085     -0.000101
      4.66691      8.49428      5.85942        -0.000054      0.000085      0.000069
 -----------------------------------------------------------------------------------
    total drift:                                0.000486     -0.000832      0.000204
```

Strain 2 reversed is ε₂ = −1%.

```
point 1
DAV:  11    -0.152720297830E+03   -0.24715E-06   -0.65774E-07  1482   0.144E-02
   1 F= -.15272030E+03 E0= -.15272030E+03  d E =-.992176E-15
  in kB       6.73419    21.97194     7.04565     0.02317     0.69041    -1.68151
  largest force 340.6 meV/Å
point 2
DAV:   9    -0.152729704205E+03    0.33908E-06   -0.50866E-06  3062   0.241E-02
   1 F= -.15272970E+03 E0= -.15272970E+03  d E =-.312116E-15
  in kB      -1.07616     7.14041    -0.64268    -0.63622    -0.03882    -0.49498
  largest force 30.9 meV/Å
point 3
DAV:   9    -0.152729768621E+03   -0.51723E-08   -0.10239E-06  1672   0.123E-02
   1 F= -.15272977E+03 E0= -.15272977E+03  d E =-.231199E-15
  in kB      -0.83187     7.21366    -0.81423    -0.60080     0.19429    -0.45149
  largest force 21.1 meV/Å
point 4
DAV:   8    -0.152729845826E+03    0.61792E-06   -0.44305E-06  2844   0.211E-02
   1 F= -.15272985E+03 E0= -.15272985E+03  d E =-.114274E-14
  in kB      -0.64580     7.35904    -0.65932    -0.76580     0.15908    -0.42667
  largest force 5.4 meV/Å
point 5
DAV:  14    -0.152729862708E+03   -0.54788E-08   -0.50852E-08  1250   0.332E-03
   1 F= -.15272986E+03 E0= -.15272986E+03  d E =-.283624E-14
  in kB      -0.75699     7.28252    -0.61376    -0.65803     0.12300    -0.41043
  largest force 4.9 meV/Å
point 6
DAV:  14    -0.152729867059E+03   -0.17062E-08   -0.15631E-08  1232   0.208E-03
   1 F= -.15272987E+03 E0= -.15272987E+03  d E =-.419900E-14
  in kB      -0.71438     7.31226    -0.64183    -0.68954     0.13734    -0.45002
  largest force 1.5 meV/Å
point 7
DAV:  14    -0.152729867064E+03    0.84765E-09   -0.75071E-10  1214   0.434E-04
   1 F= -.15272987E+03 E0= -.15272987E+03  d E =-.572919E-14
  in kB      -0.71546     7.31093    -0.64341    -0.69020     0.13789    -0.45050
  largest force 1.1 meV/Å
```

The last point's cell, positions and forces are:

```
  volume of cell :      209.63
      direct lattice vectors                 reciprocal lattice vectors
     4.511366700  0.000606000 -0.000520000     0.221669081 -0.068837368 -0.021549825
     2.062031800  6.640823800 -0.002233900    -0.000027201  0.150571818 -0.060512436
     1.553424300  2.812045000  6.996454000     0.000016467  0.000042960  0.142908624

 POSITION                                       TOTAL-FORCE (eV/Angst)
 -----------------------------------------------------------------------------------
      6.14857      6.43847      4.32055         0.000082      0.000023      0.000021
      4.73128      2.60027      4.08824         0.000028     -0.000055     -0.000041
      5.69620      9.25142      6.74342        -0.000045      0.000301      0.000037
      1.46265      2.79694      5.19168        -0.000325     -0.000218     -0.000144
      3.98272      4.02050      4.45862        -0.000118      0.000184      0.000203
      5.47384      5.72222      3.03348         0.000555     -0.000004      0.000143
      5.70898      8.04736      4.45175         0.000009     -0.000234      0.000329
      4.32990      0.99576      0.81180         0.000084      0.000037     -0.000260
      5.16785      2.72137      2.57077        -0.001130      0.000085      0.000179
      5.71891      5.71767      5.67217         0.001069      0.000019     -0.000244
      3.21316      6.46766      4.02755         0.000342      0.000371      0.000039
      2.01005      2.46293      0.34749         0.000070      0.000360      0.000236
      4.89934      4.35172      6.28571        -0.000397     -0.000358     -0.000145
      3.89599      5.18479      3.13388        -0.000224     -0.000142     -0.000255
      1.27470      1.50553      1.57230        -0.000028     -0.000282      0.000022
      4.65773      8.29329      5.85927         0.000029     -0.000088     -0.000121
 -----------------------------------------------------------------------------------
    total drift:                               -0.000535     -0.000292      0.000407
```

Strain 3 is ε₃ = 1%.

```
point 1
DAV:  11    -0.152721549697E+03   -0.77938E-06   -0.73276E-07  1526   0.157E-02
   1 F= -.15272155E+03 E0= -.15272155E+03  d E =-.839994E-12
  in kB     -12.12485   -11.69483   -26.27360    -0.17469    -0.31375     1.50506
  largest force 322.0 meV/Å
point 2
DAV:  10    -0.152731149635E+03    0.18116E-06   -0.80877E-07  1668   0.987E-03
   1 F= -.15273115E+03 E0= -.15273115E+03  d E =-.577084E-47
  in kB      -4.55121    -4.24692   -10.35475    -0.09533    -1.01492     2.48697
  largest force 35.7 meV/Å
point 3
DAV:  10    -0.152728092976E+03   -0.37654E-06   -0.45349E-06  2776   0.198E-02
   1 F= -.15272809E+03 E0= -.15272809E+03  d E =-.102983E-46
  in kB      -2.73333    -3.74408    -9.43117    -0.90050    -1.46129     2.01849
  largest force 94.7 meV/Å
point 4
DAV:  10    -0.152731698540E+03    0.47190E-06   -0.32207E-06  2264   0.179E-02
   1 F= -.15273170E+03 E0= -.15273170E+03  d E =-.158037E-47
  in kB      -4.50811    -4.25131   -11.06608    -0.30687    -0.99273     2.10588
  largest force 9.6 meV/Å
point 5
DAV:  14    -0.152731701060E+03   -0.40654E-08   -0.16101E-08  1238   0.211E-03
   1 F= -.15273170E+03 E0= -.15273170E+03  d E =-.179867E-47
  in kB      -4.61520    -4.41338   -11.11070    -0.29708    -1.03911     2.14886
  largest force 1.4 meV/Å
point 6
DAV:  14    -0.152731701069E+03   -0.86129E-09   -0.11954E-09  1232   0.498E-04
   1 F= -.15273170E+03 E0= -.15273170E+03  d E =-.234361E-47
  in kB      -4.61557    -4.41327   -11.11044    -0.29702    -1.03878     2.14917
  largest force 1.4 meV/Å
```

The last point's cell, positions and forces are:

```
  volume of cell :      213.86
      direct lattice vectors                 reciprocal lattice vectors
     4.511366700  0.000612100 -0.000525200     0.221669080 -0.068148995 -0.021336460
     2.062031800  6.707902800 -0.002256200    -0.000027200  0.149066100 -0.059913304
     1.553424300  2.840449500  7.066418500     0.000016467  0.000042529  0.141493688

 POSITION                                       TOTAL-FORCE (eV/Angst)
 -----------------------------------------------------------------------------------
      6.14595      6.50431      4.38236         0.000010     -0.000008      0.000233
      4.74109      2.62625      4.12184         0.000021     -0.000107      0.000250
      5.69751      9.36710      6.78549        -0.000050     -0.000293     -0.000082
      1.47251      2.83229      5.22854         0.000167     -0.000068     -0.000357
      3.99830      4.05592      4.49575         0.000156     -0.000004     -0.000242
      5.47268      5.79159      3.08865        -0.000834     -0.000012     -0.000149
      5.72596      8.12909      4.50862        -0.000060      0.000132      0.000079
      4.32360      1.01387      0.79798        -0.000297      0.000477      0.000659
      5.16215      2.72139      2.59222         0.000593     -0.000118      0.000318
      5.70030      5.77183      5.72715        -0.000557      0.000763     -0.000997
      3.21352      6.51504      4.09423        -0.000011     -0.000659     -0.000598
      2.00556      2.46944      0.35722        -0.000021     -0.000112     -0.000032
      4.88902      4.39964      6.34137         0.000316     -0.000896     -0.000069
      3.89766      5.24237      3.18955        -0.000013      0.000150      0.000618
      1.26134      1.51167      1.57847         0.000383      0.000480      0.000139
      4.66471      8.39963      5.90495         0.000199      0.000274      0.000232
 -----------------------------------------------------------------------------------
    total drift:                               -0.000144     -0.001224      0.000406
```

Strain 3 reversed is ε₃ = −1%.

```
point 1
DAV:  11    -0.152720407068E+03   -0.23409E-06   -0.87332E-07  1520   0.151E-02
   1 F= -.15272041E+03 E0= -.15272041E+03  d E =-.501636E-18
  in kB       7.28888     7.27811    22.13452     0.24123     0.57894    -1.75511
  largest force 335.7 meV/Å
point 2
DAV:  10    -0.152730844227E+03   -0.74668E-07   -0.17671E-06  1778   0.167E-02
   1 F= -.15273084E+03 E0= -.15273084E+03  d E =-.137837E-20
  in kB      -1.02850    -0.54507     5.28042     0.38141     1.33257    -2.61955
  largest force 21.9 meV/Å
point 3
DAV:   7    -0.152731038440E+03    0.79473E-06   -0.37864E-06  2570   0.280E-02
   1 F= -.15273104E+03 E0= -.15273104E+03  d E =-.307492E-20
  in kB      -0.83419    -0.48539     5.78295     0.33847     1.31113    -2.48214
  largest force 8.6 meV/Å
point 4
DAV:   6    -0.152731053474E+03    0.18921E-06   -0.73503E-07  1604   0.123E-02
   1 F= -.15273105E+03 E0= -.15273105E+03  d E =-.176239E-19
  in kB      -0.61569    -0.37519     5.79208     0.31682     1.34007    -2.48236
  largest force 3.2 meV/Å
point 5
DAV:  14    -0.152731054581E+03   -0.13597E-08   -0.14033E-08  1238   0.203E-03
   1 F= -.15273105E+03 E0= -.15273105E+03  d E =-.615440E-18
  in kB      -0.68626    -0.39103     5.74066     0.32525     1.34086    -2.50675
  largest force 1.2 meV/Å
point 6
DAV:  14    -0.152731054590E+03    0.20009E-10   -0.10833E-09  1232   0.496E-04
   1 F= -.15273105E+03 E0= -.15273105E+03  d E =-.139832E-16
  in kB      -0.68444    -0.38945     5.74118     0.32584     1.34009    -2.50652
  largest force 1.2 meV/Å
```

The last point's cell, positions and forces are:

```
  volume of cell :      209.63
      direct lattice vectors                 reciprocal lattice vectors
     4.511366700  0.000612100 -0.000514800     0.221669080 -0.068148995 -0.021767500
     2.062031800  6.707902800 -0.002211600    -0.000027200  0.149066100 -0.061123672
     1.553424300  2.840449500  6.926489500     0.000016467  0.000042531  0.144352144

 POSITION                                       TOTAL-FORCE (eV/Angst)
 -----------------------------------------------------------------------------------
      6.14168      6.50607      4.27274         0.000088     -0.000057     -0.000053
      4.72461      2.63179      4.04853        -0.000237      0.000055      0.000320
      5.70118      9.34636      6.69211        -0.000100      0.000182      0.000090
      1.46660      2.82413      5.14087        -0.000092      0.000165     -0.000010
      3.98276      4.06008      4.41223        -0.000001     -0.000257     -0.000121
      5.46367      5.78160      2.98869         0.000219      0.000065     -0.000364
      5.71375      8.12835      4.40795         0.000119      0.000223     -0.000063
      4.33733      1.00256      0.81542        -0.000071      0.000373      0.000097
      5.16474      2.75903      2.53812         0.000487     -0.000748     -0.000303
      5.71585      5.77349      5.61777         0.000270      0.000219     -0.000245
      3.20697      6.51646      3.98238        -0.000125      0.000006      0.000768
      2.01254      2.47611      0.33467        -0.000127      0.000620      0.000813
      4.90918      4.39653      6.22096        -0.000208      0.000171      0.000059
      3.89003      5.23377      3.09001         0.000093      0.000410     -0.000811
      1.28114      1.52746      1.56674        -0.000141     -0.000982     -0.000614
      4.65983      8.38764      5.81381        -0.000174     -0.000444      0.000437
 -----------------------------------------------------------------------------------
    total drift:                                0.000342     -0.000836     -0.000061
```

Strain 4 is ε₄ = 1.5%.

```
point 1
DAV:  11    -0.152722206847E+03   -0.49163E-06   -0.78625E-07  1490   0.146E-02
   1 F= -.15272221E+03 E0= -.15272221E+03  d E =-.746752E-53
  in kB      -3.63168    -2.94773    -3.07482     2.28645   -15.02548    -0.92344
  largest force 375.8 meV/Å
point 2
DAV:   9    -0.152732611177E+03   -0.46035E-06   -0.70808E-06  2828   0.217E-02
   1 F= -.15273261E+03 E0= -.15273261E+03  d E =-.248739E-54
  in kB      -2.52319    -2.10775    -4.34261     0.80120    -4.16935    -0.39776
  largest force 22.5 meV/Å
point 3
DAV:   9    -0.152732725640E+03    0.77547E-07   -0.18997E-06  1692   0.172E-02
   1 F= -.15273273E+03 E0= -.15273273E+03  d E =-.136411E-51
  in kB      -2.44658    -2.39330    -4.35751     0.81305    -4.40213    -0.33833
  largest force 8.8 meV/Å
point 4
DAV:   8    -0.152732709686E+03    0.55983E-06   -0.58332E-06  2794   0.194E-02
   1 F= -.15273271E+03 E0= -.15273271E+03  d E =-.947165E-14
  in kB      -2.67691    -2.44007    -4.28717     0.82892    -4.46880    -0.19891
  largest force 5.2 meV/Å
point 5
DAV:  14    -0.152732741074E+03   -0.18390E-08   -0.37076E-08  1238   0.344E-03
   1 F= -.15273274E+03 E0= -.15273274E+03  d E =-.182819E-12
  in kB      -2.61439    -2.38687    -4.37609     0.78960    -4.40381    -0.28522
  largest force 3.2 meV/Å
point 6
DAV:  14    -0.152732748414E+03   -0.14852E-08   -0.17379E-08  1250   0.226E-03
   1 F= -.15273275E+03 E0= -.15273275E+03  d E =-.325999E-12
  in kB      -2.59543    -2.40862    -4.35817     0.80463    -4.43170    -0.30646
  largest force 0.9 meV/Å
point 7
DAV:  14    -0.152732748418E+03   -0.22010E-09   -0.12249E-09  1214   0.467E-04
   1 F= -.15273275E+03 E0= -.15273275E+03  d E =-.455465E-12
  in kB      -2.59752    -2.41075    -4.35880     0.80466    -4.43134    -0.30542
  largest force 1.1 meV/Å
```

The last point's cell, positions and forces are:

```
  volume of cell :      211.74
      direct lattice vectors                 reciprocal lattice vectors
     4.511366700  0.000608200 -0.000515400     0.221669081 -0.067991196 -0.021039891
     2.062031800  6.707886000  0.048075400    -0.000027200  0.149528355 -0.061633899
     1.553424300  2.892922900  7.017757400     0.000016466 -0.001029343  0.142916344

 POSITION                                       TOTAL-FORCE (eV/Angst)
 -----------------------------------------------------------------------------------
      6.14456      6.54377      4.37669        -0.000100     -0.000194     -0.000277
      4.73957      2.66364      4.10129        -0.000085      0.000372      0.000255
      5.69576      9.39466      6.81480         0.000080     -0.000218      0.000191
      1.47114      2.86108      5.20922         0.000009     -0.000029      0.000555
      3.99673      4.09016      4.47711        -0.000273     -0.000753      0.000692
      5.47023      5.83312      3.08207        -0.000562      0.000063     -0.000252
      5.72446      8.16680      4.52618        -0.000101     -0.000407     -0.000092
      4.32529      1.00947      0.82412         0.000044      0.000485      0.000681
      5.16388      2.76127      2.57520         0.000610     -0.000222     -0.000181
      5.70533      5.80302      5.71200        -0.000245      0.000418      0.000102
      3.21206      6.55046      4.09218        -0.000247     -0.000170     -0.000247
      2.00255      2.46919      0.34877         0.000551      0.000328     -0.000184
      4.89245      4.43044      6.31545         0.000160      0.000126     -0.000407
      3.89579      5.28345      3.17828         0.000516      0.000184     -0.000675
      1.26477      1.53261      1.58650        -0.000439     -0.000227     -0.000100
      4.66729      8.42755      5.92896         0.000081      0.000243     -0.000060
 -----------------------------------------------------------------------------------
    total drift:                                0.000109     -0.001838     -0.000198
```

Strain 4 reversed is ε₄ = −1.5%.

```
point 1
DAV:  11    -0.152721513805E+03   -0.29907E-06   -0.71633E-07  1480   0.144E-02
   1 F= -.15272151E+03 E0= -.15272151E+03  d E =-.412854E-13
  in kB      -1.37986    -1.39636    -1.73739    -2.23877    15.40711     0.56918
  largest force 376.0 meV/Å
point 2
DAV:  10    -0.152731653078E+03   -0.85453E-07   -0.48066E-07  1466   0.859E-03
   1 F= -.15273165E+03 E0= -.15273165E+03  d E =-.892555E-56
  in kB      -2.81297    -2.69128    -1.05022    -1.07355     4.31935    -0.31105
  largest force 46.1 meV/Å
point 3
DAV:  10    -0.152731229304E+03    0.27164E-06   -0.20373E-06  1890   0.140E-02
   1 F= -.15273123E+03 E0= -.15273123E+03  d E =-.184841E-59
  in kB      -3.09783    -2.25569    -0.59789    -0.10488     4.03591     0.19987
  largest force 63.0 meV/Å
point 4
DAV:   9    -0.152732154486E+03    0.67021E-06   -0.50666E-06  3050   0.261E-02
   1 F= -.15273215E+03 E0= -.15273215E+03  d E =-.238634E-57
  in kB      -2.70281    -2.38708    -0.85184    -0.75480     4.61437     0.05338
  largest force 5.5 meV/Å
point 5
DAV:  14    -0.152732163757E+03   -0.83492E-08   -0.50237E-08  1208   0.413E-03
   1 F= -.15273216E+03 E0= -.15273216E+03  d E =-.779153E-58
  in kB      -2.82715    -2.45374    -0.85368    -0.69059     4.60281     0.04663
  largest force 5.6 meV/Å
point 6
DAV:  14    -0.152732172516E+03   -0.28322E-08   -0.22611E-08  1238   0.273E-03
   1 F= -.15273217E+03 E0= -.15273217E+03  d E =-.130868E-57
  in kB      -2.79906    -2.44649    -0.84037    -0.71804     4.61118     0.09523
  largest force 1.2 meV/Å
point 7
DAV:  14    -0.152732172523E+03   -0.17644E-09   -0.10420E-09  1196   0.485E-04
   1 F= -.15273217E+03 E0= -.15273217E+03  d E =-.139379E-57
  in kB      -2.80187    -2.44882    -0.84188    -0.71820     4.61115     0.09519
  largest force 1.1 meV/Å
```

The last point's cell, positions and forces are:

```
  volume of cell :      211.74
      direct lattice vectors                 reciprocal lattice vectors
     4.511366700  0.000616000 -0.000524600     0.221669080 -0.068314461 -0.022062183
     2.062031800  6.707919600 -0.052543200    -0.000027200  0.148620615 -0.059397781
     1.553424300  2.787976100  6.975150600     0.000016467  0.001114408  0.142916983

 POSITION                                       TOTAL-FORCE (eV/Angst)
 -----------------------------------------------------------------------------------
      6.14367      6.46680      4.27918        -0.000047      0.000108      0.000000
      4.72652      2.59418      4.06900         0.000043      0.000083     -0.000212
      5.70312      9.31891      6.66236         0.000013      0.000111     -0.000099
      1.46827      2.79586      5.15960         0.000100     -0.000036     -0.000169
      3.98456      4.02588      4.43066         0.000036      0.000145      0.000138
      5.46699      5.73991      2.99611        -0.000119      0.000246     -0.000033
      5.71549      8.09061      4.39049        -0.000152     -0.000003     -0.000160
      4.33473      1.00677      0.78842         0.000293     -0.000215     -0.000348
      5.16280      2.71855      2.55515        -0.000207      0.000018     -0.000304
      5.71022      5.74262      5.63305         0.000302      0.000019      0.000156
      3.20914      6.48108      3.98554         0.000041      0.000205     -0.000027
      2.01494      2.47607      0.34329         0.000076     -0.000044      0.000175
      4.90492      4.36582      6.24632        -0.000469     -0.000501      0.000822
      3.89252      5.19330      3.10175        -0.000220     -0.000285     -0.000075
      1.27685      1.50578      1.55808         0.000256      0.000053      0.000062
      4.65714      8.36002      5.78956         0.000054      0.000096      0.000075
 -----------------------------------------------------------------------------------
    total drift:                               -0.000020     -0.000802      0.001240
```

Strain 5 is ε₅ = 1.5%.

```
point 1
DAV:  11    -0.152719595493E+03   -0.51247E-06   -0.78007E-07  1490   0.149E-02
   1 F= -.15271960E+03 E0= -.15271960E+03  d E =-.449060E-60
  in kB      -2.60858    -0.04280     0.02183    -1.48132    -0.54533   -17.35011
  largest force 440.9 meV/Å
point 2
DAV:  10    -0.152733131824E+03    0.46970E-06   -0.10753E-06  1662   0.215E-02
   1 F= -.15273313E+03 E0= -.15273313E+03  d E =-.977942E-11
  in kB      -1.05398    -1.86647     1.13202    -0.17146     0.17759    -2.98002
  largest force 57.4 meV/Å
point 3
DAV:   9    -0.152733119453E+03    0.55999E-06   -0.16078E-06  1760   0.207E-02
   1 F= -.15273312E+03 E0= -.15273312E+03  d E =-.424417E-12
  in kB      -1.12441    -2.11414     0.69609    -0.72648    -0.15351    -3.20724
  largest force 45.7 meV/Å
point 4
DAV:   9    -0.152733398025E+03   -0.16662E-06   -0.13041E-06  1810   0.103E-02
   1 F= -.15273340E+03 E0= -.15273340E+03  d E =-.615318E-12
  in kB      -1.26612    -1.85684     0.75772    -0.47908    -0.02347    -3.45302
  largest force 7.1 meV/Å
point 5
DAV:  14    -0.152733413885E+03   -0.28340E-08   -0.35356E-08  1238   0.373E-03
   1 F= -.15273341E+03 E0= -.15273341E+03  d E =-.148041E-11
  in kB      -1.31341    -1.95536     0.80149    -0.45246    -0.01018    -3.36389
  largest force 4.2 meV/Å
point 6
DAV:  14    -0.152733416033E+03   -0.32487E-08   -0.19168E-08  1232   0.233E-03
   1 F= -.15273342E+03 E0= -.15273342E+03  d E =-.102007E-11
  in kB      -1.25965    -1.92629     0.77201    -0.47213    -0.03152    -3.40536
  largest force 1.0 meV/Å
point 7
DAV:  14    -0.152733416038E+03   -0.34015E-09   -0.13079E-09  1232   0.569E-04
   1 F= -.15273342E+03 E0= -.15273342E+03  d E =-.103098E-11
  in kB      -1.26218    -1.92907     0.76958    -0.47225    -0.03113    -3.40524
  largest force 0.9 meV/Å
```

The last point's cell, positions and forces are:

```
  volume of cell :      211.74
      direct lattice vectors                 reciprocal lattice vectors
     4.511362800  0.000612100  0.033315300     0.221843183 -0.068148994 -0.023213649
     2.062015000  6.707902800  0.013231300     0.000426668  0.149066099 -0.060515636
     1.605897700  2.840449500  7.008104700    -0.001055409  0.000042532  0.142916539

 POSITION                                       TOTAL-FORCE (eV/Angst)
 -----------------------------------------------------------------------------------
      6.19198      6.50722      4.37366         0.000047     -0.000037     -0.000055
      4.76685      2.62997      4.12647         0.000113     -0.000042      0.000009
      5.72752      9.35027      6.78309        -0.000293     -0.000056      0.000058
      1.50642      2.82628      5.19614        -0.000167     -0.000065      0.000283
      4.03297      4.06332      4.49052        -0.000075     -0.000049     -0.000313
      5.52520      5.78560      3.08120         0.000424      0.000021      0.000205
      5.75874      8.12724      4.50485         0.000247     -0.000126     -0.000121
      4.30430      1.02134      0.84505        -0.000553      0.000335      0.000199
      5.18254      2.73929      2.60595         0.000515     -0.000169     -0.000025
      5.75310      5.77451      5.71427         0.000039     -0.000079      0.000180
      3.26025      6.52077      4.06271         0.000304     -0.000082      0.000091
      1.98960      2.46774      0.34523        -0.000581     -0.000182     -0.000620
      4.94392      4.39731      6.31291        -0.000177      0.000303     -0.000117
      3.94872      5.24070      3.17136        -0.000128      0.000027     -0.000018
      1.25608      1.51030      1.57012         0.000241      0.000039      0.000138
      4.69294      8.38955      5.89794         0.000043      0.000164      0.000106
 -----------------------------------------------------------------------------------
    total drift:                               -0.000918     -0.000347     -0.000317
```

Strain 5 reversed is ε₅ = −1.5%.

```
point 1
DAV:  11    -0.152720023872E+03   -0.36110E-06   -0.70247E-07  1550   0.143E-02
   1 F= -.15272002E+03 E0= -.15272002E+03  d E =-.722074E-56
  in kB      -2.14189    -4.54924    -4.86386     1.55703     0.94524    17.18534
  largest force 449.2 meV/Å
point 2
DAV:  10    -0.152733251109E+03   -0.15613E-06   -0.76890E-07  1642   0.174E-02
   1 F= -.15273325E+03 E0= -.15273325E+03  d E =-.163405E-16
  in kB      -4.22000    -3.09413    -6.52684     0.42565     0.34289     2.57506
  largest force 34.7 meV/Å
point 3
DAV:  10    -0.152732951132E+03    0.24592E-07   -0.98496E-07  1580   0.107E-02
   1 F= -.15273295E+03 E0= -.15273295E+03  d E =-.728176E-13
  in kB      -4.06218    -2.99417    -6.14027     0.21872     0.33795     3.20912
  largest force 41.1 meV/Å
point 4
DAV:  10    -0.152733609014E+03    0.22590E-06   -0.57054E-07  1490   0.989E-03
   1 F= -.15273361E+03 E0= -.15273361E+03  d E =-.205489E-11
  in kB      -4.18411    -2.83398    -6.14754     0.53621     0.32882     3.16554
  largest force 15.2 meV/Å
point 5
DAV:  14    -0.152733672427E+03   -0.44429E-08   -0.53067E-08  1226   0.460E-03
   1 F= -.15273367E+03 E0= -.15273367E+03  d E =-.202450E-58
  in kB      -4.26854    -2.99030    -6.21264     0.45705     0.35929     3.41186
  largest force 3.6 meV/Å
point 6
DAV:  14    -0.152733671218E+03   -0.23419E-08   -0.13947E-08  1232   0.213E-03
   1 F= -.15273367E+03 E0= -.15273367E+03  d E =-.540104E-56
  in kB      -4.28356    -2.97450    -6.18599     0.47886     0.35865     3.39859
  largest force 2.1 meV/Å
point 7
DAV:  14    -0.152733671222E+03    0.25830E-09   -0.82648E-10  1196   0.424E-04
   1 F= -.15273367E+03 E0= -.15273367E+03  d E =-.392344E-55
  in kB      -4.28225    -2.97317    -6.18566     0.47876     0.35876     3.39834
  largest force 1.5 meV/Å
```

The last point's cell, positions and forces are:

```
  volume of cell :      211.74
      direct lattice vectors                 reciprocal lattice vectors
     4.511370600  0.000612100 -0.034355300     0.221519917 -0.068148996 -0.019888425
     2.062048600  6.707902800 -0.017699100    -0.000481071  0.149066100 -0.060516044
     1.500950900  2.840449500  6.984803300     0.001088344  0.000042529  0.142916787

 POSITION                                       TOTAL-FORCE (eV/Angst)
 -----------------------------------------------------------------------------------
      6.09678      6.50326      4.28247         0.000021      0.000066      0.000139
      4.69937      2.62822      4.04359         0.000038     -0.000030      0.000019
      5.67087      9.36306      6.69411        -0.000065      0.000070     -0.000067
      1.43296      2.83069      5.17278        -0.000253     -0.000539      0.000366
      3.94851      4.05292      4.41692         0.000073     -0.000044      0.000074
      5.41267      5.78756      2.99686        -0.000115     -0.000176     -0.000344
      5.68139      8.13012      4.41183         0.000201      0.000021     -0.000220
      4.35512      0.99476      0.76779        -0.000820      0.000981      0.000460
      5.14381      2.74073      2.52392         0.001451      0.000414      0.000074
      5.66278      5.77100      5.63119        -0.000099      0.000017     -0.000293
      3.16152      6.51133      4.01485         0.000047     -0.000453     -0.000485
      2.02751      2.47671      0.34682        -0.000517      0.000090     -0.000478
      4.85338      4.39889      6.24907        -0.000278      0.000008      0.000060
      3.84005      5.23652      3.10834         0.000183     -0.000356      0.000489
      1.28448      1.52791      1.57501         0.000084      0.000163     -0.000067
      4.63138      8.39776      5.82037         0.000048     -0.000232      0.000273
 -----------------------------------------------------------------------------------
    total drift:                                0.000622     -0.001359      0.001100
```

Strain 6 is ε₆ = 1.5%.

```
point 1
DAV:  11    -0.152720970473E+03   -0.44194E-06   -0.66010E-07  1478   0.149E-02
   1 F= -.15272097E+03 E0= -.15272097E+03  d E =-.275867E-55
  in kB      -5.45985    -2.25422    -2.84601   -16.18789     2.44872    -1.62483
  largest force 469.5 meV/Å
point 2
DAV:   9    -0.152731943133E+03   -0.53054E-07   -0.75499E-06  3332   0.227E-02
   1 F= -.15273194E+03 E0= -.15273194E+03  d E =-.164316E-50
  in kB      -2.45311    -1.41896    -3.22559    -4.90181     0.93092    -0.56674
  largest force 21.0 meV/Å
point 3
DAV:   8    -0.152732064965E+03    0.76455E-06   -0.61820E-06  3024   0.212E-02
   1 F= -.15273206E+03 E0= -.15273206E+03  d E =-.657508E-14
  in kB      -2.26434    -1.32684    -3.13584    -4.96324     0.98731    -0.55016
  largest force 4.1 meV/Å
point 4
DAV:   5    -0.152732068943E+03    0.53861E-07   -0.17707E-06  1624   0.163E-02
   1 F= -.15273207E+03 E0= -.15273207E+03  d E =-.141029E-13
  in kB      -2.31173    -1.38467    -3.15945    -5.00192     0.93886    -0.59789
  largest force 4.0 meV/Å
point 5
DAV:  14    -0.152712666708E+03   -0.18429E-07   -0.12131E-07  1460   0.630E-03
   1 F= -.15271267E+03 E0= -.15271267E+03  d E =-.318848E-53
  in kB      -4.25449    -6.15171    -4.37741    -8.02766    -1.28632    -3.20885
  largest force 312.4 meV/Å
point 6
DAV:  14    -0.152732060731E+03   -0.22410E-08   -0.10780E-07  1448   0.521E-03
   1 F= -.15273206E+03 E0= -.15273206E+03  d E =-.507482E-13
  in kB      -2.33271    -1.48991    -3.18390    -5.06866     0.90477    -0.66388
  largest force 5.2 meV/Å
point 7
DAV:  14    -0.152732067724E+03   -0.15134E-08   -0.16847E-08  1238   0.224E-03
   1 F= -.15273207E+03 E0= -.15273207E+03  d E =-.176775E-12
  in kB      -2.34740    -1.46815    -3.18695    -5.02582     0.92233    -0.61094
  largest force 3.0 meV/Å
point 8
DAV:  14    -0.152732069548E+03   -0.16198E-08   -0.16499E-08  1244   0.193E-03
   1 F= -.15273207E+03 E0= -.15273207E+03  d E =-.273939E-12
  in kB      -2.33838    -1.43811    -3.19095    -4.99880     0.92612    -0.60061
  largest force 0.8 meV/Å
point 9
DAV:  14    -0.152732069553E+03   -0.41746E-09   -0.13924E-09  1208   0.535E-04
   1 F= -.15273207E+03 E0= -.15273207E+03  d E =-.314721E-12
  in kB      -2.33783    -1.43624    -3.19031    -4.99770     0.92498    -0.60113
  largest force 1.0 meV/Å
```

The last point's cell, positions and forces are:

```
  volume of cell :      211.74
      direct lattice vectors                 reciprocal lattice vectors
     4.511371300  0.034447400 -0.000520000     0.222192697 -0.069815442 -0.021549825
     2.112341100  6.723368000 -0.002233900    -0.001145262  0.149074691 -0.060512437
     1.574727700  2.852100200  6.996454000     0.000016148  0.000042409  0.142908624

 POSITION                                       TOTAL-FORCE (eV/Angst)
 -----------------------------------------------------------------------------------
      6.19235      6.54668      4.32491        -0.000167     -0.000023      0.000093
      4.74927      2.65841      4.09079        -0.000048     -0.000120      0.000202
      5.77976      9.40406      6.73891        -0.000331     -0.000167     -0.000248
      1.48787      2.83949      5.19022         0.000332     -0.000073      0.000307
      4.01577      4.09260      4.45358        -0.000152     -0.000120     -0.000092
      5.51853      5.81744      3.04038        -0.000158     -0.000384     -0.000060
      5.78323      8.17196      4.46331         0.000190      0.000093      0.000091
      4.34002      1.04606      0.80721         0.000175      0.000298      0.000289
      5.17467      2.77314      2.56999         0.000627     -0.000008     -0.000147
      5.74529      5.81040      5.66680        -0.000336     -0.000379      0.000104
      3.25639      6.54504      4.02908         0.000234      0.000065     -0.000371
      2.01200      2.49097      0.34363        -0.000245     -0.000009      0.000288
      4.93042      4.43943      6.27650        -0.000488     -0.000626     -0.000057
      3.94340      5.26796      3.13308         0.000531      0.000751     -0.000272
      1.28369      1.52689      1.56804        -0.000475      0.000214     -0.000247
      4.73932      8.43367      5.87225         0.000311      0.000487      0.000121
 -----------------------------------------------------------------------------------
    total drift:                                0.000599     -0.000723      0.000191
```

Strain 6 reversed is ε₆ = −1.5%.

```
point 1
DAV:  11    -0.152720725637E+03   -0.42636E-06   -0.73648E-07  1502   0.141E-02
   1 F= -.15272073E+03 E0= -.15272073E+03  d E =-.191644E-57
  in kB       0.73298    -2.14199    -2.22150    16.26982    -2.07614     1.41251
  largest force 474.4 meV/Å
point 2
DAV:   9    -0.152731696455E+03    0.20244E-06   -0.99140E-07  1560   0.198E-02
   1 F= -.15273170E+03 E0= -.15273170E+03  d E =-.925246E-60
  in kB      -2.52757    -3.21561    -2.15051     4.97441    -0.55821     0.38703
  largest force 30.5 meV/Å
point 3
DAV:   8    -0.152731828439E+03    0.66600E-06   -0.55267E-06  3164   0.212E-02
   1 F= -.15273183E+03 E0= -.15273183E+03  d E =-.244181E-59
  in kB      -3.06266    -3.50006    -2.18691     5.08773    -0.64070     0.37333
  largest force 4.3 meV/Å
point 4
DAV:   5    -0.152731834755E+03   -0.29892E-06   -0.18018E-06  1774   0.152E-02
   1 F= -.15273183E+03 E0= -.15273183E+03  d E =-.389922E-59
  in kB      -3.04346    -3.52867    -2.25745     5.10232    -0.61159     0.40571
  largest force 5.2 meV/Å
point 5
DAV:  14    -0.152722670617E+03   -0.24364E-07   -0.10872E-07  1376   0.483E-03
   1 F= -.15272267E+03 E0= -.15272267E+03  d E =-.182240E-55
  in kB      -1.29836    -3.45846    -3.98335     4.99800     0.53858     0.71912
  largest force 160.4 meV/Å
point 6
DAV:  14    -0.152731833850E+03   -0.82264E-08   -0.67947E-08  1436   0.470E-03
   1 F= -.15273183E+03 E0= -.15273183E+03  d E =-.119028E-58
  in kB      -2.97062    -3.48657    -2.25461     5.09003    -0.58951     0.38873
  largest force 3.8 meV/Å
point 7
DAV:  14    -0.152731836458E+03   -0.14561E-08   -0.16382E-08  1238   0.237E-03
   1 F= -.15273184E+03 E0= -.15273184E+03  d E =-.117024E-58
  in kB      -2.98660    -3.50038    -2.24706     5.07908    -0.59697     0.38354
  largest force 1.7 meV/Å
point 8
DAV:  14    -0.152731836464E+03   -0.20100E-09   -0.12752E-09  1214   0.507E-04
   1 F= -.15273184E+03 E0= -.15273184E+03  d E =-.125045E-58
  in kB      -2.98744    -3.50207    -2.24831     5.07918    -0.59725     0.38438
  largest force 1.8 meV/Å
```

The last point's cell, positions and forces are:

```
  volume of cell :      211.74
      direct lattice vectors                 reciprocal lattice vectors
     4.511362100 -0.033223200 -0.000520000     0.221170404 -0.066490215 -0.021549825
     2.011722500  6.692437600 -0.002233900     0.001090859  0.149074280 -0.060512436
     1.532120900  2.828798800  6.996454000     0.000016786  0.000042656  0.142908624

 POSITION                                       TOTAL-FORCE (eV/Angst)
 -----------------------------------------------------------------------------------
      6.09498      6.46369      4.32985         0.001099      0.000399     -0.000347
      4.71708      2.59937      4.08008         0.000173      0.000278     -0.000621
      5.61929      9.30974      6.73906         0.000085      0.000145     -0.000630
      1.45145      2.81722      5.17980         0.000994     -0.000730      0.001132
      3.96581      4.02341      4.45415        -0.000051      0.000253      0.000110
      5.41776      5.75591      3.03626         0.000451     -0.000068      0.000187
      5.65639      8.08567      4.45368         0.000091      0.000015      0.000521
      4.32017      0.97083      0.80589         0.000157     -0.000348     -0.000426
      5.15338      2.70677      2.56123         0.000088     -0.001439     -0.000564
      5.67018      5.73556      5.67777         0.000047      0.000018     -0.000140
      3.16369      6.48598      4.04646         0.000042     -0.000739     -0.000387
      2.00586      2.45432      0.34884        -0.000163     -0.000106     -0.000255
      4.86721      4.35716      6.28540        -0.001080      0.001213      0.000777
      3.84450      5.20767      3.14596        -0.001178      0.000421      0.000124
      1.25839      1.51132      1.57713         0.000332      0.000852      0.000800
      4.58559      8.35402      5.84715        -0.001089     -0.000165     -0.000280
 -----------------------------------------------------------------------------------
    total drift:                               -0.000516     -0.000935      0.000061
```

### From the stresses to their changes

With a finite basis, VASP's normal stresses carry an offset, which its energies don't, and which falls as one over the volume. It can be read from any strain that changes the volume, provided that both its cells settled and stayed in the same state. Between the two signs, Simpson's rule gives the work per volume as (σ₊ + 4σ₀ + σ₋)·ε/3, and the excess of that over the rise in energy per volume, divided by the change in relative volume, is the offset.

| strain | work (MPa) | rise in energy (MPa) | change in relative volume | offset (GPa) |
| --- | --- | --- | --- | --- |
| 1 | 5.30 | -0.87 | 0.020 | 0.309 |
| 2 | 4.84 | -1.23 | 0.020 | 0.304 |
| 3 | 5.44 | -0.49 | 0.020 | 0.296 |

Their median, 0.304 GPa, times the unstrained volume over the cell's own, is taken off every normal stress from here on. The values span 0.012 GPa. That leaves the unstrained cell with a stress of -0.031 -0.053 -0.030 -0.016 0.009 -0.003 GPa.

Strain 1. Less the offset, the relaxed stress is 1.000 0.129 0.167 -0.022 -0.087 -0.028 GPa, and the opposite strain's -1.108 -0.257 -0.233 -0.009 0.115 0.017. Half their difference is 1.054 0.193 0.200 -0.007 -0.101 -0.022 GPa. From the first points, with the atoms clamped, it is 2.665 0.919 0.974 0.075 0.015 0.207 GPa. The atoms relaxed away from where the strain put them. Taking half the difference between the two signs, the root mean square and the largest shift of each element are, in mÅ: Be 8.0 and 9.5; O 13.3 and 24.4; Ti 4.8 and 4.8; Se 9.4 and 12.7.

Strain 2. Less the offset, the relaxed stress is 0.152 0.878 0.164 -0.014 -0.026 -0.069 GPa, and the opposite strain's -0.235 -1.038 -0.242 -0.014 0.045 0.069. Half their difference is 0.193 0.958 0.203 0.000 -0.036 -0.069 GPa. From the first points, with the atoms clamped, it is 0.919 2.387 0.952 0.052 -0.151 0.004 GPa. The atoms relaxed away from where the strain put them. Taking half the difference between the two signs, the root mean square and the largest shift of each element are, in mÅ: Be 6.9 and 8.8; O 12.6 and 20.4; Ti 5.3 and 5.3; Se 10.8 and 17.2.

Strain 3. Less the offset, the relaxed stress is 0.161 0.141 0.810 0.104 -0.215 0.030 GPa, and the opposite strain's -0.238 -0.268 -0.881 -0.134 0.251 -0.033. Half their difference is 0.200 0.204 0.846 0.119 -0.233 0.031 GPa. From the first points, with the atoms clamped, it is 0.974 0.952 2.423 0.045 -0.163 0.021 GPa. The atoms relaxed away from where the strain put them. Taking half the difference between the two signs, the root mean square and the largest shift of each element are, in mÅ: Be 10.8 and 11.8; O 15.2 and 23.2; Ti 10.5 and 10.5; Se 16.7 and 19.3.

Strain 4. Less the offset, the relaxed stress is -0.044 -0.063 0.132 0.443 0.031 -0.080 GPa, and the opposite strain's -0.023 -0.059 -0.219 -0.461 -0.010 0.072. Half their difference is -0.010 -0.002 0.176 0.452 0.020 -0.076 GPa. From the first points, with the atoms clamped, it is 0.113 0.078 0.067 1.522 0.075 -0.226 GPa. The atoms relaxed away from where the strain put them. Taking half the difference between the two signs, the root mean square and the largest shift of each element are, in mÅ: Be 7.4 and 8.5; O 13.5 and 23.9; Ti 16.1 and 16.1; Se 15.2 and 21.6.

Strain 5. Less the offset, the relaxed stress is -0.177 -0.111 -0.381 0.003 0.341 0.047 GPa, and the opposite strain's 0.125 -0.006 0.315 -0.036 -0.340 -0.048. Half their difference is -0.151 -0.052 -0.348 0.019 0.340 0.048 GPa. From the first points, with the atoms clamped, it is 0.023 -0.225 -0.244 0.075 1.727 0.152 GPa. The atoms relaxed away from where the strain put them. Taking half the difference between the two signs, the root mean square and the largest shift of each element are, in mÅ: Be 11.8 and 15.3; O 20.5 and 34.7; Ti 5.2 and 5.2; Se 26.2 and 30.9.

Strain 6. Less the offset, the relaxed stress is -0.070 -0.160 0.015 -0.092 0.060 0.500 GPa, and the opposite strain's -0.005 0.047 -0.079 0.060 -0.038 -0.508. Half their difference is -0.032 -0.103 0.047 -0.076 0.049 0.504 GPa. From the first points, with the atoms clamped, it is 0.310 0.006 0.031 -0.226 0.152 1.623 GPa. The atoms relaxed away from where the strain put them. Taking half the difference between the two signs, the root mean square and the largest shift of each element are, in mÅ: Be 7.2 and 8.8; O 10.2 and 16.0; Ti 6.4 and 6.4; Se 13.5 and 19.4.

### Checks

The energies give a second estimate of each strain's stiffness, ε·Cε/|ε|², which owes nothing to the stresses. It can be much noisier, since the number of plane waves changes in steps with the cell, and so is only a check against gross errors. The sag is the work done on a cell, by the trapezoid rule, less its rise in energy, as a mean over the two signs. It is near zero if the response is linear, and large if the atoms or electrons fell into another state.

| strain | stiffness from the stresses (GPa) | from the energies (GPa) | mean sag (meV/atom) | largest shift of an atom (mÅ) | largest stress that the fit misses (GPa) |
| --- | --- | --- | --- | --- | --- |
| 1 | 105.4 | 103.1 | 0.010 | 25.0 | 0.001 |
| 2 | 95.8 | 93.5 | 0.009 | 20.6 | 0.001 |
| 3 | 84.6 | 83.0 | 0.007 | 23.4 | 0.001 |
| 4 | 30.1 | 29.6 | 0.005 | 24.1 | 0.001 |
| 5 | 22.7 | 22.3 | 0.003 | 34.9 | 0.001 |
| 6 | 33.6 | 33.0 | 0.005 | 19.6 | 0.001 |

To test the k-mesh, strain 1's relaxed cells were calculated again on a 6×4×4 mesh, without relaxing further. Less the offset, the stress came out, in GPa, as:

```
strain 1          1.0012 0.1295 0.1681 -0.0223 -0.0868 -0.0279
strain 1 reversed -1.1082 -0.2567 -0.2330 -0.0083 0.1155 0.0166
```

Divided by the strain's smallest component, 1%, the change in half their difference moves a constant by at most 0.05 GPa.

To test the strain's size, strain 6 was repeated at half of it.

For ε₆ = 0.75%, the points were:

```
point 1
DAV:  11    -0.152732959624E+03   -0.46279E-06   -0.69812E-07  1552   0.145E-02
   1 F= -.15273296E+03 E0= -.15273296E+03  d E =-.102229E-54
  in kB      -4.17575    -2.46333    -2.84430    -8.08340     1.29758    -0.85834
  largest force 235.1 meV/Å
point 2
DAV:   9    -0.152735706498E+03   -0.64220E-07   -0.17987E-06  1816   0.144E-02
   1 F= -.15273571E+03 E0= -.15273571E+03  d E =-.307976E-52
  in kB      -2.67426    -2.00664    -2.98577    -2.42944     0.54396    -0.32623
  largest force 11.1 meV/Å
point 3
DAV:   6    -0.152735736087E+03    0.14171E-06   -0.19317E-06  1938   0.188E-02
   1 F= -.15273574E+03 E0= -.15273574E+03  d E =-.147851E-51
  in kB      -2.48429    -1.95396    -2.96716    -2.49414     0.57350    -0.29970
  largest force 2.6 meV/Å
point 4
DAV:   5    -0.152735735708E+03   -0.27890E-07   -0.21137E-07  1304   0.723E-03
   1 F= -.15273574E+03 E0= -.15273574E+03  d E =-.328657E-51
  in kB      -2.45374    -1.93153    -2.94572    -2.49400     0.57204    -0.30697
  largest force 6.2 meV/Å
```

For ε₆ = −0.75%, the points were:

```
point 1
DAV:  11    -0.152732802506E+03   -0.41039E-06   -0.70837E-07  1500   0.144E-02
   1 F= -.15273280E+03 E0= -.15273280E+03  d E =-.144166E-11
  in kB      -1.08078    -2.40659    -2.53290     8.14643    -0.96533     0.65928
  largest force 236.6 meV/Å
point 2
DAV:   9    -0.152735229464E+03   -0.12167E-06   -0.18501E-06  1856   0.137E-02
   1 F= -.15273523E+03 E0= -.15273523E+03  d E =-.464747E-12
  in kB      -2.52151    -3.02854    -2.65218     2.33344    -0.34135     0.05007
  largest force 33.4 meV/Å
point 3
DAV:  10    -0.152733349305E+03    0.12987E-06   -0.74814E-06  3492   0.220E-02
   1 F= -.15273335E+03 E0= -.15273335E+03  d E =-.494868E-13
  in kB      -3.94827    -2.93759    -2.23032     1.11107     0.18125     0.09229
  largest force 82.0 meV/Å
point 4
DAV:  10    -0.152735574746E+03   -0.17400E-06   -0.30724E-06  2216   0.165E-02
   1 F= -.15273557E+03 E0= -.15273557E+03  d E =-.989011E-12
  in kB      -2.82650    -2.94617    -2.43389     2.55996    -0.21697     0.16663
  largest force 4.4 meV/Å
point 5
DAV:  14    -0.152735577783E+03   -0.20673E-08   -0.12915E-08  1244   0.198E-03
   1 F= -.15273558E+03 E0= -.15273558E+03  d E =-.213169E-11
  in kB      -2.86936    -2.99417    -2.48573     2.55226    -0.20801     0.14929
  largest force 1.5 meV/Å
point 6
DAV:  14    -0.152735577790E+03   -0.50022E-10   -0.67920E-10  1232   0.436E-04
   1 F= -.15273558E+03 E0= -.15273558E+03  d E =-.715875E-11
  in kB      -2.86849    -2.99376    -2.48564     2.55234    -0.20812     0.14872
  largest force 1.1 meV/Å
```

Less the offset, the relaxed stress is -0.058 -0.110 -0.009 -0.057 0.031 0.249 GPa, and the opposite strain's -0.017 -0.004 -0.055 0.021 -0.015 -0.255. Half their difference is -0.021 -0.053 0.023 -0.039 0.023 0.252 GPa. Doubled, that is -0.041 -0.106 0.046 -0.078 0.046 0.505 GPa, against the whole strain's -0.032 -0.103 0.047 -0.076 0.049 0.504. The difference has a part of 0.0043 GPa that is common to the three normal stresses, and at most 0.0047 GPa besides. The first is read as noise in the pressure, which any strain would have, and over a normal strain of 1% it is 0.43 GPa in a constant. The second holds noise as well as any curvature, and over the whole strain's smallest component, 1.5%, it is 0.31 GPa.

### The tensor

A least-squares fit of a tensor with the crystal's symmetry to all these stresses has 15 to spare. It leaves at most 0.12 GPa unexplained in a constant, and a standard deviation of 0.06 GPa. With the atoms relaxed it is, in GPa:

```
   105.4     19.3     20.0     -0.7    -10.1     -2.2
    19.3     95.8     20.4     -0.1     -3.5     -6.9
    20.0     20.4     84.6     11.8    -23.2      3.1
    -0.7     -0.1     11.8     30.1      1.3     -5.1
   -10.1     -3.5    -23.2      1.3     22.7      3.2
    -2.2     -6.9      3.1     -5.1      3.2     33.6
```

With the atoms clamped it is:

```
   266.5     91.9     97.4      7.5      1.5     20.7
    91.9    238.7     95.2      5.2    -15.0      0.4
    97.4     95.2    242.3      4.5    -16.3      2.1
     7.5      5.2      4.5    101.4      5.0    -15.1
     1.5    -15.0    -16.3      5.0    115.1     10.1
    20.7      0.4      2.1    -15.1     10.1    108.2
```

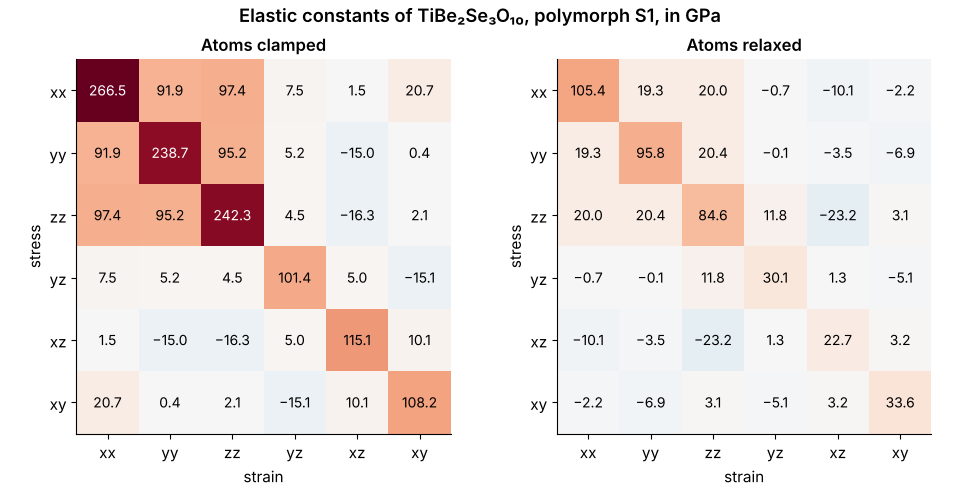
The elastic constants of polymorph S1 in GPa, with the atoms carried along by the strain (left) and after they relax (right). The atoms' own relaxation lowers the six diagonal constants by 60 to 80%.

The error bar of a constant is taken as the root of the summed squares of the fit's scatter, the change with the mesh and the change with the size of the strain, which is √(0.06² + 0.05² + 0.31²) = 0.32 GPa. A constant with an index of 1, 2 or 3 also has the noise in the pressure, which makes √(0.32² + 0.43²) = 0.54 GPa. It covers those alone, as far as the runs here test them. It leaves out the cutoff, the Fourier grids, the limit on forces, the stress left in the unstrained cell, the functional's error and the effect of temperature.

A crystal is mechanically stable if every strain costs energy, which needs all six eigenvalues to be positive in Kelvin's form, where each shear's row and column is multiplied by √2. They are 20.0, 53.7, 70.9, 83.4, 84.6 and 146.0 GPa. It is mechanically stable, since the tensor's least eigenvalue is 20.0 GPa, for a strain in the proportions ε₂ = −0.12, ε₃ = 0.49, ε₄ = −0.43, ε₅ = 1, ε₆ = −0.33. This tests uniform strains only. The atoms relax within each strained cell's own size and symmetry, so an unstable vibration need not show.

### A polycrystal's moduli

The compliance is the tensor's inverse. In 1/TPa it is:

```
   10.33    -1.67    -1.36     0.68     2.86     0.29
   -1.67    11.70    -3.78     2.18    -3.40     3.30
   -1.36    -3.78    20.56   -10.08    21.34    -6.36
    0.68     2.18   -10.08    39.16   -13.17     8.62
    2.86    -3.40    21.34   -13.17    69.03   -11.13
    0.29     3.30    -6.36     8.62   -11.13    33.43
```

Voigt's bound gives every grain the same strain. With A = C₁₁ + C₂₂ + C₃₃ = 285.8, B = C₁₂ + C₁₃ + C₂₃ = 59.7 and D = C₄₄ + C₅₅ + C₆₆ = 86.4 GPa, the bulk modulus is (A + 2B)/9 = 45.0 GPa and the shear modulus (A − B + 3D)/15 = 32.4 GPa. Reuss's bound gives every grain the same stress. The same sums of the compliance are A′ = 42.59, B′ = -6.81 and D′ = 141.63 per TPa, so the bulk modulus is 1/(A′ + 2B′) = 34.5 GPa and the shear modulus 15/(4A′ − 4B′ + 3D′) = 24.1 GPa.

Hill's means of the two bounds are K = 39.8 GPa and G = 28.2 GPa. Young's modulus is then 9KG/(3K + G) = 68.5 GPa, and Poisson's ratio (3K − 2G)/(6K + 2G) = 0.213. The universal index of anisotropy comes from the ratios of the bounds, as 5 × 32.354/24.097 + 45.013/34.532 − 6 = 2.02, where an isotropic solid has 0.

Pugh's ratio K/G is 1.41. The larger it is, the more easily the crystal shears for its resistance to compression.

### How it depends on direction

Written with four indices, C_ijkl is the entry of Voigt's matrix, and S_ijkl is that of the compliance above, halved for each of its two pairs of indices that is a shear. Along a unit vector n, Young's modulus is 1/(S_ijkl n_i n_j n_k n_l), and the linear compressibility, by which a pressure shortens that direction, is S_ijkk n_i n_j. The shear modulus and Poisson's ratio also depend on a second direction at right angles, so the table has their ranges. The squares of the three sound speeds are the eigenvalues of C_ijkl n_j n_l over the density. The directions are those of the conventional cell.

| direction | Young's modulus (GPa) | linear compressibility (1/TPa) | shear modulus (GPa) | Poisson's ratio | sound speeds (km/s) |
| --- | --- | --- | --- | --- | --- |
| [1 0 0] | 96.8 | 7.30 | 13.8 to 33.1 | 0.11 to 0.18 | 2.39, 3.07, 5.42 |
| [0 1 0] | 71.8 | 5.56 | 27.3 to 38.7 | 0.03 to 0.57 | 2.78, 3.29, 4.93 |
| [0 0 1] | 53.0 | 15.02 | 13.7 to 30.7 | -0.14 to 0.35 | 2.16, 2.86, 4.96 |
| [1 1 0] | 67.3 | 5.38 | 24.2 to 40.7 | 0.03 to 0.60 | 2.72, 3.34, 4.85 |
| [1 −1 0] | 95.5 | 7.26 | 17.6 to 36.3 | 0.12 to 0.19 | 2.64, 3.19, 5.32 |
| [1 0 1] | 36.6 | 18.81 | 14.0 to 42.3 | -0.04 to 0.35 | 2.05, 3.41, 4.07 |
| [1 0 −1] | 105.9 | 4.84 | 17.6 to 32.9 | 0.17 to 0.32 | 2.76, 3.08, 5.66 |
| [0 1 1] | 68.3 | 8.93 | 19.2 to 38.3 | 0.14 to 0.25 | 2.80, 3.22, 4.79 |
| [0 1 −1] | 46.0 | 15.04 | 12.8 to 41.0 | 0.01 to 0.30 | 1.91, 3.34, 4.70 |
| [1 1 1] | 61.4 | 11.12 | 15.5 to 41.8 | 0.05 to 0.27 | 2.53, 3.40, 4.47 |
| [1 1 −1] | 83.6 | 4.97 | 16.5 to 39.0 | 0.17 to 0.42 | 2.67, 3.27, 5.28 |
| [1 −1 1] | 24.2 | 22.33 | 26.3 to 40.3 | 0.17 to 0.29 | 2.63, 3.31, 3.62 |
| [1 −1 −1] | 81.4 | 5.26 | 26.2 to 36.9 | 0.03 to 0.54 | 2.89, 3.29, 5.27 |

Over all directions, given as Cartesian unit vectors, Young's modulus runs from 22.8 GPa along (0.52, -0.26, 0.81) to 106.7 GPa along (-0.36, 0.29, 0.89), and the linear compressibility runs from 0.05 per TPa along (0.80, -0.16, -0.58) to 23.34 per TPa along (0.54, -0.21, 0.81). The shear modulus runs from 12.1 to 42.3 GPa, and Poisson's ratio from -0.19 to 0.97. For some directions of pull it widens sideways, with a negative Poisson's ratio.

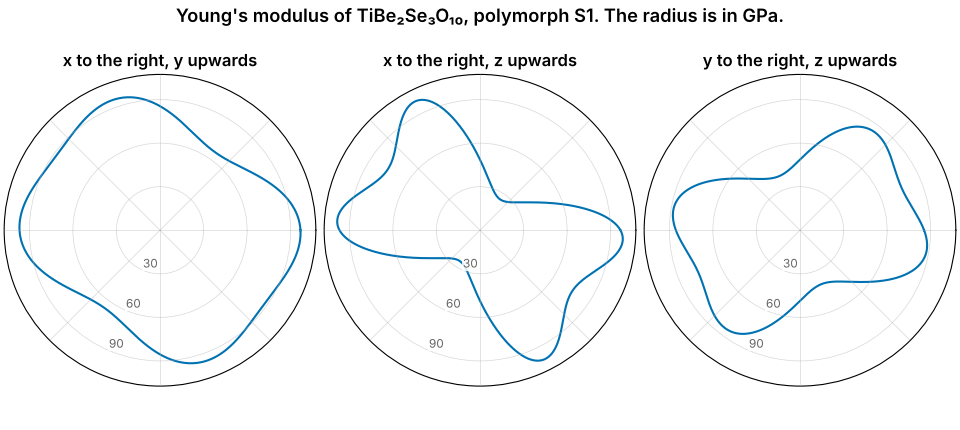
Young's modulus of polymorph S1 along each direction in the three Cartesian planes. An isotropic solid would give three equal circles. Over all directions, in these planes or not, it runs from 22.8 to 106.7 GPa.

### Sound and the Debye temperature

With the standard atomic masses, the cell's 462.79 u in 211.75 Å³ make a density ρ of 3.629 g/cm³. In a polycrystal the longitudinal speed is √((K + 4G/3)/ρ) = 4.618 km/s and the transverse √(G/ρ) = 2.789 km/s. With these as v_l and v_t, Debye's mean speed is v = [(2/v_t³ + 1/v_l³)/3]^(−1/3) = 3.083 km/s. Averaging the single crystal's own 1/v³ over directions gives 3.006 km/s instead. With 16 atoms in the cell, Debye's wave number is k_D = (6π² N/V)^(1/3) = 1.6478 per Å, and the Debye temperature is ħ k_D v/k_B = 388 K. It governs the lattice's heat capacity at low temperatures, and ignores the optical branches.

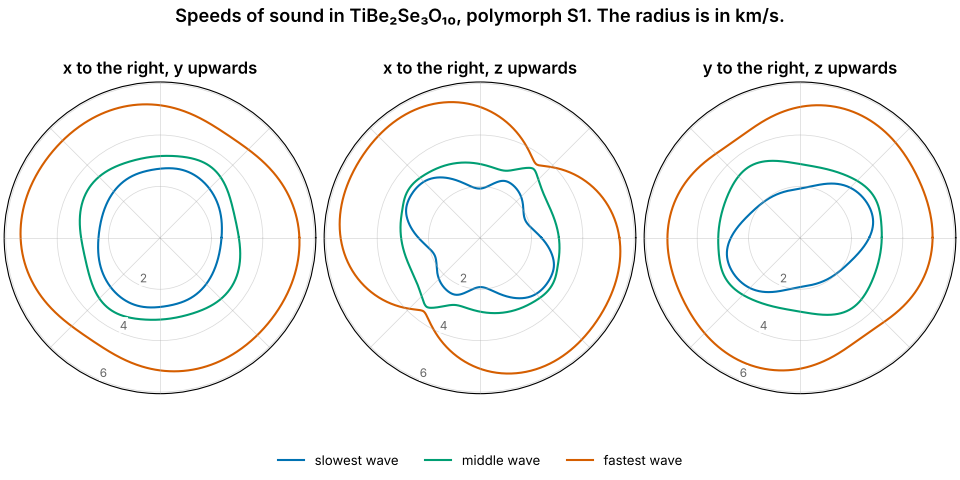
The phase speeds of the three sound waves of polymorph S1 along each direction in the three Cartesian planes. In these planes the slowest falls to 1.89 km/s, and the fastest reaches 5.61 km/s.

For error bars, the working above was repeated on 1,000 tensors. In each, every independent constant was shifted by a Gaussian draw with a standard deviation of 0.32 GPa. The noise in the pressure, 0.43 GPa, was drawn once for all the constants whose indices are both at most 3, and separately for each that has one such index. Half the range that holds the middle 68% of the results gives K = 39.8 ± 0.5 GPa, G = 28.2 ± 0.3 GPa, a Young's modulus of 68.5 ± 0.6 GPa, a Poisson's ratio of 0.213 ± 0.003, a longitudinal speed of 4.62 ± 0.02 km/s, a transverse speed of 2.79 ± 0.01 km/s and a Debye temperature of 388 ± 2 K. These leave out the uncertainty of Hill's mean itself, which the bounds put within ±5.2 GPa for K and ±4.1 GPa for G.

### Films

A film that is held to a substrate has an equal strain e in its plane and no stress on its faces. Its energy per volume is M e², where M is the plane's biaxial modulus, and its strain along the normal is proportional to e. The tensor gives these for the low-index planes:

| plane | biaxial modulus (GPa) | normal strain over e | energy at a misfit of 2% (meV/atom) |
| --- | --- | --- | --- |
| (1 0 0) | 81.3 | -0.35 | 2.7 |
| (0 1 0) | 112.7 | -0.40 | 3.7 |
| (0 0 1) | 109.5 | -0.48 | 3.6 |
| (1 1 0) | 79.2 | -0.50 | 2.6 |
| (1 0 1) | 105.6 | -0.92 | 3.5 |
| (1 0 −1) | 67.7 | -0.53 | 2.2 |
| (1 −1 0) | 99.5 | -0.32 | 3.3 |
| (0 1 1) | 94.6 | -0.49 | 3.1 |
| (0 1 −1) | 101.4 | -0.77 | 3.4 |
| (1 1 1) | 109.8 | -0.36 | 3.6 |
| (1 1 −1) | 75.0 | -0.51 | 2.5 |
| (1 −1 1) | 100.4 | -1.00 | 3.3 |
| (1 −1 −1) | 75.9 | -0.48 | 2.5 |

### How far to trust it

These are the constants of a perfect crystal at 0 K without vibrations. Warming usually softens a crystal, and pores soften a polycrystal much more. No error bar here covers the functional's own error. The cell has no centre of inversion, so a strain may polarise it. These constants are at zero electric field, and the sound speeds leave out the stiffening that such a polarisation would bring.

## Compression and biaxial strain of TiBe2Se3O10, polymorph S1

The elastic constants hold for small strains. These calculations go further, to see how the crystal stiffens under pressure, which of its bonds give way, and what it would cost to hold it to a substrate. They also follow its gap.

### The set-up

The settings and the unstrained structure are those of the elastic constants: VASP with plane waves up to 600 eV and r²SCAN+rVV10, in a cell of 16 atoms with a 4×3×3 k-mesh. There is no spin polarisation or spin–orbit coupling. Normal stresses first have the finite basis's offset taken off, which the strained cells put at 0.304 GPa, with tension positive, times the unstrained volume over the cell's own. The unstrained cell keeps a stress of -0.031 -0.053 -0.030 -0.016 0.009 -0.003 GPa, with tension positive and in the order xx, yy, zz, yz, xz, xy. All pressures, stresses and energies here are counted from the unstrained cell's. A gap is the least over the k-mesh and the two k-points at which an earlier k-mesh had its band edges, so an edge that moved elsewhere, or to another k-point that was equivalent before the strain, would be missed. The k-points are in the calculated cell's reciprocal vectors. A relaxation starts from a guess in the open learned potential PET-OMat, as far as that stays near the start, and DFT takes it to forces under 10 meV/Å, or 20 after eight points. One that doesn't get there may end by repeating its best geometry. For each point the listings have VASP's last cycle, its energy in eV and its stress, and then the largest force. The stress is in kbar, in the order xx, yy, zz, xy, yz, zx, and is positive in compression, so a tenth of the mean of the first three is a pressure in GPa. The unstrained cell's last point was:

```
DAV:  14    -0.152736861339E+03   -0.25011E-09   -0.14554E-09  1214   0.635E-04
   1 F= -.15273686E+03 E0= -.15273686E+03  d E =-.289452E-54
  in kB      -2.72719    -2.51062    -2.73654     0.03035     0.15633    -0.09399
```

The levels, in eV, are:

```
on the mesh  k = 0.0000 0.3333 0.0000  highest filled 1.2470  lowest empty 5.1380
on the mesh  k = 0.0000 0.0000 0.3333  highest filled 1.2173  lowest empty 5.1272
at an edge   k = 0.0000 -0.2500 0.2500  highest filled 1.2772  lowest empty 5.1271
at an edge   k = 0.0000 0.0000 0.5000  highest filled 1.2396  lowest empty 5.1135
```

The gap is 5.1135 − 1.2772 = 3.8363 eV.

### Under pressure

At each pressure the cell and the atoms relax to the least enthalpy, E + PV. The cell keeps its atoms and whatever symmetry it has, so a transition that needs a larger or less symmetric one would not show. Space groups are those found within 0.01 Å.

At a target of -1.50 GPa the points were:

```
point 1
DAV:  11    -0.152694509679E+03   -0.71875E-06   -0.94210E-07  1770   0.166E-02
   1 F= -.15269451E+03 E0= -.15269451E+03  d E =-.105311E-10
  in kB     -14.72599   -14.39695   -14.27038     0.20422    -0.31487    -0.55682
  largest force 81.6 meV/Å
point 2
DAV:  11    -0.152693541138E+03    0.41071E-06   -0.48991E-06  3134   0.318E-02
   1 F= -.15269354E+03 E0= -.15269354E+03  d E =-.514687E-57
  in kB     -19.18945   -18.50776   -19.08217     0.30038    -1.04262    -0.31448
  largest force 190.8 meV/Å
point 3
DAV:  11    -0.152692652363E+03    0.50763E-06   -0.13944E-06  1804   0.221E-02
   1 F= -.15269265E+03 E0= -.15269265E+03  d E =-.582425E-47
  in kB     -17.42638   -16.79888   -17.20661     0.12182     0.21593    -0.33214
  largest force 43.2 meV/Å
point 4
DAV:  10    -0.152691823049E+03   -0.31168E-07   -0.67790E-07  1484   0.146E-02
   1 F= -.15269182E+03 E0= -.15269182E+03  d E =-.633722E-50
  in kB     -17.68648   -17.52598   -17.72623     0.00715     0.14313    -0.13445
  largest force 5.1 meV/Å
```

The last point's cell, positions and forces are:

```
  volume of cell :      221.44
      direct lattice vectors                 reciprocal lattice vectors
     4.563681854 -0.007051254  0.061642743     0.219346891 -0.067143653 -0.024380376
     2.074783561  6.781550769 -0.009875408     0.001016525  0.147062802 -0.058435440
     1.662773197  2.832809032  7.158174590    -0.001887507  0.000781096  0.139829755

 POSITION                                       TOTAL-FORCE (eV/Angst)
 -----------------------------------------------------------------------------------
      6.28210      6.54084      4.50745         0.000306      0.001838      0.000076
      4.87232      2.62114      4.22616         0.002016      0.000223     -0.000400
      5.79892      9.46437      6.85390         0.000916     -0.001140      0.002998
      1.56962      2.83878      5.27286        -0.000001     -0.001274      0.000034
      4.14872      4.07034      4.59587        -0.000376     -0.000568      0.002559
      5.59859      5.84531      3.20616         0.001565     -0.002038      0.000376
      5.87317      8.18612      4.61252        -0.000800     -0.000027     -0.002031
      4.33202      1.05884      0.83412        -0.001039      0.003658     -0.003035
      5.25520      2.69116      2.68489        -0.000004      0.000590     -0.000221
      5.80778      5.80591      5.84506         0.002423     -0.000516      0.000497
      3.30882      6.53041      4.18862        -0.000432      0.001998     -0.000687
      1.99951      2.46360      0.37077        -0.002344     -0.003412     -0.003031
      5.01281      4.42035      6.45216        -0.001075     -0.001689      0.002822
      4.03018      5.27091      3.29739        -0.000281     -0.000679     -0.001122
      1.23208      1.48999      1.56837        -0.001326      0.002049      0.002644
      4.77355      8.48980      5.97062         0.000452      0.000985     -0.001481
 -----------------------------------------------------------------------------------
    total drift:                                0.000081      0.000926     -0.000982
```

The levels, in eV, are:

```
on the mesh  k = 0.0000 0.3333 0.0000  highest filled 0.8862  lowest empty 4.7238
on the mesh  k = 0.0000 0.0000 0.3333  highest filled 0.8720  lowest empty 4.7194
at an edge   k = 0.0000 -0.2500 0.2500  highest filled 0.9122  lowest empty 4.7158
at an edge   k = 0.0000 0.0000 0.5000  highest filled 0.8745  lowest empty 4.7093
```

The gap is 4.7093 − 0.9122 = 3.7971 eV.

At a target of 1.50 GPa the points were:

```
point 1
DAV:   9    -0.152656767869E+03   -0.48841E-06   -0.25639E-06  2666   0.252E-02
   1 F= -.15265677E+03 E0= -.15265677E+03  d E =-.949956E-12
  in kB       8.18062     9.29972     7.54070    -0.34226     0.42510     0.69028
  largest force 150.4 meV/Å
point 2
DAV:  12    -0.152681405438E+03   -0.39220E-06   -0.11331E-06  1540   0.127E-02
   1 F= -.15268141E+03 E0= -.15268141E+03  d E =-.122728E-49
  in kB       9.85938     8.38635    11.39623    -0.31642    -2.41351     2.00495
  largest force 437.1 meV/Å
point 3
DAV:  10    -0.152686070582E+03   -0.21344E-06   -0.60510E-06  2580   0.187E-02
   1 F= -.15268607E+03 E0= -.15268607E+03  d E =-.122949E-48
  in kB      12.92867    12.96987    13.80607    -0.03823     0.05879     0.40308
  largest force 34.9 meV/Å
point 4
DAV:   8    -0.152692153277E+03    0.67746E-06   -0.27583E-06  2416   0.294E-02
   1 F= -.15269215E+03 E0= -.15269215E+03  d E =-.609939E-46
  in kB      12.18973    12.27465    12.47938    -0.00885     0.03268     0.05254
  largest force 18.4 meV/Å
point 5
DAV:   8    -0.152695048748E+03    0.51545E-06   -0.21939E-06  1976   0.209E-02
   1 F= -.15269505E+03 E0= -.15269505E+03  d E =-.140177E-44
  in kB      12.02879    12.21725    12.12633     0.03589     0.07482    -0.06729
  largest force 13.9 meV/Å
point 6
DAV:   6    -0.152694401571E+03   -0.53923E-06   -0.19895E-06  2228   0.210E-02
   1 F= -.15269440E+03 E0= -.15269440E+03  d E =-.818381E-45
  in kB      12.25755    12.44619    12.16779     0.03664     0.16504    -0.11551
  largest force 2.3 meV/Å
```

The last point's cell, positions and forces are:

```
  volume of cell :      202.83
      direct lattice vectors                 reciprocal lattice vectors
     4.462843614  0.010180195 -0.074638552     0.223930825 -0.069066278 -0.017884255
     2.054058978  6.659160684  0.002442381    -0.001395410  0.150622565 -0.062891497
     1.427432560  2.861638324  6.821835507     0.002450555 -0.000809589  0.146414957

 POSITION                                       TOTAL-FORCE (eV/Angst)
 -----------------------------------------------------------------------------------
      5.99036      6.49353      4.12659        -0.000234     -0.000056      0.000010
      4.58626      2.64958      3.92277         0.000210     -0.000117      0.000013
      5.60190      9.29590      6.59936        -0.000825     -0.001066      0.000419
      1.36307      2.82688      5.08335         0.000848     -0.000414      0.000104
      3.82625      4.05880      4.29553         0.000273      0.000802     -0.001276
      5.31452      5.75560      2.85326         0.001334     -0.000311     -0.000543
      5.56671      8.10396      4.28690        -0.000437     -0.000388      0.000216
      4.35368      0.96380      0.76811        -0.000695      0.001270      0.001533
      5.06097      2.80516      2.42238         0.000971     -0.001417     -0.001572
      5.59295      5.75936      5.47719        -0.000079      0.000196      0.001422
      3.09143      6.51391      3.87572         0.000991     -0.000820     -0.000412
      2.03321      2.49386      0.32281        -0.001031     -0.000273      0.000776
      4.77607      4.39532      6.09510         0.000465      0.000482     -0.001842
      3.73886      5.22117      2.96896        -0.000688     -0.000128      0.001004
      1.31836      1.57052      1.58152        -0.000542      0.002238     -0.000075
      4.55420      8.33792      5.73052        -0.000562      0.000002      0.000224
 -----------------------------------------------------------------------------------
    total drift:                                0.002781      0.001821      0.002072
```

The levels, in eV, are:

```
on the mesh  k = 0.0000 -0.3333 0.3333  highest filled 1.6187  lowest empty 5.5693
on the mesh  k = 0.0000 0.0000 0.3333  highest filled 1.5701  lowest empty 5.5306
at an edge   k = 0.0000 -0.2500 0.2500  highest filled 1.6453  lowest empty 5.5398
at an edge   k = 0.0000 0.0000 0.5000  highest filled 1.6078  lowest empty 5.5155
```

The gap is 5.5155 − 1.6453 = 3.8702 eV.

At a target of 4.00 GPa the points were:

```
point 1
DAV:   9    -0.152451742842E+03   -0.14615E-06   -0.19273E-06  2320   0.231E-02
   1 F= -.15245174E+03 E0= -.15245174E+03  d E =-.432000E-50
  in kB      28.74615    30.72661    29.06896    -0.40363     0.33961     1.34215
  largest force 241.9 meV/Å
point 2
DAV:  11    -0.152486835635E+03    0.42369E-06   -0.56982E-06  3250   0.337E-02
   1 F= -.15248684E+03 E0= -.15248684E+03  d E =-.494951E-46
  in kB      34.73510    32.73393    36.71017    -0.22830    -1.94375     2.45986
  largest force 376.1 meV/Å
point 3
DAV:   9    -0.152493438161E+03   -0.84490E-07   -0.90417E-07  1638   0.123E-02
   1 F= -.15249344E+03 E0= -.15249344E+03  d E =-.169783E-38
  in kB      37.73078    37.38964    38.42576     0.14733    -0.23311     0.56801
  largest force 48.6 meV/Å
point 4
DAV:   8    -0.152506879732E+03    0.47002E-06   -0.26969E-06  2392   0.266E-02
   1 F= -.15250688E+03 E0= -.15250688E+03  d E =-.320448E-35
  in kB      37.02716    37.03009    37.17721     0.06729     0.11252    -0.13759
  largest force 21.5 meV/Å
point 5
DAV:   6    -0.152510134488E+03    0.40894E-06   -0.35031E-06  2846   0.257E-02
   1 F= -.15251013E+03 E0= -.15251013E+03  d E =-.203555E-34
  in kB      36.84780    36.99760    36.87295     0.04965     0.13866    -0.06336
  largest force 5.1 meV/Å
```

The last point's cell, positions and forces are:

```
  volume of cell :      191.85
      direct lattice vectors                 reciprocal lattice vectors
     4.393776775  0.016821841 -0.154282592     0.227386899 -0.070070548 -0.013555907
     2.031746712  6.590466119  0.014385937    -0.002900853  0.152772598 -0.065955505
     1.283966730  2.884818595  6.625627854     0.005301169 -0.001963352  0.150756640

 POSITION                                       TOTAL-FORCE (eV/Angst)
 -----------------------------------------------------------------------------------
      5.80507      6.46626      3.91592        -0.000003      0.000590      0.000171
      4.40413      2.66928      3.73764         0.000280      0.000381     -0.000185
      5.46641      9.20750      6.44461         0.000162     -0.000286     -0.001100
      1.24179      2.82025      4.96108         0.000171      0.000197     -0.000451
      3.62675      4.05256      4.11999        -0.000564     -0.000826      0.000100
      5.13525      5.71057      2.65834         0.000281     -0.000143      0.000346
      5.37661      8.05609      4.10595        -0.000769     -0.000117      0.001067
      4.36556      0.90741      0.73028        -0.001220      0.002134      0.001906
      4.90697      2.87218      2.25287         0.003325     -0.003470     -0.001761
      5.44699      5.73089      5.26820         0.000080     -0.000064     -0.000391
      2.95893      6.50422      3.71110        -0.000202      0.001065     -0.000753
      2.05034      2.51362      0.29973        -0.000051     -0.000604      0.000792
      4.61772      4.37966      5.89252        -0.001607     -0.000829     -0.000347
      3.55487      5.19866      2.78449         0.000764     -0.000033     -0.000299
      1.35582      1.63549      1.59640        -0.003006      0.000595      0.000694
      4.40984      8.25287      5.58830         0.002359      0.001412      0.000213
 -----------------------------------------------------------------------------------
    total drift:                               -0.000746     -0.001689     -0.000700
```

The levels, in eV, are:

```
on the mesh  k = 0.5000 0.0000 0.3333  highest filled 2.1854  lowest empty 6.1798
on the mesh  k = 0.0000 0.0000 0.3333  highest filled 2.0798  lowest empty 6.0772
at an edge   k = 0.0000 -0.2500 0.2500  highest filled 2.1529  lowest empty 6.1015
at an edge   k = 0.0000 0.0000 0.5000  highest filled 2.1192  lowest empty 6.0656
```

The gap is 6.0656 − 2.1854 = 3.8802 eV.

At a target of 7.00 GPa the points were:

```
point 1
DAV:   9    -0.152154058881E+03   -0.11443E-06   -0.15820E-06  2156   0.213E-02
   1 F= -.15215406E+03 E0= -.15215406E+03  d E =-.333683E-55
  in kB      55.76199    58.10346    55.48002    -0.44653     0.15892     1.72689
  largest force 300.1 meV/Å
point 2
DAV:  11    -0.152192640122E+03   -0.77171E-07   -0.13130E-06  1638   0.211E-02
   1 F= -.15219264E+03 E0= -.15219264E+03  d E =-.292721E-14
  in kB      64.25897    62.09122    66.28383    -0.58807    -3.15388     2.55913
  largest force 337.8 meV/Å
point 3
DAV:   9    -0.152195954230E+03   -0.21659E-06   -0.23141E-06  2068   0.134E-02
   1 F= -.15219595E+03 E0= -.15219595E+03  d E =-.272123E-15
  in kB      67.67525    66.98457    68.32813    -0.06614    -0.69892     0.53466
  largest force 66.1 meV/Å
point 4
DAV:   8    -0.152211653729E+03   -0.26869E-07   -0.49043E-06  3022   0.205E-02
   1 F= -.15221165E+03 E0= -.15221165E+03  d E =-.591650E-15
  in kB      67.07866    66.84819    66.87483    -0.16190    -0.03174    -0.29871
  largest force 22.2 meV/Å
point 5
DAV:   6    -0.152212533276E+03    0.35459E-06   -0.91259E-07  1916   0.120E-02
   1 F= -.15221253E+03 E0= -.15221253E+03  d E =-.546263E-15
  in kB      66.73819    66.92487    66.70936     0.00866     0.17621    -0.13211
  largest force 4.0 meV/Å
```

The last point's cell, positions and forces are:

```
  volume of cell :      183.09
      direct lattice vectors                 reciprocal lattice vectors
     4.328160191  0.020587383 -0.200464323     0.230883898 -0.071088463 -0.010780128
     2.006604173  6.513465918  0.024147474    -0.003890533  0.154979056 -0.068083131
     1.192044540  2.885762228  6.500802899     0.007134185 -0.002767820  0.153747625

 POSITION                                       TOTAL-FORCE (eV/Angst)
 -----------------------------------------------------------------------------------
      5.67432      6.41601      3.79558        -0.000569      0.000294     -0.000513
      4.26599      2.66865      3.62068         0.000428     -0.000028      0.000212
      5.35628      9.09622      6.34764        -0.000930      0.000452     -0.000846
      1.16296      2.80428      4.87556         0.000220      0.000074      0.000349
      3.47695      4.03077      4.00954        -0.000553     -0.000275     -0.000500
      5.01844      5.65099      2.54695        -0.001620     -0.001254      0.000508
      5.23366      7.98145      4.00034        -0.001584     -0.000137     -0.000134
      4.34676      0.86282      0.70657        -0.002048      0.001503     -0.000747
      4.76849      2.89782      2.14109        -0.000212      0.002548      0.001850
      5.33685      5.68561      5.14555        -0.000759      0.000619      0.001257
      2.88063      6.47658      3.62023         0.000739     -0.000718     -0.001523
      2.04580      2.52193      0.28560         0.002219      0.001981      0.002135
      4.49109      4.34462      5.76489        -0.000015     -0.001047      0.000916
      3.43031      5.16600      2.66966         0.000443     -0.000997     -0.001011
      1.36480      1.67204      1.60282         0.003201     -0.002286     -0.000683
      4.29259      8.14609      5.49937         0.001039     -0.000727     -0.001270
 -----------------------------------------------------------------------------------
    total drift:                                0.001396      0.000756      0.000650
```

The levels, in eV, are:

```
on the mesh  k = 0.5000 0.0000 0.3333  highest filled 2.7131  lowest empty 6.6755
on the mesh  k = 0.0000 0.0000 0.0000  highest filled 2.5594  lowest empty 6.5530
at an edge   k = 0.0000 -0.2500 0.2500  highest filled 2.6183  lowest empty 6.5966
at an edge   k = 0.0000 0.0000 0.5000  highest filled 2.5892  lowest empty 6.5526
```

The gap is 6.5526 − 2.7131 = 3.8395 eV.

At a target of 10.00 GPa the points were:

```
point 1
DAV:   9    -0.151806898207E+03   -0.19366E-06   -0.13279E-06  2112   0.197E-02
   1 F= -.15180690E+03 E0= -.15180690E+03  d E =-.247376E-41
  in kB      83.20479    85.76005    82.39595    -0.69511    -0.31738     1.93772
  largest force 353.7 meV/Å
point 2
DAV:  11    -0.151851128108E+03    0.15768E-06   -0.14778E-06  1776   0.236E-02
   1 F= -.15185113E+03 E0= -.15185113E+03  d E =-.786793E-42
  in kB      93.66401    91.04909    95.81002    -0.58217    -3.51649     2.50966
  largest force 352.0 meV/Å
point 3
DAV:   9    -0.151846897951E+03   -0.16580E-06   -0.31574E-06  2282   0.238E-02
   1 F= -.15184690E+03 E0= -.15184690E+03  d E =-.363302E-43
  in kB      97.89194    96.66366    98.30747    -0.34503    -0.99141     0.49539
  largest force 70.4 meV/Å
point 4
DAV:   8    -0.151861912995E+03   -0.79375E-07   -0.52309E-06  2952   0.292E-02
   1 F= -.15186191E+03 E0= -.15186191E+03  d E =-.335131E-42
  in kB      97.18829    96.79909    96.83753    -0.38282    -0.07870    -0.36046
  largest force 17.1 meV/Å
point 5
DAV:   6    -0.151864458445E+03    0.52251E-06   -0.78341E-06  3852   0.291E-02
   1 F= -.15186446E+03 E0= -.15186446E+03  d E =-.298837E-42
  in kB      96.59375    96.70721    96.52919    -0.00261     0.23203    -0.16647
  largest force 9.4 meV/Å
```

The last point's cell, positions and forces are:

```
  volume of cell :      176.50
      direct lattice vectors                 reciprocal lattice vectors
     4.272927185  0.025160536 -0.228388202     0.233975611 -0.072089680 -0.008989364
     1.987167575  6.446048671  0.028385055    -0.004636898  0.156869156 -0.069470378
     1.132838935  2.876298697  6.419278299     0.008345002 -0.003258493  0.155768111

 POSITION                                       TOTAL-FORCE (eV/Angst)
 -----------------------------------------------------------------------------------
      5.58349      6.36508      3.72138        -0.000654      0.000483     -0.000216
      4.16524      2.66060      3.54602        -0.000945     -0.000719      0.001164
      5.27642      8.99465      6.28181        -0.000788      0.001144     -0.000125
      1.11236      2.78787      4.81616        -0.000763      0.001043     -0.000538
      3.36728      4.00689      3.93683        -0.000405     -0.000893     -0.001185
      4.94227      5.59387      2.47945        -0.002069     -0.002344      0.000806
      5.13234      7.90962      3.93427        -0.001932     -0.000766     -0.000116
      4.31905      0.83314      0.68862        -0.000070      0.002000     -0.001174
      4.65935      2.90424      2.06854        -0.000268      0.005129      0.001151
      5.25577      5.64309      5.06918         0.000637      0.005065      0.002014
      2.83378      6.44493      3.56297         0.001458     -0.002851     -0.004013
      2.03443      2.52808      0.27639         0.003726      0.000926      0.008584
      4.39440      4.31005      5.68002        -0.002721     -0.002743      0.002732
      3.34712      5.13210      2.59262        -0.000036     -0.001336     -0.000243
      1.36471      1.69126      1.60323         0.003823     -0.001763     -0.005348
      4.20629      8.04882      5.43973         0.001006     -0.002375     -0.003492
 -----------------------------------------------------------------------------------
    total drift:                                0.001406     -0.000913      0.004692
```

The levels, in eV, are:

```
on the mesh  k = 0.5000 0.0000 0.3333  highest filled 3.1419  lowest empty 7.0797
on the mesh  k = 0.0000 0.0000 0.0000  highest filled 2.9872  lowest empty 6.9319
at an edge   k = 0.0000 -0.2500 0.2500  highest filled 3.0108  lowest empty 6.9978
at an edge   k = 0.0000 0.0000 0.5000  highest filled 2.9838  lowest empty 6.9467
```

The gap is 6.9319 − 3.1419 = 3.7900 eV.

Together, the points are:

| pressure (GPa) | volume (Å³/atom) | energy (meV/atom) | a, b, c (Å) | space group | gap (eV) | Be–O (Å) | Se–O (Å) | Ti–O (Å) |
| --- | --- | --- | --- | --- | --- | --- | --- | --- |
| -1.512 | 13.840 | 2.81 | 4.5641, 7.0918, 7.8759 | P1 | 3.797 | 1.6435 | 1.7192 | 2.0115 |
| 0.000 | 13.234 | 0.00 | 4.5114, 7.0177, 7.7092 | P1 | 3.836 | 1.6342 | 1.7178 | 2.0018 |
| 1.508 | 12.677 | 2.65 | 4.4635, 6.9688, 7.5342 | P1 | 3.870 | 1.6270 | 1.7169 | 1.9947 |
| 3.988 | 11.991 | 14.17 | 4.3965, 6.8966, 7.3396 | P1 | 3.880 | 1.6168 | 1.7156 | 1.9859 |
| 6.992 | 11.443 | 32.77 | 4.3328, 6.8156, 7.2117 | P1 | 3.840 | 1.6061 | 1.7139 | 1.9769 |
| 9.987 | 11.031 | 54.53 | 4.2791, 6.7455, 7.1249 | P1 | 3.790 | 1.5966 | 1.7122 | 1.9689 |

By 9.99 GPa the crystal's lengths have changed by -5.89% on average, and its mean bond lengths by -2.30% for Be–O, -0.32% for Se–O and -1.64% for Ti–O. The columns of bonds follow the same pairs of atoms at every pressure, those that at rest are within 1.2 times an atom's nearest distance and under 1 Å longer than the sum of the covalent radii, or else under 1.1 times that sum, counting only a cation's distances to anions. No kind of bond shortens nearly as much as the cell, so the volume is lost largely by bending or from the spaces between the polyhedra.

The Birch–Murnaghan equation of third order is P = (3K/2)(x⁷ − x⁵)[1 + (3/4)(K′ − 4)(x² − 1)], with x = (V₀/V)^(1/3). With V₀ held at 13.234 Å³/atom, a fit to 5 points gives K = 33.1 ± 2.8 GPa and K′ = 4.94 ± 1.31, where the error bars are the standard errors of the fit. It returns the pressures -1.327 0.000 1.583 4.170 6.901 GPa, and misses none by more than 0.186. The same equation fitted to the energies, with V₀ free, gives V₀ = 13.217 Å³/atom, K = 32.4 GPa and K′ = 5.34. A single crystal under pressure has the same stress everywhere, so K should equal Reuss's bound from the elastic tensor, which is 34.5 GPa.

The parabola through the three points nearest to zero pressure gives the gap a slope of +24.2 ± 4.3 meV/GPa. Against the logarithm of the volume the slope, which is the gap's deformation potential, is -0.83 ± 0.09 eV. The error bar is the largest change as further points join the fit.

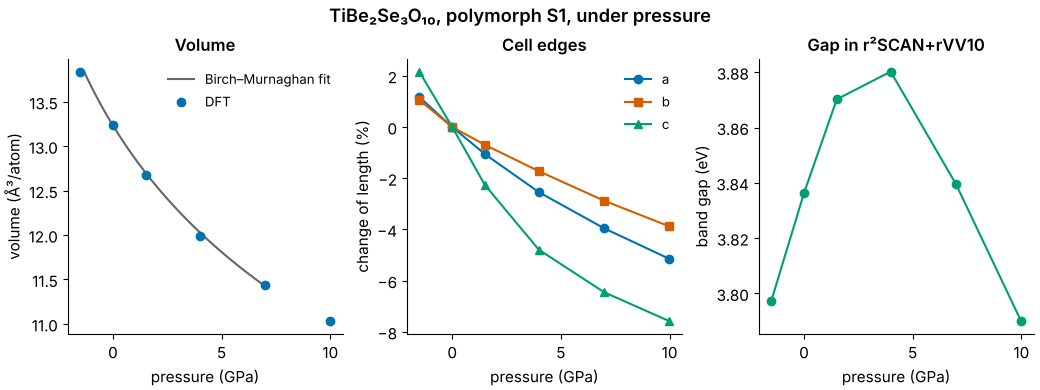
The volume of polymorph S1 against pressure (left), and the change in its cell's edges (middle) and its gap in DFT (right). That is the conventional P1 cell of these runs, whose a, b and c at rest are 4.51, 7.02 and 7.71 Å. At 9.99 GPa the volume is 16.6% smaller than at rest.

### As a strained film

The (0 0 1) planes are the lattice's most widely spaced, with the normal (0.00, 0.00, 1.00), and are the one orientation tried for a film. That plane is stretched or squeezed equally in all directions, as a substrate would hold it, with a positive misfit for a stretch, while the atoms, the thickness and the tilt of the cell's third axis relax. The cell is bulk crystal, with no surface or interface.

At a misfit of -3.0% the points were:

```
point 1
DAV:  11    -0.152590910638E+03   -0.23204E-06   -0.61765E-07  1486   0.146E-02
   1 F= -.15259091E+03 E0= -.15259091E+03  d E =-.580761E-32
  in kB      32.71963    29.49488    -7.34424    -3.22489     0.34395    -0.04579
  largest force 65.5 meV/Å
point 2
DAV:  10    -0.152593496508E+03   -0.20108E-06   -0.48094E-07  1500   0.154E-02
   1 F= -.15259350E+03 E0= -.15259350E+03  d E =-.121566E-39
  in kB      35.77311    33.07371    -3.18884    -3.58125     0.29282    -0.45074
  largest force 35.0 meV/Å
point 3
DAV:   9    -0.152593690515E+03   -0.37522E-06   -0.31867E-06  2178   0.163E-02
   1 F= -.15259369E+03 E0= -.15259369E+03  d E =-.701739E-39
  in kB      36.13781    33.27064    -2.52551    -3.46622     0.22945    -0.21002
  largest force 9.9 meV/Å
```

The last point's cell, positions and forces are:

```
  volume of cell :      202.26
      direct lattice vectors                 reciprocal lattice vectors
     4.375993650  0.000613609 -0.004293075     0.228508572 -0.070321605 -0.021218239
     2.000256244  6.506601311 -0.022572443    -0.000079581  0.153509239 -0.059176719
     1.500464685  2.735341594  7.093681493     0.000138039  0.000445916  0.140769380

 POSITION                                       TOTAL-FORCE (eV/Angst)
 -----------------------------------------------------------------------------------
      5.98418      6.29643      4.36160        -0.000710     -0.002601      0.000797
      4.56879      2.53612      4.14085         0.002152      0.001176     -0.003217
      5.52399      9.01280      6.81577         0.000137     -0.001789      0.002072
      1.39578      2.73597      5.26882         0.004063      0.000844     -0.001521
      3.81188      3.94087      4.51054        -0.001210      0.002062      0.005017
      5.37532      5.54909      3.06654         0.000562     -0.003658     -0.002197
      5.50645      7.86298      4.49184        -0.002908      0.002411      0.000999
      4.17631      0.96096      0.81380         0.000826     -0.004462     -0.000230
      4.99181      2.66170      2.61557        -0.006763      0.001815      0.003065
      5.58170      5.59644      5.73114         0.000112     -0.001984     -0.000174
      3.16273      6.38241      4.04574         0.002515      0.004241     -0.002070
      1.94128      2.45823      0.36277        -0.001728      0.003812     -0.000425
      4.73411      4.25214      6.35749        -0.000576      0.003126     -0.000763
      3.78032      5.06326      3.15602        -0.004237     -0.000770     -0.006379
      1.24437      1.47586      1.59075         0.009015     -0.003683      0.001583
      4.48520      8.06732      5.91957        -0.001249     -0.000541      0.003442
 -----------------------------------------------------------------------------------
    total drift:                               -0.000110      0.001355      0.001074
```

The levels, in eV, are:

```
on the mesh  k = 0.0000 -0.3333 0.3333  highest filled 1.6375  lowest empty 5.4964
on the mesh  k = 0.0000 0.0000 0.3333  highest filled 1.6082  lowest empty 5.4542
at an edge   k = 0.0000 -0.2500 0.2500  highest filled 1.6656  lowest empty 5.4631
at an edge   k = 0.0000 0.0000 0.5000  highest filled 1.6262  lowest empty 5.4388
```

The gap is 5.4388 − 1.6656 = 3.7732 eV.

At a misfit of -1.5% the points were:

```
point 1
DAV:  11    -0.152700801944E+03   -0.37577E-06   -0.76939E-07  1480   0.147E-02
   1 F= -.15270080E+03 E0= -.15270080E+03  d E =-.203925E-25
  in kB      13.97184    12.43097    -5.13698    -1.77600     0.31376    -0.00462
  largest force 40.2 meV/Å
point 2
DAV:   9    -0.152701564083E+03   -0.63993E-06   -0.10273E-06  1870   0.153E-02
   1 F= -.15270156E+03 E0= -.15270156E+03  d E =-.236373E-26
  in kB      15.16986    14.15791    -3.07731    -1.82144     0.21469    -0.29161
  largest force 24.0 meV/Å
point 3
DAV:   9    -0.152701692473E+03   -0.85448E-07   -0.13927E-06  1802   0.135E-02
   1 F= -.15270169E+03 E0= -.15270169E+03  d E =-.125619E-24
  in kB      15.55521    14.30329    -2.59295    -1.72342     0.19503    -0.14045
  largest force 4.3 meV/Å
```

The last point's cell, positions and forces are:

```
  volume of cell :      206.96
      direct lattice vectors                 reciprocal lattice vectors
     4.443688929  0.000608466 -0.002365782     0.225036340 -0.069220374 -0.021399938
     2.031124437  6.607259746 -0.013092690    -0.000052569  0.151246254 -0.059841615
     1.527147147  2.787278460  7.043345053     0.000075490  0.000257897  0.141859568

 POSITION                                       TOTAL-FORCE (eV/Angst)
 -----------------------------------------------------------------------------------
      6.06499      6.40106      4.34325        -0.000497     -0.001496      0.000504
      4.64991      2.58202      4.11160         0.000515      0.000380     -0.001740
      5.61162      9.18430      6.77493        -0.000236     -0.000824      0.000647
      1.43175      2.78148      5.22570         0.001729      0.000057     -0.001243
      3.90029      3.99849      4.48141        -0.000823      0.001656      0.002843
      5.42388      5.66568      3.05134        -0.000276     -0.000861     -0.000806
      5.61227      7.99513      4.47240        -0.001811      0.001541      0.000085
      4.25260      0.98464      0.81066        -0.000457     -0.002483      0.000664
      5.07840      2.70148      2.58975        -0.002401      0.001345      0.002482
      5.64481      5.68429      5.69994        -0.000048     -0.001418     -0.001666
      3.18844      6.45018      4.04188         0.001693      0.002513     -0.001218
      1.97441      2.46509      0.35271        -0.000702      0.002235      0.000345
      4.81716      4.32413      6.31702         0.002528      0.001263      0.000057
      3.83813      5.15091      3.14729        -0.002463     -0.000816     -0.002741
      1.25780      1.49761      1.58082         0.003504     -0.002418     -0.000182
      4.57332      8.23000      5.88764        -0.000254     -0.000674      0.001969
 -----------------------------------------------------------------------------------
    total drift:                                0.002502      0.000546      0.000862
```

The levels, in eV, are:

```
on the mesh  k = 0.0000 0.3333 0.0000  highest filled 1.4372  lowest empty 5.3056
on the mesh  k = 0.0000 0.0000 0.3333  highest filled 1.4092  lowest empty 5.2914
at an edge   k = 0.0000 -0.2500 0.2500  highest filled 1.4683  lowest empty 5.2949
at an edge   k = 0.0000 0.0000 0.5000  highest filled 1.4296  lowest empty 5.2770
```

The gap is 5.2770 − 1.4683 = 3.8087 eV.

At a misfit of +1.5% the points were:

```
point 1
DAV:  11    -0.152706505622E+03   -0.45043E-06   -0.68837E-07  1548   0.145E-02
   1 F= -.15270651E+03 E0= -.15270651E+03  d E =-.126987E-28
  in kB     -17.19613   -15.84275    -0.76855     1.74070    -0.06792    -0.11000
  largest force 32.4 meV/Å
point 2
DAV:   8    -0.152707104847E+03    0.22826E-06   -0.53247E-06  3084   0.254E-02
   1 F= -.15270710E+03 E0= -.15270710E+03  d E =-.130393E-26
  in kB     -18.92221   -17.34711    -2.53649     1.77629     0.12788    -0.02081
  largest force 8.5 meV/Å
```

The last point's cell, positions and forces are:

```
  volume of cell :      216.58
      direct lattice vectors                 reciprocal lattice vectors
     4.579037275  0.000622799  0.002770359     0.218408806 -0.067108270 -0.021755489
     2.092978553  6.808504641  0.010019497     0.000017030  0.146959936 -0.061185563
     1.581702844  2.894118038  6.951743451    -0.000087063 -0.000185069  0.143945663

 POSITION                                       TOTAL-FORCE (eV/Angst)
 -----------------------------------------------------------------------------------
      6.22559      6.60816      4.31601        -0.001158      0.000227      0.001288
      4.81999      2.67633      4.06303         0.001203     -0.001669     -0.000025
      5.78699      9.52909      6.70830        -0.000239      0.002844     -0.006357
      1.51102      2.87618      5.14492        -0.001493     -0.002043      0.001291
      4.08441      4.11934      4.42793         0.001252     -0.000746     -0.003422
      5.51486      5.90932      3.03008        -0.002794      0.003517      0.002263
      5.83209      8.26281      4.45033         0.000412      0.000250      0.000042
      4.40444      1.03379      0.80284         0.001514     -0.002558      0.003095
      5.24893      2.77653      2.54390        -0.000568      0.001726     -0.001290
      5.77353      5.86143      5.64935        -0.004687      0.002967     -0.000393
      3.23325      6.57933      4.03434         0.000609     -0.003097      0.000887
      2.04081      2.48137      0.34108         0.001766     -0.004429     -0.001551
      4.97869      4.47467      6.24855         0.007921     -0.002029     -0.002376
      3.95322      5.32522      3.13281        -0.000679      0.000075      0.002960
      1.28137      1.53964      1.56395        -0.003314      0.003927      0.002820
      4.75289      8.55732      5.83424         0.000252      0.001036      0.000769
 -----------------------------------------------------------------------------------
    total drift:                                0.002229     -0.001637      0.000097
```

The levels, in eV, are:

```
on the mesh  k = 0.0000 0.3333 0.0000  highest filled 1.0632  lowest empty 4.9780
on the mesh  k = 0.0000 0.0000 0.3333  highest filled 1.0328  lowest empty 4.9682
at an edge   k = 0.0000 -0.2500 0.2500  highest filled 1.0925  lowest empty 4.9661
at an edge   k = 0.0000 0.0000 0.5000  highest filled 1.0562  lowest empty 4.9552
```

The gap is 4.9552 − 1.0925 = 3.8627 eV.

At a misfit of +3.0% the points were:

```
point 1
DAV:  11    -0.152609582974E+03   -0.46688E-06   -0.83242E-07  1618   0.156E-02
   1 F= -.15260958E+03 E0= -.15260958E+03  d E =-.301041E-13
  in kB     -30.64694   -26.90075     0.93773     4.04120    -0.55369     0.36911
  largest force 64.5 meV/Å
point 2
DAV:  11    -0.152615234578E+03   -0.63632E-06   -0.18484E-06  2084   0.186E-02
   1 F= -.15261523E+03 E0= -.15261523E+03  d E =-.360474E-11
  in kB     -33.60123   -32.53385    -2.57295     3.73611    -1.21520     0.75593
  largest force 277.8 meV/Å
point 3
DAV:  11    -0.152619262959E+03    0.17515E-06   -0.68565E-07  1502   0.176E-02
   1 F= -.15261926E+03 E0= -.15261926E+03  d E =-.334619E-13
  in kB     -33.31234   -29.80752    -2.24833     3.19547     0.51692    -0.00244
  largest force 67.6 meV/Å
point 4
DAV:   9    -0.152619660198E+03    0.29537E-06   -0.57268E-07  1490   0.156E-02
   1 F= -.15261966E+03 E0= -.15261966E+03  d E =-.434044E-12
  in kB     -32.49271   -29.65490    -2.41566     3.15995     0.23774    -0.24978
  largest force 10.6 meV/Å
point 5
DAV:   6    -0.152619668632E+03    0.19819E-06   -0.48965E-06  3008   0.250E-02
   1 F= -.15261967E+03 E0= -.15261967E+03  d E =-.105114E-11
  in kB     -32.92014   -30.12240    -2.68883     3.19374     0.24502    -0.22814
  largest force 4.5 meV/Å
```

The last point's cell, positions and forces are:

```
  volume of cell :      221.61
      direct lattice vectors                 reciprocal lattice vectors
     4.646326840  0.000848819  0.008111316     0.215274265 -0.066118375 -0.022003027
     2.124328272  6.908902916  0.023077571     0.000081395  0.144922149 -0.061790117
     1.612056462  2.947463147  6.915084948    -0.000252786 -0.000406090  0.144843403

 POSITION                                       TOTAL-FORCE (eV/Angst)
 -----------------------------------------------------------------------------------
      6.30693      6.71007      4.31328         0.000238     -0.000121      0.000157
      4.91097      2.72318      4.04728        -0.000025     -0.000113     -0.000297
      5.87724      9.70340      6.68270        -0.001137     -0.000362     -0.000077
      1.55613      2.92247      5.10903         0.000265      0.001759     -0.000636
      4.18418      4.18201      4.40716        -0.000239     -0.000383      0.000613
      5.55952      6.03788      3.03011         0.001868     -0.001495     -0.000162
      5.94745      8.39739      4.45030         0.000437      0.000693      0.000193
      4.47916      1.05802      0.79935         0.000250      0.001428      0.001097
      5.33256      2.81093      2.52666         0.001877     -0.002960     -0.002837
      5.83793      5.95227      5.63604         0.000348      0.001354      0.000681
      3.25452      6.63857      4.03748         0.000566     -0.000361     -0.000113
      2.07350      2.48809      0.33997        -0.000513     -0.000036      0.001158
      5.05971      4.55168      6.22537        -0.001250     -0.000709     -0.001162
      4.01368      5.41221      3.13248        -0.000550     -0.000503     -0.000940
      1.29024      1.55815      1.55758        -0.002113      0.002213      0.001747
      4.84702      8.72070      5.81561        -0.000022     -0.000404      0.000577
 -----------------------------------------------------------------------------------
    total drift:                               -0.002859     -0.001748     -0.000855
```

The levels, in eV, are:

```
on the mesh  k = 0.0000 0.3333 0.0000  highest filled 0.8802  lowest empty 4.8134
on the mesh  k = 0.0000 0.0000 0.3333  highest filled 0.8502  lowest empty 4.8023
at an edge   k = 0.0000 -0.2500 0.2500  highest filled 0.9079  lowest empty 4.7994
at an edge   k = 0.0000 0.0000 0.5000  highest filled 0.8736  lowest empty 4.7895
```

The gap is 4.7895 − 0.9079 = 3.8816 eV.

The stress that the unstrained cell keeps does work on any strain, which would favour one sign. So the strain energy is the energy less V₀ σ₀:ε, where ε is the whole strain of the relaxed cell. Together, the points are:

| misfit (%) | energy (meV/atom) | strain energy (meV/atom) | from the elastic tensor (meV/atom) | mean tension in the plane (GPa) | strain along the normal (%) | space group | gap (eV) |
| --- | --- | --- | --- | --- | --- | --- | --- |
| -3.0 | 8.95 | 8.77 | 8.14 | -3.747 | 1.52 | P1 | 3.773 |
| -1.5 | 2.20 | 2.11 | 2.04 | -1.762 | 0.74 | P1 | 3.809 |
| 0.0 | 0.00 | 0.00 | 0.00 | 0.000 | 0.00 | P1 | 3.836 |
| 1.5 | 1.86 | 1.95 | 2.04 | 1.558 | -0.72 | P1 | 3.863 |
| 3.0 | 7.32 | 7.50 | 8.14 | 2.904 | -1.35 | P1 | 3.882 |

The elastic tensor gives this plane a biaxial modulus M of 109.5 GPa, an energy of M e² per volume, and a strain along the normal of -0.48 e. The strain energies depart from that as the response stops being linear.

A strain can split a band edge or change which band it is, so the gap's slope is given for each side, from the unstrained point and the nearest other. For each 1% by which the misfit rises it is +18 ± 3 meV when squeezed and +18 ± 2 meV when stretched. The error bar is the change when the further point is used instead.

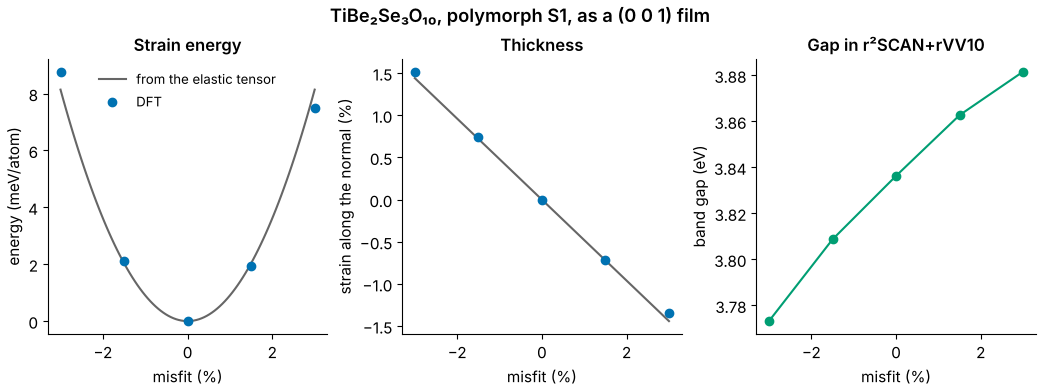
The strain energy of polymorph S1 when its (0 0 1) plane is stretched or squeezed equally in all directions (left), and its strain along the normal (middle) and its gap in DFT (right). The grey lines are what the elastic tensor predicts.

The point at 9.99 GPa doesn't lie on one smooth curve with the others, with its atoms up to 0.36 Å from their places at rest, so it is left out of the fit.

The crystal follows the Birch–Murnaghan form poorly (K′ is 4.9, and the worst point is 0.19 GPa off), so the fitted values only summarise the points.

### How far to trust it

The error bars are those of the fits, and leave out the functional's error and the effect of temperature. These runs follow this polymorph alone, in its own cell and symmetry, so they would miss most transitions. These gaps are those of r²SCAN+rVV10, which are usually too small, so their changes mean more than their sizes.

## Ideal strength of TiBe2Se3O10, polymorph S1

The ideal strength is the highest stress that a perfect crystal bears before it gives way. A real one fails at its flaws far sooner, but the ideal strength sets the limit, and shows which bonds go first and whether shear or tension is the easier way to fail.

The settings and the unstrained structure are those of the elastic constants: VASP with plane waves up to 600 eV and r²SCAN+rVV10, in a cell of 16 atoms with a 4×3×3 k-mesh. There is no spin polarisation or spin–orbit coupling. A load is applied in steps, each to the last one's relaxed cell. One strain is imposed, and the other five and the atoms relax until those stresses match the unstrained cell's, to forces under 10 meV/Å, or 20 after eight points. A relaxation starts from a guess in the open learned potential PET-OMat, where that stays near the start. That guess could break a bond too soon, so where the stress falls by over 3% straight after its highest, the step is done again without it. A load ends once its stress has fallen by about 2% from its highest, or after twelve steps, or at a step that doesn't settle. So only the first peak is found, which may be a slip or a change of structure rather than a fracture. The first pull is across the most widely spaced planes. The shear slides the most widely spaced planes along their shortest repeat, in one sense only. The cell keeps whatever symmetry the load leaves it, so a weaker way of failing that breaks that symmetry, or needs a larger cell, would be missed. The numbers of k-points and of points in the Fourier grids stay as they were, so along a stretch the k-mesh gets finer and the grids coarser.

For each point the listings have VASP's last cycle, its energy in eV and its stress, and then the largest force. The stress is in kbar, in the order xx, yy, zz, xy, yz, zx, and is positive in compression. In the tables it is multiplied by −0.1 and resolved on the load. It is the true stress, and the strain is the engineering one. Normal stresses first have the finite basis's offset taken off, which is 0.304 GPa, with tension positive, times the unstrained volume over the cell's own. The unstrained cell keeps a stress of -0.031 -0.053 -0.030 -0.016 0.009 -0.003 GPa, with tension positive and in the order xx, yy, zz, yz, xz, xy. Indices are the conventional cell's, and Cartesian directions refer to the frame that has x along a and y in the plane of a and b. The unstrained cell's last point was:

```
DAV:  14    -0.152736861339E+03   -0.25011E-09   -0.14554E-09  1214   0.635E-04
   1 F= -.15273686E+03 E0= -.15273686E+03  d E =-.289452E-54
  in kB      -2.72719    -2.51062    -2.73654     0.03035     0.15633    -0.09399
```

Gaps are followed on the k-mesh alone, whose points are in the calculated cell's reciprocal vectors, so the true one may be smaller.

The levels, in eV, are:

```
on the mesh  k = 0.0000 0.3333 0.0000  highest filled 1.2470  lowest empty 5.1380
on the mesh  k = 0.0000 0.0000 0.3333  highest filled 1.2173  lowest empty 5.1272
```

The gap is 5.1272 − 1.2470 = 3.8802 eV.

### The pull across (0 0 1)

In Cartesian axes the pull is along (0.00, 0.00, 1.00). Each step adds a strain of 3% to the last cell.

Step 1:

```
point 1
DAV:  11    -0.152699139100E+03   -0.63145E-06   -0.67131E-07  1574   0.144E-02
   1 F= -.15269914E+03 E0= -.15269914E+03  d E =-.490748E-14
  in kB      -0.91679    -0.61178   -16.17857     0.12601     0.05566    -0.31832
  largest force 95.6 meV/Å
point 2
DAV:  11    -0.152701150918E+03    0.27064E-06   -0.48522E-06  3124   0.305E-02
   1 F= -.15270115E+03 E0= -.15270115E+03  d E =-.189333E-27
  in kB      -4.26515    -3.92149   -22.19765     0.68049    -1.30633    -0.43890
  largest force 243.1 meV/Å
point 3
DAV:  12    -0.152704782384E+03   -0.60750E-06   -0.38705E-06  2294   0.130E-02
   1 F= -.15270478E+03 E0= -.15270478E+03  d E =-.231886E-14
  in kB      -2.23154    -1.58590   -17.18251     0.09348     0.39459    -0.49695
  largest force 53.4 meV/Å
point 4
DAV:  10    -0.152706530581E+03    0.10708E-07   -0.10440E-06  1554   0.218E-02
   1 F= -.15270653E+03 E0= -.15270653E+03  d E =-.120930E-18
  in kB      -2.83923    -2.66753   -18.49066     0.05501     0.05208    -0.14057
  largest force 20.4 meV/Å
point 5
DAV:   7    -0.152706551954E+03    0.12655E-06   -0.15867E-06  1712   0.167E-02
   1 F= -.15270655E+03 E0= -.15270655E+03  d E =-.566186E-18
  in kB      -2.65255    -2.44586   -18.41647     0.03778     0.15826    -0.07262
  largest force 1.8 meV/Å
```

The last point's cell, positions and forces are:

```
  volume of cell :      216.39
      direct lattice vectors                 reciprocal lattice vectors
     4.501356865 -0.020611331  0.065638149     0.222205195 -0.067644936 -0.024667516
     2.026169152  6.663015421 -0.020024046     0.001525732  0.149444819 -0.057704395
     1.642379745  2.766478429  7.208145875    -0.002019186  0.001031136  0.138796255

 POSITION                                       TOTAL-FORCE (eV/Angst)
 -----------------------------------------------------------------------------------
      6.20401      6.40658      4.53038         0.000081      0.000176     -0.000128
      4.79488      2.55607      4.25757         0.000089      0.000081      0.000314
      5.69224      9.25190      6.89623         0.000314     -0.000133      0.000121
      1.53237      2.77897      5.31596        -0.000240      0.000231      0.000113
      4.06070      3.98856      4.63269        -0.000324      0.000653     -0.000677
      5.55497      5.69524      3.22468         0.000285     -0.000904      0.000195
      5.75356      8.01819      4.62863        -0.000535     -0.000348      0.000853
      4.25028      1.01948      0.84713        -0.000833      0.000109      0.001202
      5.17632      2.63665      2.71412         0.001453      0.001112      0.000139
      5.75005      5.68953      5.88196         0.000291     -0.000847     -0.000157
      3.28504      6.44606      4.19692         0.000339     -0.000308     -0.001031
      1.96130      2.44367      0.37615        -0.000711      0.000283      0.000141
      4.93754      4.31768      6.49765        -0.000471      0.000953     -0.000724
      3.97263      5.16078      3.31321        -0.000227     -0.000601      0.000537
      1.21219      1.46094      1.57769         0.000451     -0.000154     -0.000677
      4.66648      8.29067      5.99851         0.000038     -0.000303     -0.000219
 -----------------------------------------------------------------------------------
    total drift:                               -0.000892      0.000510      0.002508
```

The levels, in eV, are:

```
on the mesh  k = 0.0000 0.3333 0.0000  highest filled 1.0673  lowest empty 4.8798
on the mesh  k = 0.0000 0.0000 0.3333  highest filled 1.0575  lowest empty 4.8755
```

The gap is 4.8755 − 1.0673 = 3.8082 eV.

Step 2:

```
point 1
DAV:  10    -0.152600437493E+03   -0.72223E-08   -0.46759E-06  2984   0.239E-02
   1 F= -.15260044E+03 E0= -.15260044E+03  d E =-.333566E-23
  in kB      -0.41547    -0.12538   -31.93961     0.60002     0.72898    -0.44481
  largest force 84.8 meV/Å
point 2
DAV:  12    -0.152603394319E+03   -0.86856E-07   -0.40050E-06  2608   0.128E-02
   1 F= -.15260339E+03 E0= -.15260339E+03  d E =-.111108E-28
  in kB      -3.59827    -2.85003   -39.29196     0.27924    -0.35748    -0.23464
  largest force 123.9 meV/Å
point 3
DAV:  10    -0.152605824757E+03   -0.17570E-06   -0.22639E-06  1998   0.180E-02
   1 F= -.15260582E+03 E0= -.15260582E+03  d E =-.684551E-23
  in kB      -2.41202    -2.18905   -37.06301    -0.01192     0.25662     0.02695
  largest force 38.2 meV/Å
point 4
DAV:   9    -0.152605932484E+03   -0.93860E-07   -0.17507E-06  1872   0.121E-02
   1 F= -.15260593E+03 E0= -.15260593E+03  d E =-.371249E-23
  in kB      -2.56037    -2.34718   -36.79945     0.06853     0.08582    -0.02783
  largest force 5.8 meV/Å
```

The last point's cell, positions and forces are:

```
  volume of cell :      221.15
      direct lattice vectors                 reciprocal lattice vectors
     4.490027628 -0.040302810  0.118482647     0.222825024 -0.067234893 -0.027010461
     1.991976668  6.622596182 -0.052101896     0.002791054  0.149727243 -0.054839083
     1.709747375  2.685627739  7.419592184    -0.003538669  0.002125082  0.134824533

 POSITION                                       TOTAL-FORCE (eV/Angst)
 -----------------------------------------------------------------------------------
      6.23856      6.30237      4.70856        -0.000092      0.000612     -0.000242
      4.83892      2.47911      4.41452         0.000840     -0.000996     -0.000216
      3.68621      2.53311      7.07970        -0.000097     -0.000075      0.002147
      1.58077      2.72359      5.44468        -0.000450     -0.000593      0.000736
      4.11145      3.91134      4.80048         0.000154     -0.001735     -0.001120
      5.61093      5.59601      3.39070        -0.000804      0.000813      0.000356
      5.77165      7.90632      4.77461         0.000615      0.000107     -0.000606
      4.19156      1.03171      0.87399        -0.001490     -0.002731     -0.001916
      5.17496      2.53668      2.84492        -0.002650      0.003418      0.000873
      5.77317      5.60265      6.07275         0.000657      0.002523      0.001936
      3.33310      6.36628      4.33900        -0.001129      0.001309      0.003616
      1.92850      2.42823      0.40745         0.001688     -0.001508     -0.004199
      4.96220      4.23624      6.70851         0.000391     -0.003964     -0.001622
      4.02302      5.07046      3.47344         0.000332      0.001316     -0.002990
      1.16673      1.41816      1.58472         0.001118      0.000560      0.005629
      4.66209      8.19178      6.11788         0.000917      0.000943     -0.002383
 -----------------------------------------------------------------------------------
    total drift:                               -0.000776      0.000976     -0.002530
```

The levels, in eV, are:

```
on the mesh  k = 0.0000 0.0000 0.0000  highest filled 0.9482  lowest empty 4.6218
on the mesh  k = 0.0000 0.0000 0.3333  highest filled 0.9092  lowest empty 4.6101
```

The gap is 4.6101 − 0.9482 = 3.6619 eV.

Step 3:

```
point 1
DAV:   9    -0.152418549051E+03    0.46193E-06   -0.46275E-06  3096   0.322E-02
   1 F= -.15241855E+03 E0= -.15241855E+03  d E =-.275266E-43
  in kB      -0.78442    -0.83080   -52.90185     0.42524     0.47882    -0.67852
  largest force 90.3 meV/Å
point 2
DAV:  13    -0.152423353389E+03   -0.24795E-06   -0.46150E-07  1478   0.138E-02
   1 F= -.15242335E+03 E0= -.15242335E+03  d E =-.247102E-36
  in kB      -2.93556    -2.77880   -57.53642     0.28616    -0.22391    -0.29477
  largest force 96.6 meV/Å
point 3
DAV:  10    -0.152424766369E+03   -0.67317E-06   -0.85407E-07  1550   0.146E-02
   1 F= -.15242477E+03 E0= -.15242477E+03  d E =-.823435E-31
  in kB      -2.38988    -2.12939   -55.98664     0.00369     0.20014     0.12425
  largest force 23.6 meV/Å
point 4
DAV:   7    -0.152424847594E+03   -0.38301E-06   -0.57715E-07  1600   0.125E-02
   1 F= -.15242485E+03 E0= -.15242485E+03  d E =-.439208E-31
  in kB      -2.50611    -2.31086   -55.93404     0.05671     0.04904     0.02477
  largest force 3.6 meV/Å
```

The last point's cell, positions and forces are:

```
  volume of cell :      226.30
      direct lattice vectors                 reciprocal lattice vectors
     4.479114890 -0.058458712  0.160183969     0.223412866 -0.066891750 -0.028731346
     1.961045627  6.592105331 -0.098660001     0.003810241  0.149786680 -0.051878904
     1.759226476  2.598145403  7.630667239    -0.004640648  0.003340853  0.130982507

 POSITION                                       TOTAL-FORCE (eV/Angst)
 -----------------------------------------------------------------------------------
      6.25569      6.19747      4.86945        -0.000041      0.000208     -0.000458
      4.86975      2.39874      4.55656         0.000320     -0.000571     -0.000669
      3.69891      2.48008      7.23371         0.000444      0.001263      0.000301
      1.61840      2.66372      5.56890        -0.001359      0.000184     -0.000186
      4.14777      3.82704      4.95440        -0.000386     -0.001689      0.001157
      5.64512      5.49415      3.54304        -0.001181     -0.000394      0.000373
      5.78214      7.79863      4.89781         0.000247      0.000159     -0.000917
      4.14850      1.04694      0.88741         0.000986     -0.002397     -0.002524
      5.16593      2.44166      2.95733        -0.002476      0.000216      0.000428
      5.77951      5.51689      6.24943        -0.000020      0.001542      0.001317
      3.36250      6.27868      4.47659        -0.001975      0.001614      0.001955
      1.90567      2.42431      0.43244         0.002253      0.000278      0.000079
      4.97648      4.15534      6.91167        -0.000126     -0.002335     -0.000457
      4.05320      4.97507      3.62323         0.001414      0.000708     -0.002525
      1.13237      1.38959      1.58788         0.000683      0.001224      0.002517
      4.65280      8.10254      6.21640         0.001218     -0.000010     -0.000390
 -----------------------------------------------------------------------------------
    total drift:                                0.001220     -0.003401     -0.004443
```

The levels, in eV, are:

```
on the mesh  k = 0.0000 0.0000 0.0000  highest filled 0.8279  lowest empty 4.3367
on the mesh  k = 0.0000 0.3333 0.0000  highest filled 0.7476  lowest empty 4.3288
```

The gap is 4.3288 − 0.8279 = 3.5009 eV.

Step 4:

```
point 1
DAV:  13    -0.152157346691E+03    0.55903E-06   -0.33378E-07  1520   0.107E-02
   1 F= -.15215735E+03 E0= -.15215735E+03  d E =-.527080E-60
  in kB      -0.70463    -0.49242   -71.79465     0.38021     0.43492    -0.44369
  largest force 82.2 meV/Å
point 2
DAV:  11    -0.152160298823E+03    0.44874E-06   -0.54960E-07  1518   0.138E-02
   1 F= -.15216030E+03 E0= -.15216030E+03  d E =-.420518E-42
  in kB      -2.67693    -2.40788   -74.74506     0.22437    -0.02519    -0.16074
  largest force 52.7 meV/Å
point 3
DAV:  12    -0.152161037614E+03   -0.50455E-06   -0.12903E-07  1442   0.618E-03
   1 F= -.15216104E+03 E0= -.15216104E+03  d E =-.296362E-41
  in kB      -2.46596    -2.22784   -73.74035     0.02319     0.03991     0.03323
  largest force 9.4 meV/Å
```

The last point's cell, positions and forces are:

```
  volume of cell :      231.93
      direct lattice vectors                 reciprocal lattice vectors
     4.469866624 -0.074907596  0.195169494     0.223917081 -0.066629670 -0.030079259
     1.933958831  6.570760858 -0.158288936     0.004639402  0.149647855 -0.048817803
     1.798371445  2.502870854  7.843298999    -0.005478233  0.004678093  0.127260638

 POSITION                                       TOTAL-FORCE (eV/Angst)
 -----------------------------------------------------------------------------------
      6.26555      6.09066      5.02074        -0.000235     -0.001219     -0.000484
      4.89322      2.31308      4.69013         0.001415     -0.000291      0.000525
      3.70780      2.43087      7.37995        -0.001851     -0.001481      0.001132
      1.64915      2.59659      5.69052         0.002429      0.001723     -0.000683
      4.17668      3.73479      5.09630         0.000827      0.001584      0.001882
      5.66945      5.38873      3.68862         0.000138     -0.003204      0.000393
      5.79114      7.69299      5.00360         0.002594     -0.000543      0.003155
      4.11518      1.06925      0.89180        -0.003903      0.002720     -0.005925
      5.15746      2.34714      3.05706        -0.004539      0.002867      0.004189
      5.77690      5.43150      6.41808        -0.001996     -0.001146     -0.003088
      3.38290      6.18218      4.61617         0.001218      0.001585     -0.001031
      1.88836      2.43244      0.45105         0.002162      0.003193      0.000829
      4.98559      4.07604      7.11214         0.000166      0.000056      0.001216
      4.07424      4.87555      3.76621        -0.001366     -0.000732     -0.000674
      1.10587      1.37192      1.58439         0.005181     -0.007853      0.000709
      4.64388      8.02051      6.29831        -0.002238      0.002741     -0.002145
 -----------------------------------------------------------------------------------
    total drift:                               -0.003495      0.004697     -0.006323
```

The levels, in eV, are:

```
on the mesh  k = 0.0000 0.0000 0.0000  highest filled 0.6982  lowest empty 4.0462
on the mesh  k = 0.0000 0.3333 0.0000  highest filled 0.5929  lowest empty 4.0414
```

The gap is 4.0414 − 0.6982 = 3.3432 eV.

Step 5:

```
point 1
DAV:  13    -0.151815698695E+03    0.29554E-06   -0.39909E-07  1808   0.108E-02
   1 F= -.15181570E+03 E0= -.15181570E+03  d E =-.450980E-12
  in kB      -0.90504    -0.29457   -86.83378     0.40922     0.84076    -0.57315
  largest force 73.8 meV/Å
point 2
DAV:   9    -0.151818823741E+03   -0.28866E-06   -0.61599E-06  3426   0.468E-02
   1 F= -.15181882E+03 E0= -.15181882E+03  d E =-.982503E-50
  in kB      -2.26824    -2.50566   -89.54595     0.09768     0.24897    -0.20335
  largest force 36.1 meV/Å
point 3
DAV:  10    -0.151819308380E+03   -0.13338E-06   -0.44882E-07  1448   0.114E-02
   1 F= -.15181931E+03 E0= -.15181931E+03  d E =-.230966E-11
  in kB      -2.47693    -2.41716   -89.29255     0.08146     0.07984    -0.01506
  largest force 15.6 meV/Å
point 4
DAV:  10    -0.151819384701E+03   -0.31537E-06   -0.25057E-07  1448   0.660E-03
   1 F= -.15181938E+03 E0= -.15181938E+03  d E =-.963510E-12
  in kB      -2.51383    -2.27855   -89.26576    -0.01722    -0.03102     0.01133
  largest force 12.6 meV/Å
point 5
DAV:   8    -0.151819416866E+03    0.28474E-06   -0.13521E-06  1692   0.177E-02
   1 F= -.15181942E+03 E0= -.15181942E+03  d E =-.128383E-12
  in kB      -2.25337    -2.10653   -89.60487     0.05903    -0.11282     0.01322
  largest force 8.4 meV/Å
```

The last point's cell, positions and forces are:

```
  volume of cell :      237.72
      direct lattice vectors                 reciprocal lattice vectors
     4.460675949 -0.091944152  0.225465905     0.224384051 -0.066329474 -0.031060778
     1.906240220  6.550799154 -0.218319050     0.005404347  0.149549614 -0.045935222
     1.828560696  2.410335349  8.062373134    -0.006128603  0.005904535  0.123657712

 POSITION                                       TOTAL-FORCE (eV/Angst)
 -----------------------------------------------------------------------------------
      6.26658      5.98282      5.17463        -0.000872      0.001074     -0.000665
      4.90853      2.22900      4.82330         0.000128     -0.000584     -0.000579
      3.70999      2.38958      7.52802         0.000606      0.002762     -0.000065
      1.67582      2.53172      5.81197        -0.000231      0.000588     -0.000627
      4.19610      3.64065      5.22853        -0.001392     -0.002277      0.000514
      5.68441      5.28558      3.83540         0.000056     -0.000882     -0.000178
      5.79638      7.58910      5.11457        -0.000538     -0.001186     -0.002430
      4.08882      1.08833      0.89156         0.000272     -0.000866      0.002486
      5.14115      2.25091      3.14742        -0.006085     -0.001016     -0.002709
      5.76457      5.34571      6.58987         0.003256      0.001207      0.001776
      3.39430      6.08408      4.76286        -0.001336     -0.001182      0.001412
      1.87573      2.44541      0.47434         0.000986     -0.002446     -0.000344
      4.98832      4.00122      7.32516        -0.003105      0.001017     -0.002823
      4.08526      4.77897      3.90686         0.007694      0.000102      0.003486
      1.08353      1.35848      1.58339        -0.001597      0.006132      0.001560
      4.62860      7.94482      6.38090         0.002157     -0.002445     -0.000815
 -----------------------------------------------------------------------------------
    total drift:                               -0.004409      0.004666     -0.002691
```

The levels, in eV, are:

```
on the mesh  k = 0.0000 0.0000 0.0000  highest filled 0.5653  lowest empty 3.7682
on the mesh  k = 0.0000 0.0000 0.3333  highest filled 0.4795  lowest empty 3.7649
```

The gap is 3.7649 − 0.5653 = 3.1996 eV.

Step 6:

```
point 1
DAV:  12    -0.151403685529E+03   -0.74812E-06   -0.30382E-06  2522   0.164E-02
   1 F= -.15140369E+03 E0= -.15140369E+03  d E =-.100909E-14
  in kB      -0.51153    -0.55235   -98.63834     0.31031     0.22845     0.13821
  largest force 87.4 meV/Å
point 2
DAV:  13    -0.151406288390E+03    0.45599E-06   -0.28950E-07  1484   0.909E-03
   1 F= -.15140629E+03 E0= -.15140629E+03  d E =-.783618E-12
  in kB      -2.35663    -2.22842  -101.77623     0.00264    -0.27306    -0.05080
  largest force 47.6 meV/Å
point 3
DAV:  11    -0.151407238430E+03   -0.61642E-06   -0.29681E-07  1520   0.779E-03
   1 F= -.15140724E+03 E0= -.15140724E+03  d E =-.227656E-11
  in kB      -2.41718    -1.96418  -100.30895    -0.02502    -0.05489    -0.14144
  largest force 8.7 meV/Å
```

The last point's cell, positions and forces are:

```
  volume of cell :      243.45
      direct lattice vectors                 reciprocal lattice vectors
     4.454782895 -0.108519417  0.248195238     0.224613627 -0.065967379 -0.031280547
     1.879267682  6.518267730 -0.252038634     0.006095876  0.149962191 -0.043844489
     1.846128902  2.351087820  8.298147932    -0.006532980  0.006527849  0.120112727

 POSITION                                       TOTAL-FORCE (eV/Angst)
 -----------------------------------------------------------------------------------
      6.26058      5.88472      5.35356        -0.000003     -0.001046      0.000064
      4.91391      2.16698      4.96207        -0.000074     -0.001049     -0.000405
      3.70108      2.38849      7.67769        -0.001175      0.001067     -0.000724
      1.68685      2.48460      5.94695         0.000425      0.002131     -0.001369
      4.19645      3.56005      5.33361         0.000363     -0.001162      0.002043
      5.69339      5.21154      3.99800         0.001794     -0.001110      0.002407
      5.79237      7.49689      5.25893         0.000512      0.001305     -0.000546
      4.07460      1.09123      0.90814         0.002027      0.001261     -0.003286
      5.12863      2.16387      3.23236        -0.004053      0.002934      0.005890
      5.74582      5.26706      6.78927        -0.000710     -0.002108     -0.001875
      3.39475      6.00040      4.93736         0.000584      0.000856      0.002769
      1.87138      2.45105      0.51948         0.000696      0.001652     -0.002440
      4.98789      3.94707      7.58775         0.002628      0.000104      0.002974
      4.08797      4.71495      4.04621        -0.000063     -0.005866      0.003805
      1.06978      1.34403      1.60744        -0.002582      0.001227     -0.008265
      4.60765      7.88259      6.49587        -0.000370     -0.000198     -0.001042
 -----------------------------------------------------------------------------------
    total drift:                               -0.009921      0.002456     -0.012072
```

The levels, in eV, are:

```
on the mesh  k = 0.0000 0.0000 0.0000  highest filled 0.4401  lowest empty 3.5103
on the mesh  k = 0.0000 0.0000 0.3333  highest filled 0.3659  lowest empty 3.5044
```

The gap is 3.5044 − 0.4401 = 3.0643 eV.

Step 7:

```
point 1
DAV:  17    -0.150848336747E+03   -0.29641E-06   -0.87102E-08  1502   0.479E-03
   1 F= -.15084834E+03 E0= -.15084834E+03  d E =-.393501E-33
  in kB     -23.18888   -23.86211  -149.39212    -0.21314    -0.83535     4.16133
  largest force 913.9 meV/Å
point 2
DAV:  16    -0.150963340687E+03   -0.50400E-06   -0.85882E-08  1478   0.461E-03
   1 F= -.15096334E+03 E0= -.15096334E+03  d E =-.507573E-39
  in kB      -1.48618    -2.80891   -88.57433    -2.21950     0.46405     0.08327
  largest force 420.2 meV/Å
point 3
DAV:  14    -0.150975464800E+03   -0.54743E-06   -0.21483E-07  1478   0.842E-03
   1 F= -.15097546E+03 E0= -.15097546E+03  d E =-.651277E-11
  in kB      -0.58230    -1.38524   -92.19326     0.03342     1.49048    -1.22953
  largest force 187.8 meV/Å
point 4
DAV:  12    -0.150986769496E+03   -0.26508E-06   -0.63638E-07  1800   0.123E-02
   1 F= -.15098677E+03 E0= -.15098677E+03  d E =-.122535E-51
  in kB      -1.88338    -3.10382   -89.23339     0.18061     0.66687    -0.35210
  largest force 124.4 meV/Å
point 5
DAV:  16    -0.151007749942E+03    0.29124E-06   -0.88259E-08  1508   0.462E-03
   1 F= -.15100775E+03 E0= -.15100775E+03  d E =-.104505E-12
  in kB      -2.87564    -5.24207   -80.07005    -1.19586     0.33289     0.56327
  largest force 241.0 meV/Å
point 6
DAV:  15    -0.151026368017E+03    0.32943E-06   -0.14158E-07  1630   0.635E-03
   1 F= -.15102637E+03 E0= -.15102637E+03  d E =-.106099E-11
  in kB      -3.63296    -7.29170   -70.52835    -2.89917    -0.16015     1.04079
  largest force 628.3 meV/Å
point 7
DAV:  15    -0.151042672528E+03   -0.71428E-06   -0.19567E-07  1496   0.766E-03
   1 F= -.15104267E+03 E0= -.15104267E+03  d E =-.924293E-12
  in kB      -4.26164    -3.46518   -63.26636     0.54663    -1.53388     0.92323
  largest force 391.2 meV/Å
point 8
DAV:  14    -0.151065679939E+03    0.64191E-06   -0.28194E-07  1606   0.886E-03
   1 F= -.15106568E+03 E0= -.15106568E+03  d E =-.231896E-11
  in kB      -2.59998    -0.86602   -62.59492     0.23065    -1.38407     1.04299
  largest force 159.4 meV/Å
point 9
DAV:  11    -0.151064825273E+03    0.78949E-06   -0.42577E-06  2916   0.268E-02
   1 F= -.15106483E+03 E0= -.15106483E+03  d E =-.801657E-42
  in kB      -2.72100    -8.71435   -58.70480    -1.90667    -0.35695     1.93352
  largest force 538.8 meV/Å
point 10
DAV:  14    -0.151070448079E+03   -0.27121E-06   -0.53608E-07  1728   0.117E-02
   1 F= -.15107045E+03 E0= -.15107045E+03  d E =-.746616E-50
  in kB      -3.32639    -0.56184   -59.87665     0.07717    -0.82105     0.40986
  largest force 156.7 meV/Å
point 11
DAV:  13    -0.151077570049E+03    0.21317E-07   -0.39148E-07  1508   0.101E-02
   1 F= -.15107757E+03 E0= -.15107757E+03  d E =-.239124E-47
  in kB      -1.74427    -2.60290   -58.29499     0.44422    -1.24257     0.98408
  largest force 95.2 meV/Å
point 12
DAV:  14    -0.151081120226E+03    0.27364E-06   -0.20526E-07  1460   0.677E-03
   1 F= -.15108112E+03 E0= -.15108112E+03  d E =-.695109E-46
  in kB      -1.73701    -3.90398   -56.78185    -0.44520    -2.19621     0.62048
  largest force 282.4 meV/Å
point 13
DAV:  19    -0.151085424801E+03    0.45686E-06   -0.32923E-08  1370   0.289E-03
   1 F= -.15108542E+03 E0= -.15108542E+03  d E =-.140453E-43
  in kB      -2.77628    -2.44740   -56.46734    -0.87542    -2.00976     1.19686
  largest force 138.1 meV/Å
point 14
DAV:  17    -0.151087928039E+03   -0.36276E-06   -0.74828E-08  1418   0.498E-03
   1 F= -.15108793E+03 E0= -.15108793E+03  d E =-.128069E-39
  in kB      -3.48835    -3.29470   -57.86116     1.30684    -1.57515     1.31191
  largest force 255.1 meV/Å
point 15
DAV:  15    -0.151093106485E+03    0.25897E-06   -0.78426E-08  1508   0.523E-03
   1 F= -.15109311E+03 E0= -.15109311E+03  d E =-.161515E-32
  in kB      -3.86913    -3.59119   -57.02177     0.42461    -2.88284     0.62788
  largest force 132.8 meV/Å
point 16
DAV:  16    -0.151103878836E+03    0.35908E-06   -0.11404E-07  1484   0.562E-03
   1 F= -.15110388E+03 E0= -.15110388E+03  d E =-.530686E-17
  in kB      -6.28260    -5.74782   -57.93917    -0.40292    -3.30330     0.39119
  largest force 210.5 meV/Å
point 17
DAV:  14    -0.151116013510E+03    0.49763E-06   -0.29508E-07  1496   0.835E-03
   1 F= -.15111601E+03 E0= -.15111601E+03  d E =-.714855E-58
  in kB      -9.35885    -8.15791   -60.27316    -0.80169    -3.63898    -0.21142
  largest force 392.7 meV/Å
point 18
DAV:  16    -0.151120759489E+03   -0.78424E-06   -0.96925E-08  1460   0.502E-03
   1 F= -.15112076E+03 E0= -.15112076E+03  d E =-.255765E-13
  in kB      -4.05435    -2.98481   -58.16709    -1.75737    -2.98309     0.19432
  largest force 518.4 meV/Å
```

The last point's cell, positions and forces are:

```
  volume of cell :      252.92
      direct lattice vectors                 reciprocal lattice vectors
     4.506959514 -0.262776931  0.109221853     0.219112606 -0.055181366 -0.018604636
     1.651842377  6.464768661  0.279753851     0.010373354  0.154474591 -0.056398307
     1.513998624  3.076666398  8.705439087    -0.003082426 -0.004271795  0.116916524

 POSITION                                       TOTAL-FORCE (eV/Angst)
 -----------------------------------------------------------------------------------
      5.94117      6.15310      5.98018        -0.051208     -0.044080      0.101534
      4.93004      2.47544      4.97160         0.165760     -0.062594      0.114629
      3.35072      3.10617      7.79339        -0.110143     -0.114922     -0.142559
      1.96517      2.71707      5.45636        -0.087074     -0.047324     -0.055619
      4.33723      3.86404      5.33972        -0.203659      0.302549     -0.177985
      5.26031      6.03036      4.49010        -0.164951      0.034116     -0.097751
      5.78288      7.83588      6.24945         0.208866     -0.037332     -0.100815
      3.80661      0.89520      1.21847         0.169909     -0.127856      0.199117
      4.82308      2.27156      3.31230         0.035215     -0.013303     -0.294567
      5.25387      5.52659      7.38291         0.115383      0.125310     -0.037988
      2.98198      6.07103      5.72353         0.073934     -0.152653     -0.034414
      1.55745      2.39837      0.83104        -0.242695      0.085796      0.279555
      4.33184      4.56649      8.44468        -0.060443     -0.107964     -0.397691
      3.78135      5.19899      4.46712         0.197522     -0.139261      0.458634
      0.74018      1.41431      2.03947         0.019087      0.098980     -0.025688
      4.30992      8.34447      6.99729        -0.065501      0.200538      0.211608
 -----------------------------------------------------------------------------------
    total drift:                                0.029387      0.009143      0.009485
```

The levels, in eV, are:

```
on the mesh  k = 0.0000 0.0000 0.0000  highest filled 0.3628  lowest empty 3.5814
```

The gap is 3.5814 − 0.3628 = 3.2186 eV.

The table follows the longest of each kind of bond that the unstrained crystal has, which are the contacts within 1.2 times an atom's nearest distance and under 1 Å longer than the sum of the covalent radii, or else under 1.1 times that sum, counting only a cation's distances to anions. Together, the steps are:

| strain (%) | stress (GPa) | energy (meV/atom) | volume (Å³/atom) | space group | gap on the mesh (eV) | longest Be–O (Å) | longest Se–O (Å) | longest Ti–O (Å) |
| --- | --- | --- | --- | --- | --- | --- | --- | --- |
| 0.00 | -0.030 | 0.00 | 13.234 | P1 | 3.880 | 1.683 | 1.775 | 2.205 |
| 2.99 | 1.545 | 1.89 | 13.524 | P1 | 3.808 | 1.685 | 1.770 | 2.209 |
| 6.09 | 3.389 | 8.18 | 13.822 | P1 | 3.662 | 1.697 | 1.766 | 2.225 |
| 9.30 | 5.309 | 19.50 | 14.144 | P1 | 3.501 | 1.710 | 1.763 | 2.249 |
| 12.62 | 7.097 | 35.99 | 14.495 | P1 | 3.343 | 1.725 | 1.761 | 2.281 |
| 16.05 | 8.690 | 57.34 | 14.858 | P1 | 3.200 | 1.740 | 1.759 | 2.327 |
| 19.58 | 9.767 | 83.10 | 15.216 | P1 | 3.064 | 1.753 | 1.756 | 2.420 |
| 22.48 | 5.563 | 101.01 | 15.807 | P1 | 3.219 | 1.712 | 1.772 | 4.163 |

At step 7 the atoms were still moving when the relaxation stopped, with a force of 518 meV/Å, so that row is no relaxed state. In the relaxed steps the other five stresses stay within 0.024 GPa of the unstrained cell's. The first step's rise in stress over its strain is 52.7 GPa, where the elastic tensor, calculated separately, gives 48.6 for a very small one. The work of a step is the mean of stress times volume at its two ends, times its logarithmic strain, summed over the components. Up to step 6 that comes to 82.7 meV per atom, against a rise in energy of 83.1.

The stress was at its highest in the last relaxed step, and the next step did not settle, so that stress, 9.77 GPa at a strain of 19.6%, is only a lower bound on this path's strength.

### The pull along [0 1 0]

In Cartesian axes the pull is along (0.29, 0.96, 0.00). Each step adds a strain of 3% to the last cell. Step 5, where the stress falls, started without a guess.

Step 1:

```
point 1
DAV:  11    -0.152687612423E+03   -0.26402E-06   -0.69454E-07  1554   0.147E-02
   1 F= -.15268761E+03 E0= -.15268761E+03  d E =-.138880E-13
  in kB      -4.25863   -18.76171    -2.88484    -5.61514    -0.35681     0.34461
  largest force 81.2 meV/Å
point 2
DAV:  11    -0.152691791968E+03   -0.35824E-06   -0.35498E-06  2762   0.258E-02
   1 F= -.15269179E+03 E0= -.15269179E+03  d E =-.147416E-27
  in kB      -5.26991   -24.20536    -3.16386    -5.50383    -2.00955     0.92423
  largest force 351.8 meV/Å
point 3
DAV:  10    -0.152697260359E+03    0.36018E-06   -0.13814E-06  1768   0.192E-02
   1 F= -.15269726E+03 E0= -.15269726E+03  d E =-.653121E-34
  in kB      -4.11520   -21.03963    -2.00906    -5.74255     0.35270     0.12527
  largest force 64.8 meV/Å
point 4
DAV:   8    -0.152697461093E+03    0.58045E-06   -0.87657E-07  1626   0.149E-02
   1 F= -.15269746E+03 E0= -.15269746E+03  d E =-.129444E-32
  in kB      -4.42873   -21.37282    -2.58644    -5.82548     0.19336    -0.05220
  largest force 8.4 meV/Å
```

The last point's cell, positions and forces are:

```
  volume of cell :      214.26
      direct lattice vectors                 reciprocal lattice vectors
     4.507202469  0.060273783 -0.027479636     0.222671422 -0.069311140 -0.020104346
     2.149767442  6.901111880  0.018296537    -0.002327228  0.145793329 -0.061928558
     1.547712181  2.964653244  6.921278365     0.000890227 -0.000660594  0.144565869

 POSITION                                       TOTAL-FORCE (eV/Angst)
 -----------------------------------------------------------------------------------
      6.17102      6.76585      4.27340        -0.000062      0.000288     -0.000372
      4.73070      2.77799      4.02432        -0.000748      0.000000      0.000466
      5.82378      9.71847      6.68709         0.001001      0.002289      0.005067
      1.48611      2.94508      5.13460        -0.000559      0.002849     -0.000044
      4.01250      4.23348      4.37942        -0.000005     -0.000169      0.001249
      5.48928      6.02519      2.98965        -0.000605     -0.000941     -0.000576
      5.81737      8.43191      4.43287         0.004326     -0.001359     -0.000432
      4.37040      1.08761      0.78652        -0.004496      0.001235     -0.001116
      5.15329      2.87813      2.50367        -0.000290      0.004732      0.001827
      5.71462      5.99441      5.59480         0.000662     -0.000082      0.000066
      3.23800      6.70609      3.99784        -0.001848      0.000873     -0.002361
      2.02599      2.53305      0.32986        -0.000201      0.001429     -0.001076
      4.92172      4.60469      6.19067        -0.001898     -0.002827     -0.000535
      3.92488      5.44503      3.08353         0.001067     -0.000415      0.001082
      1.30242      1.58997      1.57146         0.006488     -0.005283      0.000341
      4.78243      8.73080      5.84530        -0.002833     -0.002619     -0.003585
 -----------------------------------------------------------------------------------
    total drift:                                0.000883     -0.002059     -0.001349
```

The levels, in eV, are:

```
on the mesh  k = 0.0000 0.3333 0.0000  highest filled 1.1659  lowest empty 5.0742
on the mesh  k = 0.0000 0.0000 0.3333  highest filled 1.1220  lowest empty 5.0661
```

The gap is 5.0661 − 1.1659 = 3.9002 eV.

Step 2:

```
point 1
DAV:  11    -0.152564861198E+03   -0.40209E-06   -0.94266E-07  1620   0.177E-02
   1 F= -.15256486E+03 E0= -.15256486E+03  d E =-.622859E-31
  in kB      -6.38557   -37.20431    -1.47765   -10.92469     0.02221     0.48170
  largest force 83.4 meV/Å
point 2
DAV:  12    -0.152565938274E+03   -0.21924E-06   -0.11418E-06  1610   0.140E-02
   1 F= -.15256594E+03 E0= -.15256594E+03  d E =-.302958E-12
  in kB      -8.32631   -42.65452    -2.90932   -10.67401    -1.97724     0.95001
  largest force 384.5 meV/Å
point 3
DAV:  11    -0.152571978944E+03    0.70156E-06   -0.41571E-06  2920   0.299E-02
   1 F= -.15257198E+03 E0= -.15257198E+03  d E =-.809311E-18
  in kB      -5.91096   -38.42965    -1.06372   -11.35466     0.00440     0.83012
  largest force 61.8 meV/Å
point 4
DAV:  10    -0.152575561498E+03   -0.99900E-07   -0.63039E-07  1654   0.171E-02
   1 F= -.15257556E+03 E0= -.15257556E+03  d E =-.518120E-13
  in kB      -6.26992   -39.55440    -1.75321   -11.28893    -0.27169     0.40418
  largest force 40.2 meV/Å
point 5
DAV:   8    -0.152576041850E+03    0.57002E-06   -0.22558E-06  2150   0.236E-02
   1 F= -.15257604E+03 E0= -.15257604E+03  d E =-.824668E-61
  in kB      -6.41859   -39.83379    -2.34194   -11.32269    -0.05055     0.00781
  largest force 24.7 meV/Å
point 6
DAV:   8    -0.152576221668E+03    0.63014E-06   -0.76449E-07  1506   0.133E-02
   1 F= -.15257622E+03 E0= -.15257622E+03  d E =-.389237E-59
  in kB      -6.19195   -39.70454    -2.54279   -11.39377     0.17112    -0.07972
  largest force 4.7 meV/Å
```

The last point's cell, positions and forces are:

```
  volume of cell :      217.29
      direct lattice vectors                 reciprocal lattice vectors
     4.505928365  0.119067154 -0.041807078     0.223610109 -0.070349135 -0.019258386
     2.237508683  7.101097159  0.040165285    -0.004352824  0.142552062 -0.063153074
     1.561904860  3.086722652  6.859839948     0.001388271 -0.001263402  0.146028396

 POSITION                                       TOTAL-FORCE (eV/Angst)
 -----------------------------------------------------------------------------------
      6.21510      7.02393      4.23918        -0.000125      0.000356      0.000084
      4.74906      2.92857      3.98609         0.000097     -0.000189      0.000563
      5.95908     10.08768      6.65162         0.001427     -0.000081      0.001201
      1.51786      3.06363      5.09659        -0.000528     -0.001523     -0.000562
      4.05625      4.41432      4.32309        -0.001286     -0.000106     -0.002533
      5.52859      6.26530      2.95646         0.000209      0.001633      0.000389
      5.93272      8.74006      4.42793        -0.000618     -0.000568     -0.000900
      4.40207      1.17766      0.78048         0.001797     -0.001759      0.002749
      5.15903      3.00991      2.46424        -0.000671      0.002426      0.001105
      5.73958      6.21925      5.53884         0.001154      0.001329     -0.000274
      3.27794      6.89672      3.96307        -0.001255     -0.000032     -0.001293
      2.03784      2.59081      0.31682         0.000010     -0.000169     -0.000889
      4.96387      4.81299      6.12093         0.000628     -0.002740     -0.000369
      3.97538      5.65077      3.04080        -0.001234      0.000487      0.004493
      1.32852      1.65420      1.57081         0.001258     -0.000247      0.000099
      4.91705      9.07422      5.84543        -0.000862      0.001183     -0.003863
 -----------------------------------------------------------------------------------
    total drift:                                0.000403      0.002719      0.000553
```

The levels, in eV, are:

```
on the mesh  k = 0.0000 0.3333 0.0000  highest filled 1.0661  lowest empty 4.9855
on the mesh  k = 0.0000 0.0000 0.3333  highest filled 1.0144  lowest empty 4.9814
```

The gap is 4.9814 − 1.0661 = 3.9153 eV.

Step 3:

```
point 1
DAV:  11    -0.152368182075E+03   -0.76743E-06   -0.72410E-07  1752   0.158E-02
   1 F= -.15236818E+03 E0= -.15236818E+03  d E =-.617391E-14
  in kB      -7.37942   -53.74248    -1.05170   -15.83999     0.24512     0.13948
  largest force 78.8 meV/Å
point 2
DAV:  11    -0.152368018481E+03   -0.54658E-06   -0.47051E-06  3048   0.276E-02
   1 F= -.15236802E+03 E0= -.15236802E+03  d E =-.801387E-50
  in kB      -8.20830   -58.65463    -3.73146   -16.10138    -1.12614     0.74293
  largest force 324.9 meV/Å
point 3
DAV:  11    -0.152373604246E+03   -0.54551E-06   -0.12217E-06  1856   0.201E-02
   1 F= -.15237360E+03 E0= -.15237360E+03  d E =-.143207E-13
  in kB      -7.25310   -55.50850    -1.76200   -16.64282     0.42966     0.46769
  largest force 59.7 meV/Å
point 4
DAV:   9    -0.152375087313E+03   -0.45811E-06   -0.44449E-06  2760   0.173E-02
   1 F= -.15237509E+03 E0= -.15237509E+03  d E =-.491745E-12
  in kB      -7.55922   -56.31549    -2.36613   -16.55971     0.12903     0.06418
  largest force 20.6 meV/Å
point 5
DAV:   7    -0.152375142578E+03    0.79807E-06   -0.77007E-07  1584   0.175E-02
   1 F= -.15237514E+03 E0= -.15237514E+03  d E =-.105760E-11
  in kB      -7.85563   -56.59965    -2.80478   -16.51843     0.14388    -0.07286
  largest force 10.5 meV/Å
point 6
DAV:   5    -0.152375111470E+03   -0.23184E-06   -0.58658E-06  3160   0.198E-02
   1 F= -.15237511E+03 E0= -.15237511E+03  d E =-.105728E-11
  in kB      -7.66627   -56.45765    -2.60173   -16.57198     0.18114    -0.07692
  largest force 2.1 meV/Å
```

The last point's cell, positions and forces are:

```
  volume of cell :      220.73
      direct lattice vectors                 reciprocal lattice vectors
     4.505603888  0.175925213 -0.050865297     0.224514254 -0.071183992 -0.018691757
     2.322258080  7.308959561  0.058802349    -0.006163475  0.139293103 -0.064189282
     1.583244558  3.206407587  6.805998756     0.001731180 -0.001735463  0.147344094

 POSITION                                       TOTAL-FORCE (eV/Angst)
 -----------------------------------------------------------------------------------
      6.26392      7.27556      4.21651         0.000157      0.000170     -0.000142
      4.77536      3.08303      3.95539        -0.000052      0.000336      0.000039
      6.09518     10.46455      6.61419         0.000155     -0.001576      0.000066
      1.55460      3.18649      5.05937         0.000799     -0.000774     -0.000861
      4.10785      4.60104      4.27301        -0.000312      0.000231     -0.000798
      5.57285      6.50822      2.93179         0.000113      0.000660     -0.000611
      6.04839      9.05614      4.42583        -0.000793      0.000085      0.000403
      4.43230      1.26516      0.77770         0.000256     -0.000242     -0.000058
      5.16454      3.13692      2.43062         0.000174     -0.001479     -0.000853
      5.77199      6.44363      5.49612         0.000197      0.000705      0.001077
      3.32038      7.09052      3.93681        -0.000643     -0.000569     -0.000422
      2.04988      2.64363      0.30759         0.000338      0.001803      0.001075
      5.01364      5.01860      6.06153         0.001150      0.000310      0.000076
      4.03047      5.86116      3.00617        -0.000123     -0.000511      0.000327
      1.35053      1.71428      1.57173        -0.001115      0.000688     -0.000194
      5.05235      9.42650      5.84331        -0.000301      0.000162      0.000873
 -----------------------------------------------------------------------------------
    total drift:                               -0.000616     -0.000382     -0.001064
```

The levels, in eV, are:

```
on the mesh  k = 0.0000 0.3333 0.0000  highest filled 0.9471  lowest empty 4.8753
on the mesh  k = 0.0000 0.0000 0.3333  highest filled 0.8946  lowest empty 4.8741
```

The gap is 4.8741 − 0.9471 = 3.9270 eV.

Step 4:

```
point 1
DAV:  12    -0.152098176938E+03   -0.39618E-06   -0.60549E-07  1664   0.103E-02
   1 F= -.15209818E+03 E0= -.15209818E+03  d E =-.292625E-31
  in kB      -9.16111   -70.98152    -2.21251   -21.09606    -1.21940    -0.44696
  largest force 106.4 meV/Å
point 2
DAV:  10    -0.152101319440E+03   -0.65633E-06   -0.14997E-06  2072   0.235E-02
   1 F= -.15210132E+03 E0= -.15210132E+03  d E =-.150050E-15
  in kB      -9.04646   -69.66802    -2.86931   -20.39015    -0.20349     0.23777
  largest force 81.4 meV/Å
point 3
DAV:  10    -0.152102730057E+03   -0.51812E-06   -0.48732E-06  2504   0.156E-02
   1 F= -.15210273E+03 E0= -.15210273E+03  d E =-.317788E-18
  in kB      -8.66419   -68.06085    -2.31038   -20.35514     0.64083    -0.04450
  largest force 38.0 meV/Å
point 4
DAV:   9    -0.152103001108E+03    0.31130E-06   -0.12722E-06  1840   0.171E-02
   1 F= -.15210300E+03 E0= -.15210300E+03  d E =-.803927E-16
  in kB      -8.74484   -68.52758    -2.46376   -20.36761     0.33548    -0.02314
  largest force 11.2 meV/Å
point 5
DAV:   7    -0.152103012103E+03    0.62594E-06   -0.52893E-07  1672   0.116E-02
   1 F= -.15210301E+03 E0= -.15210301E+03  d E =-.190680E-16
  in kB      -8.86216   -68.66351    -2.63270   -20.30123     0.31154    -0.06344
  largest force 1.6 meV/Å
```

The last point's cell, positions and forces are:

```
  volume of cell :      224.49
      direct lattice vectors                 reciprocal lattice vectors
     4.508380116  0.228738881 -0.061166231     0.225200604 -0.071683008 -0.018094368
     2.401221568  7.525420510  0.072495914    -0.007783879  0.135994332 -0.065158393
     1.600974260  3.325777487  6.750091287     0.002124263 -0.002110136  0.148681982

 POSITION                                       TOTAL-FORCE (eV/Angst)
 -----------------------------------------------------------------------------------
      6.30786      7.48962      4.18418        -0.000080     -0.000851     -0.000183
      4.80438      3.24526      3.92141        -0.000184     -0.000064     -0.000093
      3.82151      3.33322      6.49738         0.000334     -0.000338     -0.000254
      1.58781      3.32257      5.02147         0.000461      0.000890     -0.000286
      4.15521      4.79232      4.21795        -0.000529     -0.000495     -0.000114
      5.60638      6.74459      2.89716        -0.000083     -0.000333      0.000323
      6.15835      9.40101      4.41183         0.000072      0.001541      0.000275
      4.46600      1.35303      0.77854        -0.000337     -0.000713      0.000008
      5.17654      3.26783      2.39468        -0.000782     -0.000021     -0.000286
      5.80311      6.66069      5.45132         0.000080      0.000728     -0.000242
      3.34987      7.28086      3.90313         0.000312     -0.000486      0.000016
      2.06669      2.69557      0.30195        -0.000002     -0.000140      0.000055
      5.06137      5.21690      6.00484         0.000335     -0.000365      0.000329
      4.07413      6.06687      2.96535        -0.000341      0.000341      0.000153
      1.37280      1.77812      1.57716         0.000343     -0.000219      0.000154
      5.18468      9.79621      5.82479         0.000401      0.000527      0.000145
 -----------------------------------------------------------------------------------
    total drift:                                0.001188     -0.004667     -0.001548
```

The levels, in eV, are:

```
on the mesh  k = 0.0000 0.3333 0.0000  highest filled 0.8094  lowest empty 4.7373
on the mesh  k = 0.5000 0.3333 0.0000  highest filled 0.6185  lowest empty 4.7311
```

The gap is 4.7311 − 0.8094 = 3.9217 eV.

Step 5:

```
point 1
DAV:  11    -0.151668990040E+03    0.32091E-07   -0.42233E-07  1934   0.125E-02
   1 F= -.15166899E+03 E0= -.15166899E+03  d E =-.787751E-50
  in kB     -38.56653  -121.37774   -25.99235   -37.38258    -0.30008     1.52749
  largest force 1192.2 meV/Å
point 2
DAV:  13    -0.151827200836E+03   -0.20645E-06   -0.58515E-07  1520   0.127E-02
   1 F= -.15182720E+03 E0= -.15182720E+03  d E =-.132872E-50
  in kB      -8.23328   -65.78482    -2.50730   -20.65136     0.89266    -0.65730
  largest force 261.2 meV/Å
point 3
DAV:  11    -0.151890689936E+03    0.76372E-06   -0.11655E-06  1914   0.212E-02
   1 F= -.15189069E+03 E0= -.15189069E+03  d E =-.675454E-36
  in kB      -0.62071   -42.04142     3.14662   -14.13406     0.76166    -2.92818
  largest force 341.8 meV/Å
point 4
DAV:  12    -0.151942343249E+03    0.36530E-06   -0.19010E-06  1868   0.753E-03
   1 F= -.15194234E+03 E0= -.15194234E+03  d E =-.312334E-13
  in kB       4.39352   -23.95349     5.33423   -10.48596     1.42843    -4.53677
  largest force 196.6 meV/Å
point 5
DAV:  12    -0.151949710671E+03   -0.39539E-06   -0.12192E-06  1640   0.124E-02
   1 F= -.15194971E+03 E0= -.15194971E+03  d E =-.372048E-13
  in kB       0.59406   -13.19629    -2.98578    -3.62098    -0.41399    -1.71136
  largest force 715.0 meV/Å
point 6
DAV:  12    -0.151939839517E+03    0.52521E-06   -0.90673E-07  1626   0.148E-02
   1 F= -.15193984E+03 E0= -.15193984E+03  d E =-.171369E-49
  in kB      -9.08454   -25.59630    -7.12852    -8.67935     2.43555     2.41264
  largest force 697.2 meV/Å
point 7
DAV:  13    -0.151971770803E+03   -0.32818E-07   -0.56415E-07  1502   0.109E-02
   1 F= -.15197177E+03 E0= -.15197177E+03  d E =-.124993E-11
  in kB      -3.68737   -23.13240     1.31524    -4.83828    -0.55535    -0.57918
  largest force 286.1 meV/Å
point 8
DAV:  11    -0.151972769820E+03    0.77796E-06   -0.20538E-06  2188   0.218E-02
   1 F= -.15197277E+03 E0= -.15197277E+03  d E =-.249135E-49
  in kB      -2.66139   -27.21812    -2.54697    -9.29331     0.03802    -0.19647
  largest force 265.8 meV/Å
point 9
DAV:  10    -0.151984616800E+03   -0.21184E-06   -0.11688E-06  1924   0.172E-02
   1 F= -.15198462E+03 E0= -.15198462E+03  d E =-.488930E-13
  in kB      -4.23416   -22.27255    -3.14425    -6.88355     0.50772    -0.20510
  largest force 63.9 meV/Å
point 10
DAV:   8    -0.151985402417E+03   -0.65597E-06   -0.45598E-06  2810   0.243E-02
   1 F= -.15198540E+03 E0= -.15198540E+03  d E =-.245024E-12
  in kB      -4.14283   -22.90955    -2.14897    -6.08045     0.19037     0.03166
  largest force 29.9 meV/Å
point 11
DAV:   8    -0.151985600217E+03    0.27223E-06   -0.98022E-07  1494   0.113E-02
   1 F= -.15198560E+03 E0= -.15198560E+03  d E =-.385869E-12
  in kB      -4.16843   -22.84382    -2.48077    -6.29389     0.11870    -0.16780
  largest force 13.7 meV/Å
```

The last point's cell, positions and forces are:

```
  volume of cell :      231.40
      direct lattice vectors                 reciprocal lattice vectors
     4.547038394  0.202048270 -0.126950267     0.222510782 -0.067288038 -0.014417968
     2.360129152  7.784925951  0.091676317    -0.007723487  0.131586338 -0.067208998
     1.485512143  3.486347627  6.655096766     0.004350931 -0.003096211  0.150911571

 POSITION                                       TOTAL-FORCE (eV/Angst)
 -----------------------------------------------------------------------------------
      6.24773      7.25141      4.01536         0.002775      0.000231     -0.013401
      4.76792      3.50130      3.79224        -0.001088      0.002978     -0.002255
      3.74276      3.60432      6.44811        -0.001478     -0.005457     -0.002835
      1.48171      3.59304      5.01122        -0.001239      0.001070     -0.000302
      4.05304      4.97706      4.09347        -0.000342     -0.001241      0.000610
      5.46201      6.83763      2.72708         0.003867      0.003810      0.007403
      6.06420     10.09784      4.26278        -0.008077      0.003974      0.000812
      4.53156      1.41259      0.82730         0.000372     -0.003226     -0.002193
      5.24044      3.47801      2.28329        -0.002729      0.002842      0.003448
      5.72126      6.75657      5.34642        -0.002733      0.000504      0.007660
      3.17598      7.38380      3.78033         0.006344     -0.003548     -0.001467
      2.11731      2.73940      0.33561         0.001107      0.002139     -0.002450
      4.96697      5.33031      5.97561        -0.004259     -0.002008      0.001769
      3.91701      6.18213      2.82982         0.002012     -0.002730     -0.002182
      1.38916      1.93189      1.66173         0.003179     -0.000827      0.001262
      5.13762     10.32568      5.68072         0.002289      0.001489      0.004121
 -----------------------------------------------------------------------------------
    total drift:                               -0.002040     -0.004982      0.000841
```

The levels, in eV, are:

```
on the mesh  k = 0.0000 0.3333 0.3333  highest filled 0.4726  lowest empty 4.3767
on the mesh  k = 0.5000 0.0000 0.0000  highest filled 0.3898  lowest empty 4.3376
```

The gap is 4.3376 − 0.4726 = 3.8650 eV.

The table follows the longest of each kind of bond that the unstrained crystal has, which are the contacts within 1.2 times an atom's nearest distance and under 1 Å longer than the sum of the covalent radii, or else under 1.1 times that sum, counting only a cation's distances to anions. Together, the steps are:

| strain (%) | stress (GPa) | energy (meV/atom) | volume (Å³/atom) | space group | gap on the mesh (eV) | longest Be–O (Å) | longest Se–O (Å) | longest Ti–O (Å) |
| --- | --- | --- | --- | --- | --- | --- | --- | --- |
| 0.00 | -0.052 | 0.00 | 13.234 | P1 | 3.880 | 1.683 | 1.775 | 2.205 |
| 3.00 | 2.018 | 2.46 | 13.391 | P1 | 3.900 | 1.711 | 1.776 | 2.232 |
| 6.09 | 4.025 | 10.04 | 13.581 | P1 | 3.915 | 1.749 | 1.783 | 2.263 |
| 9.28 | 5.864 | 22.61 | 13.795 | P1 | 3.927 | 1.806 | 1.789 | 2.292 |
| 12.56 | 7.204 | 39.62 | 14.031 | P1 | 3.922 | 1.931 | 1.789 | 2.308 |
| 15.92 | 2.199 | 46.95 | 14.463 | P1 | 3.865 | 2.863 | 1.766 | 2.168 |

In the relaxed steps the other five stresses stay within 0.024 GPa of the unstrained cell's. The first step's rise in stress over its strain is 69.0 GPa, where the elastic tensor, calculated separately, gives 71.8 for a very small one. The work of a step is the mean of stress times volume at its two ends, times its logarithmic strain, summed over the components. Up to step 4 that comes to 39.3 meV per atom, against a rise in energy of 39.6.

The highest stress is 7.20 GPa, at step 4, so the peak lies at a strain between 9.3 and 15.9%. If the curve bends downwards, no step rises by more than the one before it, so the peak is at most 2 × 7.204 − 5.864 = 8.54 GPa. The strength is then 7.20 to 8.54 GPa. At step 5 the bond that has stretched most in proportion, which need not be the longest, is Be–O, from 1.68 Å at rest to 2.86.

### The pull along [1 0 0]

In Cartesian axes the pull is along (1.00, 0.00, 0.00). Each step adds a strain of 3% to the last cell. Step 5, where the stress falls, started without a guess.

Step 1:

```
point 1
DAV:  11    -0.152680887537E+03   -0.49570E-06   -0.71769E-07  1558   0.142E-02
   1 F= -.15268089E+03 E0= -.15268089E+03  d E =-.123532E-22
  in kB     -27.71467    -0.27374    -0.81585    -0.02922     0.05871     0.29907
  largest force 52.8 meV/Å
point 2
DAV:  10    -0.152679236445E+03   -0.46318E-06   -0.57147E-06  3044   0.229E-02
   1 F= -.15267924E+03 E0= -.15267924E+03  d E =-.158525E-21
  in kB     -31.94408    -3.14711    -2.77052    -0.19282    -0.14131    -0.19654
  largest force 69.5 meV/Å
point 3
DAV:  10    -0.152682339380E+03   -0.64571E-06   -0.76123E-06  2830   0.205E-02
   1 F= -.15268234E+03 E0= -.15268234E+03  d E =-.835032E-23
  in kB     -30.65563    -2.58385    -2.81694     0.13915     0.19744    -0.18128
  largest force 11.6 meV/Å
point 4
DAV:   8    -0.152682408005E+03    0.55000E-06   -0.28641E-06  1986   0.159E-02
   1 F= -.15268241E+03 E0= -.15268241E+03  d E =-.811828E-22
  in kB     -30.48442    -2.54234    -2.69441    -0.03030     0.13568    -0.07892
  largest force 4.7 meV/Å
```

The last point's cell, positions and forces are:

```
  volume of cell :      216.21
      direct lattice vectors                 reciprocal lattice vectors
     4.646709641  0.006806491  0.014087359     0.215373997 -0.068665866 -0.022222408
     2.132834697  6.684806110  0.015260752    -0.000034265  0.149743269 -0.061048087
     1.625781889  2.842885801  6.972328335    -0.000435081 -0.000189015  0.143602631

 POSITION                                       TOTAL-FORCE (eV/Angst)
 -----------------------------------------------------------------------------------
      6.33989      6.48704      4.33059         0.000652     -0.000483     -0.000656
      4.91542      2.62302      4.09163        -0.000199     -0.000166      0.000635
      5.88463      9.35277      6.73234         0.001080     -0.002511      0.000614
      1.54173      2.81558      5.17021         0.000357      0.001016      0.001779
      4.17099      4.05060      4.46326         0.000067     -0.001101      0.000561
      5.60077      5.81580      3.05184        -0.002089     -0.001015     -0.001242
      5.93184      8.12150      4.46418         0.001345     -0.000555     -0.000509
      4.47517      1.03083      0.81491         0.000024      0.002294      0.000849
      5.35215      2.73740      2.57361         0.003627      0.002282      0.001930
      5.88394      5.76513      5.67636        -0.001251      0.002207     -0.002550
      3.28540      6.47688      4.04122        -0.002123      0.000161     -0.001903
      2.07775      2.45522      0.35225        -0.001127     -0.000112     -0.002474
      5.07400      4.39348      6.28891         0.002621      0.001057      0.003452
      4.03943      5.23056      3.15343        -0.002232     -0.001216      0.000524
      1.29917      1.50539      1.55855         0.000621     -0.001976     -0.000857
      4.85039      8.38608      5.84973        -0.001375      0.000118     -0.000152
 -----------------------------------------------------------------------------------
    total drift:                                0.002359      0.002213      0.002356
```

The levels, in eV, are:

```
on the mesh  k = 0.0000 0.3333 0.0000  highest filled 1.0995  lowest empty 4.9764
on the mesh  k = 0.0000 0.0000 0.3333  highest filled 1.0604  lowest empty 4.9648
```

The gap is 4.9648 − 1.0995 = 3.8653 eV.

Step 2:

```
point 1
DAV:  11    -0.152517626544E+03   -0.58540E-06   -0.72028E-07  1532   0.142E-02
   1 F= -.15251763E+03 E0= -.15251763E+03  d E =-.247011E-44
  in kB     -52.64233    -0.40139    -0.72484    -0.05086    -0.00080     0.33412
  largest force 50.8 meV/Å
point 2
DAV:  10    -0.152518903673E+03   -0.23701E-06   -0.12954E-06  1756   0.117E-02
   1 F= -.15251890E+03 E0= -.15251890E+03  d E =-.288294E-42
  in kB     -56.74104    -2.50219    -2.69708     0.16697     0.11309    -0.14904
  largest force 20.8 meV/Å
point 3
DAV:   9    -0.152519240279E+03    0.72467E-06   -0.15224E-06  1616   0.212E-02
   1 F= -.15251924E+03 E0= -.15251924E+03  d E =-.424392E-41
  in kB     -55.78735    -2.37150    -2.65094     0.05555     0.15052    -0.09049
  largest force 6.1 meV/Å
```

The last point's cell, positions and forces are:

```
  volume of cell :      220.61
      direct lattice vectors                 reciprocal lattice vectors
     4.786163149  0.019206784  0.025194589     0.209333424 -0.069367691 -0.022687084
     2.214166024  6.669917765  0.036239250    -0.000278085  0.150354941 -0.061794020
     1.698157010  2.855077876  6.939228713    -0.000758585 -0.000533353  0.144513317

 POSITION                                       TOTAL-FORCE (eV/Angst)
 -----------------------------------------------------------------------------------
      6.53243      6.48557      4.31568         0.000413      0.000427     -0.000115
      5.10625      2.62933      4.09458         0.000067     -0.000480      0.000782
      6.08636      9.36275      6.72812        -0.000486     -0.000664     -0.001129
      1.61853      2.81137      5.15777        -0.001142      0.001632     -0.001354
      4.35932      4.05530      4.46857        -0.000123     -0.000188     -0.000251
      5.72076      5.86550      3.05347         0.003620      0.002735      0.001745
      6.16167      8.13451      4.46593         0.001036     -0.000881      0.000317
      4.63579      1.06989      0.82578        -0.000670     -0.003471     -0.000509
      5.55940      2.74999      2.58187        -0.005135      0.002953     -0.001509
      6.06317      5.77460      5.66587         0.000829      0.000072     -0.000126
      3.35029      6.43807      4.02361        -0.000644     -0.000323      0.002928
      2.15793      2.44360      0.35953         0.003378     -0.001462      0.001696
      5.26081      4.40576      6.28976        -0.001070     -0.002458     -0.000881
      4.18064      5.22570      3.15665        -0.000244     -0.000487      0.000726
      1.33998      1.49970      1.54776         0.000578      0.000582     -0.000767
      5.05691      8.39529      5.83918        -0.000406      0.002014     -0.001552
 -----------------------------------------------------------------------------------
    total drift:                                0.000587     -0.002680      0.000334
```

The levels, in eV, are:

```
on the mesh  k = 0.0000 0.3333 0.0000  highest filled 0.9736  lowest empty 4.8100
on the mesh  k = 0.0000 0.0000 0.3333  highest filled 0.9205  lowest empty 4.7975
```

The gap is 4.7975 − 0.9736 = 3.8239 eV.

Step 3:

```
point 1
DAV:  12    -0.152249436375E+03   -0.43367E-06   -0.43183E-07  1484   0.898E-03
   1 F= -.15224944E+03 E0= -.15224944E+03  d E =-.522733E-50
  in kB     -74.16356     0.19692    -0.78186     0.02394    -0.01812    -0.40347
  largest force 87.2 meV/Å
point 2
DAV:  11    -0.152250448875E+03   -0.59876E-06   -0.73557E-07  1548   0.172E-02
   1 F= -.15225045E+03 E0= -.15225045E+03  d E =-.688906E-12
  in kB     -81.55352    -3.58177    -3.86183     0.24781    -0.48490    -0.58126
  largest force 150.9 meV/Å
point 3
DAV:  10    -0.152253835406E+03   -0.67004E-06   -0.43035E-06  2634   0.188E-02
   1 F= -.15225384E+03 E0= -.15225384E+03  d E =-.231962E-53
  in kB     -78.86939    -2.18701    -2.38019     0.00450     0.37780     0.07955
  largest force 44.0 meV/Å
point 4
DAV:   9    -0.152254018566E+03    0.66368E-07   -0.15105E-06  1776   0.159E-02
   1 F= -.15225402E+03 E0= -.15225402E+03  d E =-.443543E-56
  in kB     -77.94588    -2.11946    -2.39777    -0.00367     0.16350     0.05695
  largest force 14.0 meV/Å
point 5
DAV:   8    -0.152254109972E+03    0.70316E-06   -0.40221E-06  2324   0.175E-02
   1 F= -.15225411E+03 E0= -.15225411E+03  d E =-.424374E-55
  in kB     -78.50894    -2.32204    -2.54225     0.00105     0.15469     0.04387
  largest force 2.6 meV/Å
```

The last point's cell, positions and forces are:

```
  volume of cell :      225.05
      direct lattice vectors                 reciprocal lattice vectors
     4.929765898  0.038454886  0.037741148     0.203574870 -0.070253413 -0.023180711
     2.306492603  6.663442819  0.061013200    -0.000697118  0.150887828 -0.062683404
     1.778192486  2.875414923  6.901755030    -0.001107054 -0.000949716  0.145571580

 POSITION                                       TOTAL-FORCE (eV/Angst)
 -----------------------------------------------------------------------------------
      6.73497      6.50243      4.29711        -0.000321      0.000059      0.000037
      5.30526      2.64808      4.09711        -0.000386      0.000169      0.000001
      6.30329      9.38609      6.72899         0.001328     -0.000035     -0.000153
      1.70186      2.81472      5.14484         0.000422     -0.000227     -0.000213
      4.56103      4.07454      4.47476        -0.000148     -0.000166      0.000770
      5.84307      5.93872      3.05875        -0.000188     -0.001109     -0.001355
      6.41456      8.16571      4.47013        -0.000928     -0.000082     -0.000519
      4.81005      1.11962      0.83824         0.000280      0.000728     -0.000323
      5.77382      2.77568      2.58986        -0.000240     -0.000950      0.000488
      6.25735      5.80020      5.65284         0.000551      0.000916     -0.000902
      3.41869      6.40144      3.99762         0.001066      0.000183      0.000108
      2.25213      2.43390      0.37271        -0.001308      0.000420     -0.001024
      5.46805      4.43255      6.28788         0.001511      0.001374      0.001616
      4.33188      5.23061      3.15773        -0.000785      0.000023      0.000951
      1.38834      1.49868      1.53916         0.000329     -0.000276     -0.000047
      5.28255      8.42007      5.83007        -0.001183     -0.001027      0.000568
 -----------------------------------------------------------------------------------
    total drift:                                0.000670      0.000503      0.001924
```

The levels, in eV, are:

```
on the mesh  k = 0.0000 0.3333 0.0000  highest filled 0.8617  lowest empty 4.6378
on the mesh  k = 0.0000 0.0000 0.3333  highest filled 0.7956  lowest empty 4.6224
```

The gap is 4.6224 − 0.8617 = 3.7607 eV.

Step 4:

```
point 1
DAV:  12    -0.151792630030E+03   -0.65057E-06   -0.52067E-07  1478   0.969E-03
   1 F= -.15179263E+03 E0= -.15179263E+03  d E =-.337155E-21
  in kB    -144.04368   -24.52528   -26.29538    -3.14172    -1.30708     0.09589
  largest force 1203.7 meV/Å
point 2
DAV:  12    -0.151893411268E+03    0.45935E-06   -0.46479E-06  3054   0.198E-02
   1 F= -.15189341E+03 E0= -.15189341E+03  d E =-.971445E-16
  in kB     -96.30909    -1.58440    -2.87374     0.46953     0.02200    -0.06284
  largest force 104.5 meV/Å
point 3
DAV:  10    -0.151894660133E+03    0.59625E-07   -0.95755E-07  1526   0.109E-02
   1 F= -.15189466E+03 E0= -.15189466E+03  d E =-.123423E-17
  in kB     -96.95912    -1.64264    -2.00269    -0.16689     0.34388    -0.26546
  largest force 41.7 meV/Å
point 4
DAV:   9    -0.151894958978E+03    0.39220E-06   -0.14788E-06  1878   0.112E-02
   1 F= -.15189496E+03 E0= -.15189496E+03  d E =-.992489E-16
  in kB     -97.17623    -2.20742    -2.49134    -0.20404    -0.01594    -0.50081
  largest force 20.0 meV/Å
point 5
DAV:   7    -0.151895054437E+03   -0.66255E-07   -0.39301E-06  2396   0.202E-02
   1 F= -.15189505E+03 E0= -.15189505E+03  d E =-.821580E-16
  in kB     -96.57446    -2.28333    -2.60283    -0.23892     0.15428    -0.45409
  largest force 5.9 meV/Å
```

The last point's cell, positions and forces are:

```
  volume of cell :      229.47
      direct lattice vectors                 reciprocal lattice vectors
     5.078187413  0.070297454  0.076088326     0.198283880 -0.071655317 -0.024780634
     2.418009579  6.661062085  0.086834167    -0.001146549  0.151367941 -0.063326260
     1.902035380  2.887934009  6.868554205    -0.002182050 -0.001119854  0.146666150

 POSITION                                       TOTAL-FORCE (eV/Angst)
 -----------------------------------------------------------------------------------
      6.98603      6.53345      4.28516        -0.001005     -0.000917      0.000996
      5.52474      2.67499      4.13120        -0.000437      0.000061     -0.000190
      6.54200      9.37660      6.75819        -0.002615     -0.002805     -0.000451
      1.79215      2.81402      5.15834         0.002421     -0.002484      0.000011
      4.79757      4.10872      4.51300        -0.000854      0.000366     -0.001723
      6.00705      6.01650      3.08562         0.000286      0.000161     -0.000197
      6.70822      8.20659      4.48198        -0.000696      0.000657      0.001491
      4.99608      1.21528      0.88449        -0.000771      0.001312      0.000873
      6.03575      2.81219      2.63996        -0.001294     -0.003367     -0.001808
      6.52040      5.83804      5.65294         0.000525     -0.000434     -0.001149
      3.52802      6.36800      3.95494         0.003126     -0.001044     -0.000521
      2.36404      2.41773      0.38749         0.001694     -0.001007      0.001161
      5.75569      4.46921      6.29981        -0.001269      0.005485      0.001663
      4.53124      5.23217      3.17202        -0.000136     -0.000268      0.002513
      1.45445      1.49604      1.53251         0.001247      0.003857      0.001231
      5.54171      8.42887      5.83037        -0.000222      0.000426     -0.003902
 -----------------------------------------------------------------------------------
    total drift:                               -0.000680      0.001055      0.000117
```

The levels, in eV, are:

```
on the mesh  k = 0.0000 0.3333 0.0000  highest filled 0.7726  lowest empty 4.4559
on the mesh  k = 0.0000 0.0000 0.3333  highest filled 0.7020  lowest empty 4.4395
```

The gap is 4.4395 − 0.7726 = 3.6669 eV.

Step 5:

```
point 1
DAV:  13    -0.151352253341E+03   -0.32899E-06   -0.24712E-07  1484   0.882E-03
   1 F= -.15135225E+03 E0= -.15135225E+03  d E =-.305582E-45
  in kB    -159.34336   -23.89283   -25.76860    -2.28106    -1.38837    -0.23869
  largest force 1138.7 meV/Å
point 2
DAV:  13    -0.151476788288E+03    0.18134E-06   -0.54990E-07  1460   0.113E-02
   1 F= -.15147679E+03 E0= -.15147679E+03  d E =-.807956E-23
  in kB    -106.35551    -1.15438    -3.69331     0.96473    -0.08411     0.38739
  largest force 116.3 meV/Å
point 3
DAV:  10    -0.151492644166E+03    0.47961E-06   -0.25649E-06  2238   0.250E-02
   1 F= -.15149264E+03 E0= -.15149264E+03  d E =-.373503E-21
  in kB     -98.25625    -1.11746    -2.67507     1.48059    -0.90479    -1.15791
  largest force 167.2 meV/Å
point 4
DAV:  11    -0.151500931324E+03    0.35789E-07   -0.33831E-06  2502   0.127E-02
   1 F= -.15150093E+03 E0= -.15150093E+03  d E =-.221088E-22
  in kB     -90.48746    -3.56914    -1.51485     0.01726    -1.90777    -1.75009
  largest force 293.2 meV/Å
point 5
DAV:  10    -0.151504924572E+03    0.47785E-06   -0.44939E-06  2694   0.178E-02
   1 F= -.15150492E+03 E0= -.15150492E+03  d E =-.317262E-17
  in kB     -89.00810    -2.66338    -3.40637    -1.89244    -0.47032    -2.41574
  largest force 189.5 meV/Å
point 6
DAV:   9    -0.151506922372E+03   -0.47693E-07   -0.19399E-06  2520   0.169E-02
   1 F= -.15150692E+03 E0= -.15150692E+03  d E =-.117817E-20
  in kB     -89.59877    -1.70930    -2.03831    -1.34284     0.71305    -0.94756
  largest force 109.9 meV/Å
point 7
DAV:  10    -0.151508806855E+03   -0.20063E-07   -0.71659E-07  1536   0.174E-02
   1 F= -.15150881E+03 E0= -.15150881E+03  d E =-.480966E-21
  in kB     -88.56323    -2.48783    -2.73971    -0.53228    -0.42714    -1.26831
  largest force 126.5 meV/Å
point 8
DAV:  10    -0.151508794951E+03    0.43008E-06   -0.90977E-07  1548   0.156E-02
   1 F= -.15150879E+03 E0= -.15150879E+03  d E =-.501726E-20
  in kB     -86.67127    -2.88200    -2.36991    -0.39560    -0.29397    -1.01205
  largest force 72.3 meV/Å
point 9
DAV:   8    -0.151509158642E+03    0.30486E-06   -0.13933E-06  1752   0.127E-02
   1 F= -.15150916E+03 E0= -.15150916E+03  d E =-.102274E-19
  in kB     -86.40908    -2.39000    -2.76835    -0.65881    -0.03616    -1.41545
  largest force 48.4 meV/Å
point 10
DAV:   8    -0.151509313942E+03   -0.44640E-06   -0.59946E-06  3442   0.223E-02
   1 F= -.15150931E+03 E0= -.15150931E+03  d E =-.597528E-20
  in kB     -86.25278    -1.66086    -1.91006    -0.59287     0.50572    -0.95978
  largest force 49.3 meV/Å
point 11
DAV:   9    -0.151509368318E+03    0.10670E-06   -0.78559E-07  1490   0.152E-02
   1 F= -.15150937E+03 E0= -.15150937E+03  d E =-.755593E-20
  in kB     -86.61016    -2.43407    -2.65084    -0.47089     0.04414    -1.11540
  largest force 18.4 meV/Å
```

The last point's cell, positions and forces are:

```
  volume of cell :      234.54
      direct lattice vectors                 reciprocal lattice vectors
     5.233249416  0.132444176  0.202139797     0.194157138 -0.074455130 -0.030729128
     2.573182973  6.687130978  0.055668180    -0.001431495  0.150604742 -0.061617506
     2.161432428  2.816210612  6.833132673    -0.005731953  0.000975607  0.147756785

 POSITION                                       TOTAL-FORCE (eV/Angst)
 -----------------------------------------------------------------------------------
      7.41605      6.59546      4.23216         0.000795      0.001017     -0.000345
      5.79044      2.70822      4.27751         0.000907     -0.001189     -0.001132
      6.61298      9.00828      6.89261         0.002628      0.002268      0.000323
      7.09153      2.88675      5.43897        -0.001004      0.004486     -0.000847
      5.14005      4.18147      4.64159        -0.002447     -0.000301     -0.000764
      6.32493      6.07102      3.11782        -0.003548      0.000668      0.000467
      7.11762      8.27377      4.45139        -0.002197     -0.000842      0.000441
      5.23801      1.52815      1.01280         0.008800     -0.002212      0.005481
      6.47421      2.84305      2.84473        -0.004698     -0.010835     -0.014150
      7.03267      5.92401      5.63495        -0.000765     -0.002959      0.003671
      3.79415      6.34735      3.78470         0.001443     -0.001885      0.002016
      2.55047      2.36430      0.40365         0.000318     -0.003129      0.001402
      6.31682      4.55960      6.33371         0.005377     -0.003854     -0.003780
      4.89907      5.19035      3.19243         0.000444      0.001980      0.000219
      1.57826      1.48285      1.52782        -0.005083      0.013214      0.007748
      5.78679      8.26691      5.70115        -0.000970      0.003575     -0.000750
 -----------------------------------------------------------------------------------
    total drift:                               -0.000567     -0.004045     -0.001152
```

The levels, in eV, are:

```
on the mesh  k = 0.0000 0.3333 0.0000  highest filled 0.5884  lowest empty 4.2752
on the mesh  k = 0.0000 0.0000 0.0000  highest filled 0.4261  lowest empty 4.2666
```

The gap is 4.2666 − 0.5884 = 3.6782 eV.

The table follows the longest of each kind of bond that the unstrained crystal has, which are the contacts within 1.2 times an atom's nearest distance and under 1 Å longer than the sum of the covalent radii, or else under 1.1 times that sum, counting only a cation's distances to anions. Together, the steps are:

| strain (%) | stress (GPa) | energy (meV/atom) | volume (Å³/atom) | space group | gap on the mesh (eV) | longest Be–O (Å) | longest Se–O (Å) | longest Ti–O (Å) |
| --- | --- | --- | --- | --- | --- | --- | --- | --- |
| 0.00 | -0.031 | 0.00 | 13.234 | P1 | 3.880 | 1.683 | 1.775 | 2.205 |
| 3.00 | 2.751 | 3.40 | 13.513 | P1 | 3.865 | 1.690 | 1.777 | 2.220 |
| 6.09 | 5.287 | 13.60 | 13.788 | P1 | 3.824 | 1.706 | 1.782 | 2.241 |
| 9.27 | 7.565 | 30.17 | 14.065 | P1 | 3.761 | 1.726 | 1.788 | 2.288 |
| 12.56 | 9.377 | 52.61 | 14.342 | P1 | 3.667 | 1.753 | 1.797 | 2.424 |
| 16.00 | 8.387 | 76.72 | 14.659 | P1 | 3.678 | 1.753 | 1.839 | 3.232 |

In the relaxed steps the other five stresses stay within 0.103 GPa of the unstrained cell's. The first step's rise in stress over its strain is 92.7 GPa, where the elastic tensor, calculated separately, gives 96.8 for a very small one. The work of a step is the mean of stress times volume at its two ends, times its logarithmic strain, summed over the components. Up to step 4 that comes to 52.4 meV per atom, against a rise in energy of 52.6.

The highest stress is 9.38 GPa, at step 4, so the peak lies at a strain between 9.3 and 16.0%. If the curve bends downwards, no step rises by more than the one before it, so the peak is at most 2 × 9.377 − 7.565 = 11.19 GPa. The strength is then 9.38 to 11.19 GPa. At step 5 the bond that has stretched most in proportion, which need not be the longest, is Ti–O, from 2.21 Å at rest to 3.23.

### The shear on (0 0 −1) along [1 0 0]

In Cartesian axes the plane's normal is (0.00, 0.00, -1.00), and the side that it faces slides along (1.00, 0.00, 0.00). Each step adds a strain of 4% to the last cell. Step 8, where the stress falls, started without a guess.

Step 1:

```
point 1
DAV:  11    -0.152717030722E+03   -0.19789E-06   -0.72768E-07  1462   0.148E-02
   1 F= -.15271703E+03 E0= -.15271703E+03  d E =-.652396E-15
  in kB      -4.29290    -3.03907    -4.03857    -0.40523    -0.06752     3.64764
  largest force 79.8 meV/Å
point 2
DAV:  10    -0.152719301423E+03    0.77582E-06   -0.70785E-06  3484   0.300E-02
   1 F= -.15271930E+03 E0= -.15271930E+03  d E =-.159991E-13
  in kB      -3.34197    -3.39352    -3.37282     0.03842    -0.19341     7.57122
  largest force 112.0 meV/Å
point 3
DAV:  10    -0.152720980979E+03    0.27926E-06   -0.18189E-06  1808   0.137E-02
   1 F= -.15272098E+03 E0= -.15272098E+03  d E =-.684057E-14
  in kB      -2.55328    -2.38200    -2.48673     0.03468     0.24056     6.32533
  largest force 16.7 meV/Å
point 4
DAV:   5    -0.152721006116E+03    0.25747E-06   -0.26220E-06  2252   0.165E-02
   1 F= -.15272101E+03 E0= -.15272101E+03  d E =-.852440E-14
  in kB      -2.80402    -2.58949    -2.80066     0.03220     0.16331     6.27536
  largest force 2.3 meV/Å
```

The last point's cell, positions and forces are:

```
  volume of cell :      208.98
      direct lattice vectors                 reciprocal lattice vectors
     4.501257732  0.014318945 -0.000552523     0.222376870 -0.068618121 -0.012551125
     2.077766181  6.728784257  0.026340886    -0.000481609  0.149006496 -0.061952958
     1.279226976  2.880358100  6.917764662     0.000019595 -0.000572855  0.144790262

 POSITION                                       TOTAL-FORCE (eV/Angst)
 -----------------------------------------------------------------------------------
      5.93691      6.55330      4.28668        -0.000108     -0.000019     -0.000097
      4.55000      2.66888      4.03070        -0.000007      0.000213      0.000600
      5.51000      9.42215      6.71583        -0.000673      0.000281      0.000199
      1.27014      2.85796      5.14063         0.000309     -0.000912      0.001328
      3.78302      4.08731      4.39198         0.000531      0.000468     -0.000633
      5.26783      5.83045      2.99682         0.000390      0.000225     -0.000008
      5.53846      8.18676      4.42520         0.000346     -0.000029      0.000621
      4.37905      0.98467      0.81469        -0.001699     -0.000125     -0.000700
      5.05021      2.79818      2.52809         0.000948      0.001557      0.000815
      5.48497      5.81190      5.62517        -0.000076      0.000240     -0.001169
      3.01223      6.54861      3.99355         0.000085     -0.000094     -0.000951
      2.04631      2.49665      0.37453        -0.001294      0.000971     -0.001571
      4.66208      4.44278      6.23260         0.000023     -0.002188      0.000148
      3.69570      5.27612      3.08723         0.000094     -0.000149      0.001067
      1.28384      1.57002      1.60685         0.001705     -0.001126      0.000386
      4.48367      8.45140      5.83515        -0.000573      0.000685     -0.000033
 -----------------------------------------------------------------------------------
    total drift:                               -0.000494     -0.000946     -0.001437
```

The levels, in eV, are:

```
on the mesh  k = 0.0000 0.3333 0.0000  highest filled 1.3597  lowest empty 5.2686
on the mesh  k = 0.0000 0.0000 0.3333  highest filled 1.3150  lowest empty 5.2443
```

The gap is 5.2443 − 1.3597 = 3.8846 eV.

Step 2:

```
point 1
DAV:   9    -0.152660255679E+03   -0.74711E-06   -0.33883E-06  2850   0.289E-02
   1 F= -.15266026E+03 E0= -.15266026E+03  d E =-.156121E-40
  in kB      -4.47656    -3.37657    -3.53236    -0.29417     0.02491    11.08138
  largest force 117.9 meV/Å
point 2
DAV:  12    -0.152664737429E+03    0.29541E-07   -0.15578E-06  1708   0.148E-02
   1 F= -.15266474E+03 E0= -.15266474E+03  d E =-.281515E-26
  in kB      -3.88729    -4.14755    -4.43646    -0.09803    -0.52620    15.51345
  largest force 197.4 meV/Å
point 3
DAV:  10    -0.152668425303E+03    0.19217E-06   -0.32968E-06  2332   0.171E-02
   1 F= -.15266843E+03 E0= -.15266843E+03  d E =-.776576E-24
  in kB      -2.46629    -2.24016    -2.32038     0.00317     0.29301    13.96329
  largest force 31.9 meV/Å
point 4
DAV:   6    -0.152668483818E+03    0.45770E-06   -0.10364E-06  1832   0.149E-02
   1 F= -.15266848E+03 E0= -.15266848E+03  d E =-.628210E-22
  in kB      -2.85927    -2.61456    -2.79017     0.01962     0.13226    14.04967
  largest force 4.8 meV/Å
```

The last point's cell, positions and forces are:

```
  volume of cell :      206.10
      direct lattice vectors                 reciprocal lattice vectors
     4.486339937  0.026383789 -0.000520885     0.223304418 -0.069030246 -0.003357588
     2.087687661  6.750543353  0.059034306    -0.000883425  0.148964900 -0.063517314
     1.006768123  2.923915583  6.843352755     0.000024618 -0.001290303  0.146674881

 POSITION                                       TOTAL-FORCE (eV/Angst)
 -----------------------------------------------------------------------------------
      5.72948      6.60205      4.25487        -0.000284      0.000309     -0.000405
      4.36638      2.71160      3.97565        -0.000523      0.000049      0.000765
      5.31145      9.49028      6.69813        -0.001094      0.000892     -0.001589
      1.07308      2.88880      5.09722        -0.000560     -0.000289      0.000696
      3.57484      4.11783      4.33148        -0.000080     -0.000440     -0.001020
      5.06997      5.87458      2.96181         0.001177      0.000320      0.002096
      5.35535      8.24450      4.40047         0.000164     -0.000255      0.000822
      4.41600      0.96386      0.82887        -0.002141     -0.000959     -0.003073
      4.92618      2.85756      2.48726        -0.000331      0.001293     -0.000160
      5.25662      5.85121      5.58454        -0.000146      0.001878     -0.001760
      2.81904      6.58494      3.95793         0.000096      0.000966      0.000330
      2.07252      2.51749      0.40370        -0.000958      0.001017     -0.000105
      4.41637      4.48934      6.19019         0.002683     -0.003436      0.002098
      3.49753      5.31877      3.03948        -0.000377     -0.000745      0.000925
      1.28230      1.62581      1.64597         0.002231     -0.000941      0.000697
      4.29935      8.50964      5.81582         0.000145      0.000342     -0.000317
 -----------------------------------------------------------------------------------
    total drift:                                0.001722     -0.002076      0.000051
```

The levels, in eV, are:

```
on the mesh  k = 0.0000 0.3333 0.0000  highest filled 1.4909  lowest empty 5.4105
on the mesh  k = 0.0000 0.0000 0.3333  highest filled 1.4329  lowest empty 5.3754
```

The gap is 5.3754 − 1.4909 = 3.8845 eV.

Step 3:

```
point 1
DAV:   9    -0.152564727997E+03   -0.67502E-06   -0.32912E-06  2828   0.284E-02
   1 F= -.15256473E+03 E0= -.15256473E+03  d E =-.606740E-41
  in kB      -4.75580    -3.94145    -2.41069    -0.04691    -0.47426    20.19066
  largest force 108.4 meV/Å
point 2
DAV:  11    -0.152570295792E+03   -0.41484E-06   -0.14076E-06  1764   0.207E-02
   1 F= -.15257030E+03 E0= -.15257030E+03  d E =-.124241E-28
  in kB      -3.95069    -4.12671    -3.03742    -0.19683    -0.16783    24.13809
  largest force 158.6 meV/Å
point 3
DAV:  10    -0.152573141800E+03   -0.50887E-07   -0.14111E-06  1734   0.135E-02
   1 F= -.15257314E+03 E0= -.15257314E+03  d E =-.125152E-26
  in kB      -2.74512    -2.49913    -2.03735    -0.09809     0.22206    22.94575
  largest force 23.4 meV/Å
point 4
DAV:   8    -0.152573252320E+03    0.44264E-06   -0.61992E-07  1496   0.133E-02
   1 F= -.15257325E+03 E0= -.15257325E+03  d E =-.605455E-26
  in kB      -2.97283    -2.66939    -2.57783    -0.01958     0.10409    23.11373
  largest force 8.8 meV/Å
```

The last point's cell, positions and forces are:

```
  volume of cell :      203.53
      direct lattice vectors                 reciprocal lattice vectors
     4.470098767  0.039789211 -0.000452152     0.224328336 -0.069543728  0.006031924
     2.097683497  6.774832947  0.095706580    -0.001332309  0.148937588 -0.065121102
     0.738909853  2.971705605  6.781430182     0.000033760 -0.002106599  0.148380978

 POSITION                                       TOTAL-FORCE (eV/Angst)
 -----------------------------------------------------------------------------------
      5.52832      6.65531      4.23901        -0.000108      0.000242     -0.000364
      4.19027      2.75828      3.92673        -0.000325     -0.000176      0.001308
      5.11660      9.56724      6.69148         0.000542      0.000290      0.001818
      0.88397      2.92210      5.05987        -0.001356      0.000244      0.000355
      3.37446      4.15201      4.27700         0.000147     -0.000298      0.000255
      4.87875      5.92676      2.93863        -0.001126      0.002673      0.000839
      5.18256      8.30585      4.39411        -0.000047     -0.000598     -0.000165
      4.44519      0.95008      0.84396        -0.001278      0.000233      0.000802
      4.79892      2.91501      2.44722         0.001447      0.003628     -0.000351
      5.02770      5.89518      5.55628         0.000231      0.002150     -0.002064
      2.63390      6.62464      3.93987        -0.000777     -0.000063     -0.002629
      2.08877      2.53655      0.43347         0.001424      0.000931     -0.001255
      4.16598      4.54285      6.15891         0.001055     -0.004598      0.000986
      3.30492      5.36978      3.00204        -0.001017     -0.002051      0.008545
      1.26761      1.68330      1.68570         0.002426     -0.001932      0.000233
      4.12104      8.57334      5.80968        -0.001239     -0.000675     -0.008314
 -----------------------------------------------------------------------------------
    total drift:                                0.001509      0.000964      0.001471
```

The levels, in eV, are:

```
on the mesh  k = 0.0000 0.3333 0.0000  highest filled 1.6231  lowest empty 5.5526
on the mesh  k = 0.5000 0.3333 0.0000  highest filled 1.5121  lowest empty 5.4797
```

The gap is 5.4797 − 1.6231 = 3.8566 eV.

Step 4:

```
point 1
DAV:   9    -0.152423955885E+03   -0.58486E-06   -0.32941E-06  2810   0.288E-02
   1 F= -.15242396E+03 E0= -.15242396E+03  d E =-.287616E-22
  in kB      -4.67515    -3.57728    -2.32689     0.16902    -0.73266    31.00601
  largest force 98.9 meV/Å
point 2
DAV:  10    -0.152428502214E+03   -0.59479E-06   -0.17142E-06  1914   0.155E-02
   1 F= -.15242850E+03 E0= -.15242850E+03  d E =-.512416E-25
  in kB      -3.54670    -3.42456    -2.91833    -0.67638    -0.42232    34.71612
  largest force 81.8 meV/Å
point 3
DAV:   8    -0.152429579900E+03    0.48869E-06   -0.43339E-06  2900   0.243E-02
   1 F= -.15242958E+03 E0= -.15242958E+03  d E =-.103059E-24
  in kB      -2.75956    -2.76457    -2.72434    -0.26307    -0.12195    33.79671
  largest force 18.2 meV/Å
point 4
DAV:   7    -0.152429691469E+03    0.48479E-06   -0.11529E-06  1696   0.169E-02
   1 F= -.15242969E+03 E0= -.15242969E+03  d E =-.322880E-25
  in kB      -2.82451    -2.69026    -2.89622    -0.07600     0.02957    33.36747
  largest force 5.5 meV/Å
```

The last point's cell, positions and forces are:

```
  volume of cell :      201.76
      direct lattice vectors                 reciprocal lattice vectors
     4.454108845  0.054023333 -0.000306659     0.225363789 -0.070156544  0.015506109
     2.107608237  6.799391991  0.131771518    -0.001810833  0.148921903 -0.066492873
     0.475280113  3.017674127  6.745642036     0.000045619 -0.002912277  0.149543456

 POSITION                                       TOTAL-FORCE (eV/Angst)
 -----------------------------------------------------------------------------------
      5.33132      6.70687      4.24515        -0.000856     -0.000205      0.000072
      4.02618      2.80299      3.89331         0.000410      0.001204      0.000384
      4.92666      9.64546      6.70245        -0.000224     -0.000876      0.002292
      0.70453      2.95407      5.03788         0.000415      0.000007      0.000803
      3.18454      4.18375      4.23806        -0.000405     -0.000876     -0.000977
      4.69002      5.98378      2.93341        -0.000276     -0.001996     -0.001010
      5.02075      8.36436      4.41177         0.000460      0.000871     -0.000433
      4.46549      0.94688      0.85574        -0.002230      0.001041     -0.000123
      4.67846      2.96387      2.41735         0.000044      0.001912      0.003586
      4.79770      5.93972      5.54781        -0.001064      0.001802      0.000323
      2.45212      6.65972      3.94590         0.000289      0.000424     -0.001104
      2.09520      2.55470      0.46125         0.001252      0.005315      0.000259
      3.91029      4.60034      6.14787         0.000374     -0.003338      0.000366
      3.11564      5.42156      2.98383        -0.001191     -0.004065     -0.003185
      1.24253      1.73717      1.72124         0.003393     -0.002516      0.000531
      3.94943      8.63592      5.82125        -0.000390      0.001296     -0.001786
 -----------------------------------------------------------------------------------
    total drift:                               -0.000037      0.000262     -0.000851
```

The levels, in eV, are:

```
on the mesh  k = 0.5000 0.0000 0.3333  highest filled 1.7499  lowest empty 5.5521
on the mesh  k = 0.5000 0.3333 0.0000  highest filled 1.6420  lowest empty 5.5423
```

The gap is 5.5423 − 1.7499 = 3.7924 eV.

Step 5:

```
point 1
DAV:   9    -0.152232433279E+03   -0.70613E-06   -0.31386E-06  2754   0.283E-02
   1 F= -.15223243E+03 E0= -.15223243E+03  d E =-.396510E-20
  in kB      -3.80303    -3.15895    -3.19388     0.23376    -0.52067    42.06412
  largest force 88.2 meV/Å
point 2
DAV:  10    -0.152233976590E+03   -0.38721E-06   -0.43336E-06  2482   0.199E-02
   1 F= -.15223398E+03 E0= -.15223398E+03  d E =-.531567E-24
  in kB      -3.34145    -3.17333    -3.45345     0.09439     0.14382    44.10450
  largest force 76.2 meV/Å
point 3
DAV:   9    -0.152235437029E+03    0.37361E-06   -0.37415E-06  2400   0.298E-02
   1 F= -.15223544E+03 E0= -.15223544E+03  d E =-.866968E-22
  in kB      -2.81864    -2.57209    -2.77091    -0.01262     0.22352    43.77369
  largest force 10.1 meV/Å
point 4
DAV:   8    -0.152235409202E+03    0.68659E-06   -0.34805E-06  2276   0.164E-02
   1 F= -.15223541E+03 E0= -.15223541E+03  d E =-.250941E-22
  in kB      -2.90142    -2.64313    -2.88401    -0.01577     0.18029    43.63529
  largest force 4.9 meV/Å
```

The last point's cell, positions and forces are:

```
  volume of cell :      200.48
      direct lattice vectors                 reciprocal lattice vectors
     4.442879405  0.070678027 -0.000078695     0.226208233 -0.070940435  0.025032342
     2.122083236  6.824981863  0.165165674    -0.002369871  0.148896621 -0.067736073
     0.216120877  3.060014983  6.718926756     0.000060906 -0.003661030  0.150498685

 POSITION                                       TOTAL-FORCE (eV/Angst)
 -----------------------------------------------------------------------------------
      5.14238      6.75536      4.25456        -0.000245      0.000211      0.000207
      3.87821      2.84445      3.87055        -0.000654      0.000347      0.000232
      4.75103      9.72723      6.72023         0.000056     -0.003043      0.001988
      0.53641      2.97861      5.02444         0.000956      0.002011     -0.002510
      3.00848      4.21196      4.20357        -0.000684      0.000939     -0.001581
      4.50577      6.04123      2.92913         0.000581      0.002137      0.000104
      4.87644      8.41925      4.44220         0.000434     -0.000156      0.000873
      4.48191      0.96058      0.86337        -0.002173     -0.001301      0.002674
      4.57461      3.00800      2.39752        -0.000561      0.002404     -0.000672
      4.57217      5.98608      5.54185        -0.000400      0.000830      0.001383
      2.27277      6.68525      3.95418         0.000256      0.001260      0.000755
      2.09476      2.58164      0.48434        -0.001543     -0.002946     -0.003536
      3.65254      4.66662      6.14165         0.001966     -0.003684     -0.001292
      2.93290      5.46793      2.96711         0.000265      0.001358      0.001964
      1.21411      1.78939      1.74857         0.002061     -0.001647     -0.000261
      3.79416      8.69665      5.84251        -0.000315      0.001280     -0.000328
 -----------------------------------------------------------------------------------
    total drift:                               -0.000045     -0.001162     -0.001325
```

The levels, in eV, are:

```
on the mesh  k = 0.5000 0.0000 0.3333  highest filled 1.8773  lowest empty 5.5914
```

The gap is 5.5914 − 1.8773 = 3.7141 eV.

Step 6:

```
point 1
DAV:  10    -0.151991381171E+03   -0.66737E-06   -0.16841E-06  1922   0.179E-02
   1 F= -.15199138E+03 E0= -.15199138E+03  d E =-.190328E-20
  in kB      -3.94837    -2.34543    -2.67960    -0.28271    -0.05536    51.62391
  largest force 65.3 meV/Å
point 2
DAV:  10    -0.151992942264E+03    0.49271E-07   -0.10238E-06  1412   0.150E-02
   1 F= -.15199294E+03 E0= -.15199294E+03  d E =-.327168E-18
  in kB      -2.92812    -3.12025    -3.10169     0.20071    -0.03061    52.90113
  largest force 32.2 meV/Å
point 3
DAV:   8    -0.151993496800E+03    0.47596E-06   -0.37738E-06  2748   0.218E-02
   1 F= -.15199350E+03 E0= -.15199350E+03  d E =-.229894E-18
  in kB      -2.90935    -2.73417    -2.73298     0.08366     0.22978    52.55359
  largest force 7.9 meV/Å
```

The last point's cell, positions and forces are:

```
  volume of cell :      199.97
      direct lattice vectors                 reciprocal lattice vectors
     4.444493208  0.084623042  0.000394544     0.226358029 -0.071617090  0.034804021
     2.137053139  6.857462307  0.211824977    -0.002827928  0.148849011 -0.069316883
    -0.043247574  3.117930279  6.697115029     0.000076110 -0.004703769  0.151508420

 POSITION                                       TOTAL-FORCE (eV/Angst)
 -----------------------------------------------------------------------------------
      4.96273      6.81369      4.27814         0.000540     -0.000845      0.000754
      3.75107      2.89244      3.85752         0.000335      0.001067     -0.002072
      4.59049      9.82926      6.75468        -0.002902     -0.001816      0.001336
      0.38843      3.00166      5.00830        -0.001398      0.001489      0.001705
      2.85473      4.24748      4.17905        -0.000184     -0.000211     -0.002825
      4.32317      6.12091      2.93552         0.000171     -0.000185      0.002777
      4.75418      8.48353      4.49626        -0.000180      0.000832     -0.000132
      4.49704      0.98731      0.87114         0.001784     -0.004218     -0.001559
      4.48379      3.05884      2.37933        -0.006568      0.003627      0.002325
      4.34742      6.04772      5.54607         0.002683     -0.001025      0.001542
      2.08982      6.70850      3.98223         0.000155     -0.001605      0.001846
      2.08383      2.61493      0.50332         0.002779      0.002333      0.000273
      3.38370      4.75877      6.14550        -0.002046      0.004132     -0.002544
      2.75664      5.52457      2.96373        -0.000306      0.000409     -0.002717
      1.17375      1.84886      1.77231         0.003716     -0.002486      0.002075
      3.65720      8.77038      5.88283         0.001421     -0.001498     -0.002784
 -----------------------------------------------------------------------------------
    total drift:                               -0.001316      0.000735     -0.002201
```

The levels, in eV, are:

```
on the mesh  k = 0.5000 0.0000 0.3333  highest filled 1.9724  lowest empty 5.6045
```

The gap is 5.6045 − 1.9724 = 3.6321 eV.

Step 7:

```
point 1
DAV:  10    -0.151605897410E+03   -0.77721E-06   -0.17084E-06  1830   0.127E-02
   1 F= -.15160590E+03 E0= -.15160590E+03  d E =-.410060E-51
  in kB      -4.35781    -3.94818    -1.18297     5.44468     4.01159   102.71367
  largest force 1096.3 meV/Å
point 2
DAV:  11    -0.151709358938E+03   -0.20194E-06   -0.41144E-06  2840   0.309E-02
   1 F= -.15170936E+03 E0= -.15170936E+03  d E =-.928020E-12
  in kB      -1.64964    -2.94620    -2.87086    -1.25725     1.62703    58.76769
  largest force 131.3 meV/Å
point 3
DAV:  11    -0.151711725658E+03   -0.16337E-06   -0.55644E-07  1454   0.140E-02
   1 F= -.15171173E+03 E0= -.15171173E+03  d E =-.258006E-54
  in kB      -1.94839    -1.84873    -2.06642     0.17876     0.28200    58.41830
  largest force 91.5 meV/Å
point 4
DAV:  10    -0.151715273305E+03   -0.79690E-07   -0.51502E-07  1466   0.154E-02
   1 F= -.15171527E+03 E0= -.15171527E+03  d E =-.356752E-58
  in kB      -2.64151    -2.81589    -3.09798    -0.49316     0.19559    58.45609
  largest force 36.4 meV/Å
point 5
DAV:   9    -0.151716018496E+03   -0.18972E-06   -0.35013E-06  2336   0.256E-02
   1 F= -.15171602E+03 E0= -.15171602E+03  d E =-.515401E-56
  in kB      -3.21276    -3.66906    -4.00901    -0.19924     0.26934    57.10328
  largest force 56.7 meV/Å
point 6
DAV:   7    -0.151716396769E+03    0.24154E-06   -0.29918E-06  2674   0.176E-02
   1 F= -.15171640E+03 E0= -.15171640E+03  d E =-.122527E-53
  in kB      -3.18862    -2.71508    -3.23154     0.51417     0.11041    57.14479
  largest force 23.7 meV/Å
point 7
DAV:   8    -0.151716503441E+03    0.58331E-06   -0.36632E-06  2712   0.302E-02
   1 F= -.15171650E+03 E0= -.15171650E+03  d E =-.454540E-53
  in kB      -2.78743    -2.60574    -2.77220     0.28128     0.03579    56.76748
  largest force 13.3 meV/Å
point 8
DAV:   6    -0.151716626324E+03    0.53771E-06   -0.31377E-06  2418   0.257E-02
   1 F= -.15171663E+03 E0= -.15171663E+03  d E =-.617071E-53
  in kB      -3.00152    -2.79229    -2.99087     0.49382     0.00812    56.64529
  largest force 5.5 meV/Å
```

The last point's cell, positions and forces are:

```
  volume of cell :      201.12
      direct lattice vectors                 reciprocal lattice vectors
     4.495594808  0.068324008  0.001538158     0.223502747 -0.070949701  0.045366280
     2.127162295  6.895035080  0.303618897    -0.002238345  0.148907216 -0.072324725
    -0.326602646  3.230577968  6.661448316     0.000050413 -0.006770587  0.153403483

 POSITION                                       TOTAL-FORCE (eV/Angst)
 -----------------------------------------------------------------------------------
      4.79335      6.87676      4.32393         0.000227     -0.000291     -0.001135
      3.66828      2.94596      3.85089         0.001535      0.000645      0.000854
      4.43402      9.97198      6.80691        -0.002185      0.000236     -0.000261
      0.29206      3.00799      4.94642        -0.000560     -0.000944     -0.002576
      2.75589      4.29309      4.17375         0.004706     -0.000779      0.002750
      4.11970      6.25113      2.95998        -0.000637      0.002967     -0.001373
      4.67576      8.55447      4.58344         0.001309     -0.000495     -0.000552
      4.51118      1.02197      0.88051         0.003834     -0.000664     -0.000769
      4.40012      3.13210      2.34412        -0.003523     -0.000532     -0.002073
      4.10589      6.14359      5.57067         0.002133      0.002085     -0.000093
      1.86916      6.69431      4.06529        -0.000475     -0.002757     -0.000284
      2.04600      2.66281      0.54612         0.000879     -0.000345      0.002576
      3.05334      4.92383      6.16570        -0.005017      0.000402      0.001657
      2.57760      5.58983      2.98884        -0.002734      0.000035     -0.001057
      1.07538      1.93911      1.80675         0.000381     -0.001180      0.000988
      3.54499      8.85945      5.94401         0.000127      0.001617      0.001349
 -----------------------------------------------------------------------------------
    total drift:                                0.000337     -0.001685      0.000427
```

The levels, in eV, are:

```
on the mesh  k = 0.5000 0.0000 0.3333  highest filled 1.9907  lowest empty 5.5203
```

The gap is 5.5203 − 1.9907 = 3.5296 eV.

Step 8:

```
point 1
DAV:  10    -0.151306174362E+03   -0.70265E-06   -0.17957E-06  1900   0.128E-02
   1 F= -.15130617E+03 E0= -.15130617E+03  d E =-.184207E-35
  in kB      -3.53381    -3.53930    -1.06717     4.99489     3.45693   106.84050
  largest force 1084.6 meV/Å
point 2
DAV:  12    -0.151408599474E+03   -0.75986E-06   -0.21619E-06  1952   0.125E-02
   1 F= -.15140860E+03 E0= -.15140860E+03  d E =-.862409E-23
  in kB      -4.46183    -5.15331    -3.42589     1.73883     1.13274    61.61269
  largest force 197.5 meV/Å
point 3
DAV:  12    -0.151401494912E+03   -0.34981E-06   -0.14337E-06  1640   0.122E-02
   1 F= -.15140149E+03 E0= -.15140149E+03  d E =-.699614E-21
  in kB      -0.53774    -1.47960    -2.64758    -2.19234     0.58752    60.73040
  largest force 258.3 meV/Å
point 4
DAV:  11    -0.151416687548E+03   -0.26017E-07   -0.32049E-06  2470   0.302E-02
   1 F= -.15141669E+03 E0= -.15141669E+03  d E =-.341877E-19
  in kB      -2.16850    -2.01375    -2.26185    -0.16033     0.58360    63.02858
  largest force 60.8 meV/Å
point 5
DAV:  10    -0.151418019526E+03   -0.61927E-06   -0.78571E-06  3996   0.264E-02
   1 F= -.15141802E+03 E0= -.15141802E+03  d E =-.549646E-19
  in kB      -2.68565    -4.12646    -3.99236    -0.47085     0.56907    61.54973
  largest force 169.4 meV/Å
point 6
DAV:   9    -0.151419806652E+03   -0.12670E-06   -0.11244E-06  1622   0.123E-02
   1 F= -.15141981E+03 E0= -.15141981E+03  d E =-.376766E-17
  in kB      -3.19125    -3.43532    -3.58495     0.00217     0.20447    60.82297
  largest force 36.0 meV/Å
point 7
DAV:  10    -0.151421251883E+03    0.47394E-06   -0.54085E-06  2598   0.212E-02
   1 F= -.15142125E+03 E0= -.15142125E+03  d E =-.124676E-13
  in kB      -3.72611    -3.43002    -3.35487     0.40566    -0.00581    59.23437
  largest force 36.4 meV/Å
point 8
DAV:  12    -0.151425597067E+03   -0.22394E-06   -0.99721E-07  1508   0.133E-02
   1 F= -.15142560E+03 E0= -.15142560E+03  d E =-.183690E-11
  in kB      -7.22532    -6.01194    -3.91303     1.45795    -0.32329    53.93091
  largest force 120.5 meV/Å
point 9
DAV:  12    -0.151423113384E+03   -0.45226E-06   -0.20569E-06  1722   0.131E-02
   1 F= -.15142311E+03 E0= -.15142311E+03  d E =-.250983E-31
  in kB     -12.00530    -9.28631    -3.94408     2.03524    -0.75227    48.76123
  largest force 262.4 meV/Å
point 10
DAV:  11    -0.151428669172E+03   -0.36383E-07   -0.19698E-06  2028   0.252E-02
   1 F= -.15142867E+03 E0= -.15142867E+03  d E =-.871997E-48
  in kB      -4.27556    -2.58498    -2.66499     1.22740    -0.01477    53.34341
  largest force 63.1 meV/Å
point 11
DAV:  11    -0.151431732702E+03   -0.43532E-06   -0.77915E-07  1474   0.144E-02
   1 F= -.15143173E+03 E0= -.15143173E+03  d E =-.207266E-38
  in kB      -3.29861    -2.43076    -3.05269     1.10939     0.15421    51.30177
  largest force 56.6 meV/Å
point 12
DAV:  12    -0.151432720238E+03   -0.18615E-06   -0.27254E-06  2202   0.130E-02
   1 F= -.15143272E+03 E0= -.15143272E+03  d E =-.712629E-27
  in kB      -3.98015    -3.83897    -3.36548     0.68349    -0.31970    48.16756
  largest force 101.1 meV/Å
point 13
DAV:  10    -0.151433653855E+03    0.15534E-07   -0.17706E-06  1716   0.147E-02
   1 F= -.15143365E+03 E0= -.15143365E+03  d E =-.375604E-32
  in kB      -2.69069    -2.74719    -2.86344     0.94406    -0.21953    49.47131
  largest force 32.3 meV/Å
point 14
DAV:   9    -0.151433812931E+03   -0.14881E-06   -0.12252E-06  1718   0.998E-03
   1 F= -.15143381E+03 E0= -.15143381E+03  d E =-.938701E-31
  in kB      -3.03357    -2.60338    -3.08364     1.21837    -0.08336    49.28211
  largest force 25.4 meV/Å
point 15
DAV:  10    -0.151433913367E+03    0.22990E-06   -0.84149E-07  1700   0.103E-02
   1 F= -.15143391E+03 E0= -.15143391E+03  d E =-.494148E-29
  in kB      -3.18488    -2.79357    -3.14849     1.26340    -0.15668    48.93429
  largest force 15.7 meV/Å
```

The last point's cell, positions and forces are:

```
  volume of cell :      201.29
      direct lattice vectors                 reciprocal lattice vectors
     4.585111338  0.001562604  0.004572906     0.218062049 -0.069635209  0.059051524
     2.053969609  6.948526003  0.609116217     0.000029765  0.151047379 -0.081458639
    -0.653636039  3.575927361  6.630542882    -0.000153126 -0.013827974  0.158259702

 POSITION                                       TOTAL-FORCE (eV/Angst)
 -----------------------------------------------------------------------------------
      4.57173      7.05355      4.53215         0.005173      0.000780      0.000179
      3.68380      3.14063      3.83909         0.004539     -0.003878      0.001886
      4.31550     10.24824      7.06013        -0.001607      0.002988      0.006173
      0.33225      3.14124      4.81553         0.000699     -0.002805      0.003528
      2.80180      4.44991      4.20727         0.000763      0.002954     -0.004151
      3.77431      6.65459      3.14817        -0.000112     -0.004284      0.000360
      4.68057      8.73944      4.85865         0.004868      0.000219      0.001022
      4.34038      1.12944      1.06985        -0.004675      0.002644     -0.002545
      4.31994      3.40276      2.29425         0.005155     -0.006992     -0.001935
      3.74071      6.43297      5.73436         0.003297      0.001910      0.000228
      1.46787      6.44918      4.44408        -0.005195      0.004225     -0.004963
      1.90734      2.68095      0.63055        -0.008424     -0.003563      0.009115
      2.56967      5.28581      6.20471        -0.010419     -0.008215      0.008328
      2.35115      5.75150      3.14144         0.000334      0.003003      0.003030
      0.84458      2.15578      1.90552         0.005617      0.008929     -0.009702
      3.49291      9.08617      6.18631        -0.000014      0.002087     -0.010552
 -----------------------------------------------------------------------------------
    total drift:                                0.000196     -0.000805     -0.000031
```

The levels, in eV, are:

```
on the mesh  k = 0.0000 0.0000 0.0000  highest filled 2.2113  lowest empty 5.6817
on the mesh  k = 0.5000 0.0000 0.3333  highest filled 2.1015  lowest empty 5.4502
```

The gap is 5.4502 − 2.2113 = 3.2389 eV.

The table follows the longest of each kind of bond that the unstrained crystal has, which are the contacts within 1.2 times an atom's nearest distance and under 1 Å longer than the sum of the covalent radii, or else under 1.1 times that sum, counting only a cation's distances to anions. Together, the steps are:

| strain (%) | stress (GPa) | energy (meV/atom) | volume (Å³/atom) | space group | gap on the mesh (eV) | longest Be–O (Å) | longest Se–O (Å) | longest Ti–O (Å) |
| --- | --- | --- | --- | --- | --- | --- | --- | --- |
| 0.00 | -0.009 | 0.00 | 13.234 | P1 | 3.880 | 1.683 | 1.775 | 2.205 |
| 3.99 | 0.628 | 0.99 | 13.061 | P1 | 3.885 | 1.687 | 1.781 | 2.211 |
| 7.91 | 1.405 | 4.27 | 12.881 | P1 | 3.885 | 1.691 | 1.786 | 2.232 |
| 11.77 | 2.311 | 10.23 | 12.721 | P1 | 3.857 | 1.693 | 1.789 | 2.263 |
| 15.56 | 3.337 | 19.20 | 12.610 | P1 | 3.792 | 1.709 | 1.791 | 2.308 |
| 19.33 | 4.364 | 31.34 | 12.530 | P1 | 3.714 | 1.730 | 1.791 | 2.372 |
| 23.13 | 5.255 | 46.46 | 12.498 | P1 | 3.632 | 1.753 | 1.791 | 2.488 |
| 27.23 | 5.665 | 63.76 | 12.570 | P1 | 3.530 | 1.759 | 1.795 | 2.811 |
| 31.65 | 4.893 | 81.43 | 12.581 | P1 | 3.239 | 1.763 | 1.815 | 3.467 |

In the relaxed steps the other five stresses stay within 0.122 GPa of the unstrained cell's. The first step's rise in stress over its strain is 16.0 GPa, where the elastic tensor, calculated separately, gives 14.5 for a very small one. The work of a step is the mean of stress times volume at its two ends, times its logarithmic strain, summed over the components. Up to step 7 that comes to 63.7 meV per atom, against a rise in energy of 63.8.

The highest stress is 5.66 GPa, at step 7, so the peak lies at a strain between 23.1 and 31.6%. If the curve bends downwards, no step rises by more than the one before it, so the peak is at most 2 × 5.255 − 4.364 = 6.15 GPa. The strength is then 5.66 to 6.15 GPa. At step 8 the bond that has stretched most in proportion, which need not be the longest, is Ti–O, from 2.20 Å at rest to 3.47.

### All the loads

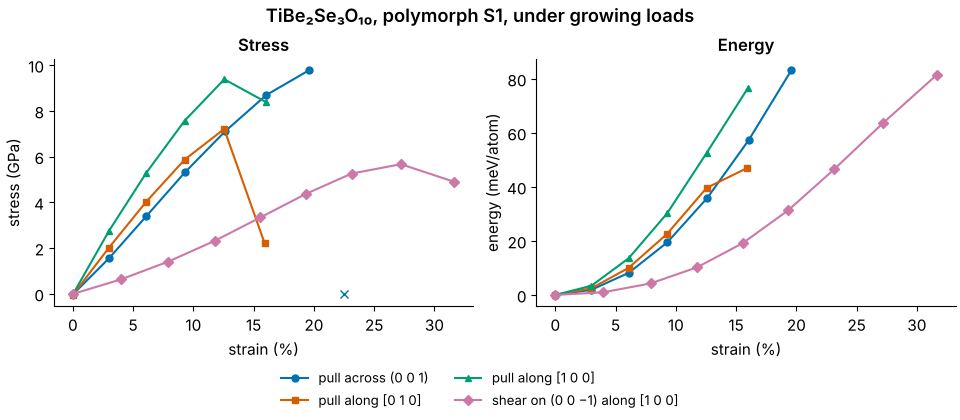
The stress (left) and the energy (right) of polymorph S1 along each load, with the other strains and the atoms relaxed at every step. A curve's peak, which lies near its highest point, is its ideal strength. A curve that ends without a peak gives only a lower bound on its strength. A cross at zero stress marks the strain of a further step, which isn't drawn since its atoms didn't settle.

In the pull across (0 0 1), the atoms were still moving when the last step stopped, with a force of 518 meV/Å. By then the volume had changed by +3.9% in that step, so the structure may have been changing into another. These strengths are for a perfect crystal at 0 K, with its symmetry kept, and along these loads alone. The weakest direction may be another, and vibrations and flaws would lower them all. Their ranges come from the steps' size alone, and leave out the k-mesh and the functional's error.

## Vibrations at the zone centre, in DFT: polymorph S1 of TiBe2Se3O10

### The relaxed cell

Frequencies are curvatures of the energy at its minimum, and a low one moves a lot with a small error in the structure. So the cell and the atoms were relaxed again with the settings that give the forces: r²SCAN+rVV10 in our DFT code, with projector-augmented waves up to 500 eV and a mesh of 6×4×4 k-points through Γ. All the runs here are without spin polarisation or spin–orbit coupling. Our DFT code's steps follow, between which the energy can also shift slightly as the basis follows the cell. The aim was forces under 0.004 eV/Å and stresses under 0.01 GPa.

| Step | Energy above the lowest (meV/atom) | Largest force component (eV/Å) | Pressure (GPa) |
| --- | --- | --- | --- |
| 1 | 0.140 | 0.1175 | -0.428 |
| 2 | 0.043 | 0.0582 | -0.203 |
| 3 | 0.003 | 0.0163 | 0.018 |
| 4 | 0.000 | 0.0082 | 0.014 |
| 5 | 0.001 | 0.0052 | 0.002 |
| 6 | 0.001 | 0.0022 | -0.001 |
| 7 | 0.016 | 0.0021 | -0.001 |

The volume went from 13.251 to 13.218 Å³ per atom. The total energy at rest is -1550.3719 eV per atom, which compares only with runs of the same build and settings. The space group is P1 and the point group 1. The gap on this mesh is 3.83 eV. The primitive cell that it returned, averaged over that symmetry, has these vectors, as rows in Å. They fix the Cartesian axes x, y and z of every tensor below:

```
 4.5092  -0.0012  -0.0025
 2.0584   6.7037  -0.0016
 1.5485   2.8400   6.9946
```

| Atom | Fractional coordinates in the primitive cell |
| --- | --- |
| Be1 | 0.82471 0.70836 0.61862 |
| Be2 | 0.78199 0.14460 0.58435 |
| O1 | 0.48035 0.98670 0.96311 |
| O2 | 0.02139 0.10751 0.74087 |
| O3 | 0.51251 0.33509 0.63646 |
| O4 | 0.75116 0.67891 0.43484 |
| O5 | 0.61841 0.94184 0.63732 |
| O6 | 0.87445 0.10131 0.11539 |
| O7 | 0.90305 0.25273 0.36698 |
| O8 | 0.74969 0.51742 0.81076 |
| O9 | 0.18032 0.72632 0.57762 |
| O10 | 0.26970 0.34725 0.05004 |
| Ti1 | 0.65075 0.27542 0.89789 |
| Se1 | 0.43805 0.59097 0.44919 |
| Se2 | 0.14414 0.13141 0.22515 |
| Se3 | 0.33549 0.89659 0.83743 |

### Displaced cells and force constants

Each atom that symmetry doesn't relate to an earlier one was moved by 0.015 Å, in as many directions as its site's symmetry needs, and in both senses unless symmetry turns one into the other. That takes 96 cells, where there would be 96 without symmetry. Our DFT code returned these energies in eV (at zero smearing) and forces along x, y and z in eV/Å, with the shifts in Å:

```
at rest; energy -24805.950370
Be1 -0.00017 0.00032 -0.00002
Be2 -0.00010 -0.00008 -0.00039
O1 -0.00047 -0.00076 0.00023
O2 0.00121 -0.00105 0.00024
O3 -0.00026 0.00041 -0.00023
O4 0.00042 0.00010 -0.00015
O5 -0.00015 -0.00004 0.00004
O6 0.00004 0.00034 -0.00019
O7 0.00006 -0.00004 -0.00018
O8 -0.00045 -0.00099 -0.00018
O9 -0.00002 -0.00025 -0.00004
O10 0.00007 -0.00016 -0.00054
Ti1 0.00039 0.00211 0.00076
Se1 -0.00005 -0.00023 0.00082
Se2 -0.00055 -0.00068 0.00023
Se3 -0.00001 0.00100 -0.00038

Be1 moved by 0.01500 0.00000 -0.00001; energy -24805.948433
Be1 -0.26063 -0.01608 0.03622
Be2 -0.00520 0.00094 0.00243
O1 -0.00103 -0.00044 0.00331
O2 0.00126 -0.00060 -0.00268
O3 -0.01028 0.01066 -0.00755
O4 0.00781 0.00668 0.01932
O5 0.02446 -0.00581 -0.00269
O6 0.00314 -0.00064 0.00351
O7 -0.00029 0.00075 0.00087
O8 0.02474 0.00045 -0.01914
O9 0.11328 0.01433 -0.00466
O10 -0.00190 -0.00056 0.00313
Ti1 0.01115 0.01741 -0.00734
Se1 0.08129 -0.01630 -0.00554
Se2 -0.00240 0.00163 -0.00811
Se3 0.01458 -0.01239 -0.01106

Be1 moved by -0.01500 0.00000 0.00001; energy -24805.948517
Be1 0.24463 0.01838 -0.03107
Be2 0.00492 -0.00115 -0.00318
O1 0.00004 -0.00111 -0.00275
O2 0.00108 -0.00148 0.00314
O3 0.00963 -0.00968 0.00702
O4 -0.00736 -0.00753 -0.02124
O5 -0.02475 0.00583 0.00280
O6 -0.00301 0.00132 -0.00385
O7 0.00041 -0.00080 -0.00123
O8 -0.02517 -0.00261 0.01893
O9 -0.09850 -0.01507 0.00161
O10 0.00199 0.00025 -0.00414
Ti1 -0.01016 -0.01316 0.00886
Se1 -0.08072 0.01509 0.00631
Se2 0.00123 -0.00296 0.00845
Se3 -0.01430 0.01467 0.01035

Be1 moved by 0.00440 0.01434 0.00000; energy -24805.948703
Be1 -0.08827 -0.20622 0.00493
Be2 0.00696 0.02778 -0.00878
O1 -0.00858 -0.01777 -0.01090
O2 0.01085 -0.01908 -0.00220
O3 -0.00240 -0.01104 0.00507
O4 0.00289 0.03266 0.03295
O5 0.01421 0.06173 -0.01674
O6 0.00492 -0.00357 0.00643
O7 -0.00311 -0.00211 0.00708
O8 0.00769 0.02904 -0.03442
O9 0.03410 0.03605 0.00458
O10 -0.00458 -0.00037 0.00625
Ti1 0.01975 0.04723 -0.02529
Se1 0.03229 0.00835 0.00118
Se2 0.00029 0.00116 -0.01156
Se3 -0.02705 0.01614 0.04142

Be1 moved by -0.00440 -0.01434 0.00000; energy -24805.948714
Be1 0.09290 0.20142 -0.00588
Be2 -0.00725 -0.02756 0.00797
O1 0.00760 0.01615 0.01134
O2 -0.00852 0.01699 0.00265
O3 0.00197 0.01178 -0.00546
O4 -0.00346 -0.03365 -0.03601
O5 -0.01637 -0.05436 0.01742
O6 -0.00482 0.00426 -0.00680
O7 0.00320 0.00202 -0.00736
O8 -0.00945 -0.03186 0.03722
O9 -0.03416 -0.03688 -0.00465
O10 0.00470 0.00005 -0.00732
Ti1 -0.01907 -0.04309 0.02701
Se1 -0.03300 -0.00853 -0.00001
Se2 -0.00132 -0.00258 0.01197
Se3 0.02703 -0.01416 -0.04208

Be1 moved by 0.00301 0.00553 0.01361; energy -24805.948595
Be1 -0.02213 -0.08028 -0.22129
Be2 0.00194 0.01430 -0.00771
O1 -0.00048 -0.00331 -0.00112
O2 0.00458 -0.00758 0.00312
O3 0.00342 -0.01831 0.02636
O4 0.00881 0.03578 0.08227
O5 0.00300 0.01641 0.01920
O6 -0.00482 0.00333 -0.01144
O7 0.00088 -0.00534 -0.00203
O8 -0.00269 -0.00529 0.07188
O9 0.00497 0.02359 0.02951
O10 0.00471 0.00113 -0.01055
Ti1 -0.01840 -0.01986 0.00513
Se1 0.03495 0.02665 -0.01464
Se2 -0.00253 -0.00602 0.01601
Se3 -0.01626 0.02478 0.01531

Be1 moved by -0.00301 -0.00553 -0.01361; energy -24805.948535
Be1 0.03147 0.08846 0.22871
Be2 -0.00215 -0.01451 0.00694
O1 -0.00044 0.00175 0.00168
O2 -0.00224 0.00551 -0.00261
O3 -0.00378 0.01915 -0.02686
O4 -0.01384 -0.04164 -0.09273
O5 -0.00365 -0.01574 -0.01899
O6 0.00490 -0.00268 0.01112
O7 -0.00076 0.00529 0.00165
O8 0.00037 0.00102 -0.06946
O9 -0.00639 -0.02417 -0.02963
O10 -0.00461 -0.00142 0.00950
Ti1 0.01919 0.02407 -0.00378
Se1 -0.03561 -0.02724 0.01626
Se2 0.00147 0.00467 -0.01552
Se3 0.01603 -0.02252 -0.01626

Be2 moved by 0.01500 0.00000 -0.00001; energy -24805.949147
Be1 -0.00522 0.00928 -0.00030
Be2 -0.16292 0.00293 0.03350
O1 -0.00695 -0.00016 0.00284
O2 0.03272 0.01601 0.01492
O3 0.03133 -0.01932 -0.00954
O4 0.00504 -0.00006 -0.00304
O5 0.02527 0.02212 0.00920
O6 0.00494 0.00203 0.00374
O7 0.02223 0.00164 -0.03142
O8 -0.00054 -0.00792 0.00622
O9 -0.00427 0.00917 0.00197
O10 -0.00183 -0.00088 0.00157
Ti1 -0.01618 0.01524 -0.01038
Se1 0.00103 -0.01642 0.01466
Se2 0.00998 -0.01275 -0.01494
Se3 0.06536 -0.02094 -0.01897

Be2 moved by -0.01500 0.00000 0.00001; energy -24805.949153
Be1 0.00490 -0.00869 0.00024
Be2 0.16216 -0.00152 -0.04027
O1 0.00621 -0.00139 -0.00233
O2 -0.02601 -0.01783 -0.01072
O3 -0.03240 0.02181 0.00948
O4 -0.00417 0.00025 0.00276
O5 -0.02831 -0.02528 -0.00796
O6 -0.00490 -0.00137 -0.00414
O7 -0.02256 -0.00184 0.03123
O8 -0.00032 0.00596 -0.00662
O9 0.00419 -0.00951 -0.00204
O10 0.00209 0.00055 -0.00278
Ti1 0.01676 -0.01113 0.01181
Se1 -0.00109 0.01591 -0.01294
Se2 -0.01117 0.01140 0.01526
Se3 -0.06543 0.02267 0.01904

Be2 moved by 0.00440 0.01434 0.00000; energy -24805.948812
Be1 -0.00074 0.03017 0.00381
Be2 -0.04069 -0.20374 0.00113
O1 0.00273 0.01185 0.00534
O2 0.00872 0.04171 0.01290
O3 -0.01646 0.05066 0.01205
O4 -0.00425 -0.01087 -0.00210
O5 0.01651 0.05933 0.01498
O6 -0.00015 0.00436 -0.00019
O7 0.00758 0.02363 -0.02689
O8 -0.00291 -0.01142 0.00007
O9 0.00660 -0.02025 -0.00811
O10 0.00025 -0.00011 -0.00246
Ti1 0.00681 0.00473 0.03185
Se1 -0.01006 0.04486 -0.01692
Se2 -0.00321 -0.00010 0.01345
Se3 0.02923 -0.02482 -0.03889

Be2 moved by -0.00440 -0.01434 0.00000; energy -24805.948791
Be1 0.00022 -0.02984 -0.00372
Be2 0.05060 0.20561 -0.00708
O1 -0.00358 -0.01346 -0.00489
O2 -0.00623 -0.04412 -0.01214
O3 0.01323 -0.04524 -0.01142
O4 0.00515 0.01104 0.00183
O5 -0.02286 -0.06590 -0.01273
O6 0.00015 -0.00369 -0.00022
O7 -0.00797 -0.02429 0.02760
O8 0.00210 0.00950 -0.00053
O9 -0.00680 0.02005 0.00807
O10 0.00001 -0.00025 0.00121
Ti1 -0.00614 -0.00059 -0.02990
Se1 0.00960 -0.04506 0.01843
Se2 0.00211 -0.00088 -0.01286
Se3 -0.02962 0.02711 0.03836

Be2 moved by 0.00301 0.00553 0.01361; energy -24805.948478
Be1 0.00173 0.00396 -0.00290
Be2 -0.00274 -0.08684 -0.24118
O1 -0.00365 -0.00544 -0.01432
O2 0.02698 0.02747 0.03540
O3 -0.01214 0.02729 0.04065
O4 -0.00406 -0.00319 0.00292
O5 -0.00111 0.02879 0.03337
O6 -0.01433 -0.00529 -0.02267
O7 -0.01324 -0.01397 0.09378
O8 0.00028 -0.00187 -0.00312
O9 0.00354 -0.00942 0.00269
O10 0.01157 -0.00198 -0.02290
Ti1 -0.00382 0.03626 0.04974
Se1 0.00317 0.00733 -0.01773
Se2 -0.01240 0.03347 0.05888
Se3 0.02018 -0.03658 0.00742

Be2 moved by -0.00301 -0.00553 -0.01361; energy -24805.948478
Be1 -0.00209 -0.00328 0.00293
Be2 -0.00582 0.08331 0.24619
O1 0.00301 0.00399 0.01483
O2 -0.01981 -0.02906 -0.03104
O3 0.01086 -0.02520 -0.04108
O4 0.00494 0.00342 -0.00328
O5 0.00101 -0.02865 -0.03323
O6 0.01441 0.00592 0.02241
O7 0.01680 0.01472 -0.10358
O8 -0.00116 -0.00017 0.00282
O9 -0.00364 0.00904 -0.00283
O10 -0.01130 0.00161 0.02170
Ti1 0.00453 -0.03136 -0.04792
Se1 -0.00318 -0.00801 0.01969
Se2 0.01160 -0.03480 -0.05912
Se3 -0.02019 0.03851 -0.00846

O1 moved by 0.01500 0.00000 -0.00001; energy -24805.948527
Be1 -0.00071 -0.00799 0.00349
Be2 -0.00663 0.00524 -0.00474
O1 -0.24406 -0.15569 -0.12024
O2 0.05830 -0.01751 0.01094
O3 0.00071 0.00026 -0.00476
O4 0.00040 0.00089 0.00040
O5 -0.02220 -0.00869 0.00566
O6 0.02360 -0.00568 0.00218
O7 -0.00347 0.00304 0.00726
O8 0.00905 0.02275 -0.01572
O9 -0.00031 0.00489 0.00437
O10 0.00003 0.00517 0.00079
Ti1 -0.01607 -0.00874 0.01940
Se1 0.00399 -0.00140 -0.00264
Se2 0.00792 -0.00875 -0.01049
Se3 0.18941 0.17219 0.10410

O1 moved by -0.01500 0.00000 0.00001; energy -24805.948504
Be1 0.00037 0.00857 -0.00343
Be2 0.00654 -0.00538 0.00398
O1 0.25052 0.16329 0.13055
O2 -0.05597 0.01497 -0.01139
O3 -0.00131 0.00046 0.00439
O4 0.00043 -0.00070 -0.00071
O5 0.02228 0.00898 -0.00549
O6 -0.02344 0.00668 -0.00216
O7 0.00363 -0.00316 -0.00765
O8 -0.00968 -0.02435 0.01512
O9 0.00029 -0.00543 -0.00452
O10 -0.00001 -0.00551 -0.00184
Ti1 0.01700 0.01357 -0.01781
Se1 -0.00411 0.00099 0.00435
Se2 -0.00904 0.00772 0.01109
Se3 -0.19752 -0.18072 -0.11447

O1 moved by 0.00440 0.01434 0.00000; energy -24805.947903
Be1 -0.00002 -0.01924 0.00526
Be2 -0.00146 0.01397 -0.01201
O1 -0.21907 -0.27384 -0.16528
O2 0.03025 -0.05206 0.00308
O3 0.00149 0.00599 -0.02053
O4 0.00238 0.00392 -0.00042
O5 -0.02033 0.00263 0.03467
O6 0.00608 0.00221 0.00796
O7 -0.00828 0.00738 0.01270
O8 0.01423 0.03888 -0.02486
O9 -0.00127 0.00871 0.00826
O10 0.00350 0.02624 0.01016
Ti1 -0.02415 -0.00725 0.03753
Se1 0.00519 -0.00726 0.00110
Se2 0.00896 -0.01016 -0.02055
Se3 0.20246 0.25985 0.12296

O1 moved by -0.00440 -0.01434 0.00000; energy -24805.947869
Be1 -0.00034 0.01974 -0.00515
Be2 0.00123 -0.01410 0.01088
O1 0.23148 0.28082 0.18076
O2 -0.02743 0.05040 -0.00224
O3 -0.00205 -0.00527 0.01984
O4 -0.00152 -0.00371 0.00003
O5 0.02032 -0.00223 -0.03472
O6 -0.00536 -0.00179 -0.00806
O7 0.00835 -0.00737 -0.01292
O8 -0.01475 -0.03982 0.02400
O9 0.00123 -0.00926 -0.00840
O10 -0.00343 -0.02558 -0.01073
Ti1 0.02621 0.01321 -0.03616
Se1 -0.00531 0.00682 0.00067
Se2 -0.00986 0.00898 0.02083
Se3 -0.21881 -0.27086 -0.13863

O1 moved by 0.00301 0.00553 0.01361; energy -24805.947526
Be1 0.00260 -0.01921 0.00485
Be2 0.00113 0.00990 -0.02206
O1 -0.21297 -0.24212 -0.26785
O2 0.03303 -0.02240 0.01516
O3 0.00126 -0.01306 0.01060
O4 0.00000 0.00324 0.00467
O5 -0.00402 0.03531 0.04357
O6 -0.00096 0.00923 0.00261
O7 -0.01049 0.01118 0.01470
O8 0.00844 0.02184 -0.01548
O9 -0.00113 0.00444 0.00510
O10 0.00361 0.01759 -0.00018
Ti1 -0.01747 -0.00550 0.04284
Se1 0.00152 0.00061 -0.00977
Se2 0.00855 -0.01412 -0.01235
Se3 0.18686 0.20305 0.18358

O1 moved by -0.00301 -0.00553 -0.01361; energy -24805.947411
Be1 -0.00293 0.02009 -0.00502
Be2 -0.00135 -0.01012 0.02107
O1 0.23229 0.25851 0.28286
O2 -0.03139 0.02037 -0.01470
O3 -0.00180 0.01388 -0.01091
O4 0.00082 -0.00312 -0.00496
O5 0.00359 -0.03669 -0.04498
O6 0.00115 -0.00858 -0.00307
O7 0.01043 -0.01095 -0.01495
O8 -0.00930 -0.02372 0.01525
O9 0.00111 -0.00504 -0.00521
O10 -0.00347 -0.01750 -0.00104
Ti1 0.01838 0.00988 -0.04135
Se1 -0.00162 -0.00096 0.01138
Se2 -0.00938 0.01265 0.01308
Se3 -0.20657 -0.21871 -0.19743

O2 moved by 0.01500 0.00000 -0.00001; energy -24805.948442
Be1 -0.00009 0.01048 -0.00042
Be2 0.02719 -0.00153 0.01722
O1 0.05694 0.01170 0.01851
O2 -0.25862 0.10566 -0.11296
O3 0.04303 -0.02452 0.01881
O4 -0.00119 -0.00198 -0.00075
O5 0.04933 -0.00996 -0.00662
O6 -0.00072 0.00386 0.00174
O7 -0.00105 0.00534 0.01187
O8 -0.00286 -0.01209 0.00078
O9 0.00252 -0.00684 -0.00232
O10 0.00719 0.00176 -0.00542
Ti1 -0.00648 0.00263 0.01688
Se1 0.00365 0.00844 -0.00603
Se2 0.00198 -0.01096 -0.00466
Se3 0.07913 -0.08200 0.05338

O2 moved by -0.01500 0.00000 0.00001; energy -24805.948417
Be1 -0.00027 -0.00973 0.00031
Be2 -0.03154 0.00085 -0.02221
O1 -0.05734 -0.01357 -0.01690
O2 0.25881 -0.09963 0.11292
O3 -0.04419 0.02620 -0.01990
O4 0.00207 0.00216 0.00042
O5 -0.04924 0.00874 0.00652
O6 0.00078 -0.00328 -0.00233
O7 0.00129 -0.00541 -0.01207
O8 0.00209 0.01019 -0.00122
O9 -0.00256 0.00640 0.00228
O10 -0.00711 -0.00207 0.00434
Ti1 0.00664 0.00193 -0.01502
Se1 -0.00376 -0.00890 0.00766
Se2 -0.00293 0.00952 0.00511
Se3 -0.07278 0.07659 -0.04988

O2 moved by 0.00440 0.01434 0.00000; energy -24805.949166
Be1 0.00028 -0.01491 0.00028
Be2 0.02445 0.03797 0.01580
O1 0.00101 -0.04331 0.00526
O2 0.02211 -0.17418 0.00240
O3 -0.00923 0.01124 -0.01396
O4 0.00141 0.00363 -0.00003
O5 0.00309 0.00455 0.01375
O6 0.00394 0.00064 0.01267
O7 -0.00134 -0.00299 0.00742
O8 -0.00434 0.02503 0.00094
O9 -0.00245 0.00900 0.00383
O10 -0.00932 -0.00105 0.00950
Ti1 0.02027 0.00628 -0.01350
Se1 0.00093 -0.01102 0.00708
Se2 -0.00415 0.00102 -0.00881
Se3 -0.04670 0.14808 -0.04261

O2 moved by -0.00440 -0.01434 0.00000; energy -24805.949193
Be1 -0.00061 0.01547 -0.00029
Be2 -0.02513 -0.03722 -0.01730
O1 -0.00145 0.04219 -0.00468
O2 -0.02216 0.17126 -0.00355
O3 0.00871 -0.01043 0.01333
O4 -0.00054 -0.00341 -0.00027
O5 -0.00361 -0.00446 -0.01381
O6 -0.00386 -0.00003 -0.01293
O7 0.00148 0.00297 -0.00753
O8 0.00337 -0.02650 -0.00130
O9 0.00242 -0.00958 -0.00393
O10 0.00929 0.00076 -0.01040
Ti1 -0.01999 -0.00135 0.01544
Se1 -0.00111 0.01056 -0.00545
Se2 0.00311 -0.00243 0.00914
Se3 0.05005 -0.14783 0.04353

O2 moved by 0.00301 0.00553 0.01361; energy -24805.948883
Be1 -0.00261 -0.00621 0.00408
Be2 0.02116 0.02249 0.03318
O1 0.01544 -0.01704 0.01667
O2 -0.11229 -0.02480 -0.18270
O3 0.01090 -0.01234 -0.00229
O4 -0.00075 -0.00064 -0.00010
O5 0.01640 0.02191 -0.01730
O6 0.00975 0.01281 0.02824
O7 0.00521 0.01065 0.04055
O8 0.00004 0.00708 -0.00540
O9 -0.00097 0.00266 0.00070
O10 -0.00653 0.00096 0.00987
Ti1 0.00557 0.00554 0.02269
Se1 0.00286 0.00327 -0.00380
Se2 -0.00280 -0.01673 -0.02666
Se3 0.03861 -0.00962 0.08229

O2 moved by -0.00301 -0.00553 -0.01361; energy -24805.948858
Be1 0.00231 0.00672 -0.00419
Be2 -0.02645 -0.02297 -0.03756
O1 -0.01581 0.01488 -0.01612
O2 0.12121 0.02189 0.18704
O3 -0.01165 0.01327 0.00179
O4 0.00162 0.00086 -0.00018
O5 -0.01682 -0.02194 0.01766
O6 -0.00964 -0.01187 -0.02789
O7 -0.00532 -0.01066 -0.04164
O8 -0.00095 -0.00879 0.00502
O9 0.00090 -0.00320 -0.00078
O10 0.00676 -0.00126 -0.01103
Ti1 -0.00552 -0.00047 -0.02081
Se1 -0.00303 -0.00380 0.00547
Se2 0.00141 0.01546 0.02731
Se3 -0.03906 0.01188 -0.08407

O3 moved by 0.01500 0.00000 -0.00001; energy -24805.949294
Be1 -0.01013 0.00108 0.00591
Be2 0.03184 -0.02635 -0.01007
O1 0.00053 0.00080 0.00107
O2 0.04505 -0.02420 0.01251
O3 -0.14326 0.04339 -0.02191
O4 -0.00783 0.01286 -0.02308
O5 0.00082 0.00373 -0.00448
O6 0.00714 -0.00330 0.00574
O7 0.00419 -0.00779 -0.01098
O8 0.01086 0.01518 0.00506
O9 0.00517 -0.02419 0.00048
O10 -0.00193 0.00008 -0.00030
Ti1 0.02041 0.01143 0.01476
Se1 0.04660 -0.00412 0.02668
Se2 -0.00517 0.00051 -0.00481
Se3 -0.00430 0.00087 0.00343

O3 moved by -0.01500 0.00000 0.00001; energy -24805.949304
Be1 0.00977 -0.00046 -0.00579
Be2 -0.03189 0.02426 0.00889
O1 -0.00149 -0.00231 -0.00059
O2 -0.04217 0.02132 -0.01152
O3 0.14218 -0.03986 0.01929
O4 0.00874 -0.01243 0.02260
O5 -0.00106 -0.00372 0.00448
O6 -0.00707 0.00397 -0.00614
O7 -0.00413 0.00765 0.01057
O8 -0.01165 -0.01672 -0.00523
O9 -0.00509 0.02394 -0.00073
O10 0.00201 -0.00041 -0.00073
Ti1 -0.01957 -0.00716 -0.01235
Se1 -0.04695 0.00284 -0.02392
Se2 0.00408 -0.00184 0.00518
Se3 0.00426 0.00091 -0.00401

O3 moved by 0.00440 0.01434 0.00000; energy -24805.948255
Be1 0.00662 -0.01380 -0.01439
Be2 -0.00876 0.04415 0.00628
O1 -0.00029 0.00532 -0.01585
O2 -0.01036 0.01065 -0.01178
O3 -0.00355 -0.29428 0.06456
O4 0.01826 0.02113 -0.01699
O5 -0.00053 0.04509 -0.00011
O6 0.00571 -0.00042 0.00422
O7 -0.01123 0.00999 0.01867
O8 0.00881 0.00615 0.02088
O9 -0.01972 0.03794 -0.00828
O10 -0.00130 -0.00001 0.00220
Ti1 0.02147 0.04667 0.01688
Se1 0.00021 0.10427 -0.07125
Se2 -0.00108 -0.00943 -0.00280
Se3 -0.00428 -0.01341 0.00778

O3 moved by -0.00440 -0.01434 0.00000; energy -24805.948251
Be1 -0.00696 0.01454 0.01424
Be2 0.01188 -0.04897 -0.00835
O1 -0.00069 -0.00692 0.01660
O2 0.01253 -0.01255 0.01225
O3 0.00062 0.29472 -0.05702
O4 -0.01687 -0.02045 0.01587
O5 0.00010 -0.04624 0.00034
O6 -0.00580 0.00121 -0.00476
O7 0.01137 -0.00993 -0.01898
O8 -0.00922 -0.00796 -0.02072
O9 0.01899 -0.03729 0.00784
O10 0.00148 -0.00033 -0.00335
Ti1 -0.02058 -0.04299 -0.01515
Se1 -0.00125 -0.10023 0.06646
Se2 0.00004 0.00806 0.00339
Se3 0.00433 0.01532 -0.00864

O3 moved by 0.00301 0.00553 0.01361; energy -24805.948616
Be1 -0.00509 0.00196 0.02045
Be2 -0.00921 0.02847 0.03891
O1 -0.00455 -0.01638 0.01305
O2 0.01820 -0.01689 -0.00199
O3 -0.03503 -0.04738 -0.23144
O4 -0.02090 -0.00985 -0.01987
O5 0.00508 0.00872 -0.01232
O6 0.02454 -0.00962 0.03156
O7 -0.02043 0.02761 0.03199
O8 0.01928 0.02510 -0.00221
O9 -0.00100 0.00046 -0.03536
O10 -0.00906 0.00120 0.01939
Ti1 0.01470 0.03197 0.01912
Se1 0.03016 -0.02733 0.14958
Se2 -0.00510 -0.00596 -0.02830
Se3 -0.00164 0.00791 0.00745

O3 moved by -0.00301 -0.00553 -0.01361; energy -24805.948646
Be1 0.00462 -0.00131 -0.01998
Be2 0.01033 -0.03051 -0.03939
O1 0.00342 0.01442 -0.01247
O2 -0.01575 0.01485 0.00212
O3 0.02937 0.04554 0.22732
O4 0.02159 0.00961 0.01988
O5 -0.00521 -0.00855 0.01226
O6 -0.02394 0.01006 -0.03118
O7 0.02086 -0.02785 -0.03242
O8 -0.01940 -0.02609 0.00154
O9 0.00104 -0.00124 0.03549
O10 0.00894 -0.00146 -0.02000
Ti1 -0.01139 -0.02685 -0.01258
Se1 -0.03030 0.03083 -0.15100
Se2 0.00412 0.00449 0.02826
Se3 0.00167 -0.00595 -0.00783

O4 moved by 0.01500 0.00000 -0.00001; energy -24805.946893
Be1 0.00803 0.00191 0.01116
Be2 0.00448 -0.00637 -0.00377
O1 -0.00046 0.00128 -0.00103
O2 -0.00040 0.00045 -0.00129
O3 -0.00831 0.02116 -0.03006
O4 -0.45811 -0.14725 -0.00654
O5 -0.00219 0.00893 0.00605
O6 0.00067 0.00451 -0.00568
O7 -0.00133 -0.00022 0.00140
O8 -0.00560 -0.00495 0.01237
O9 0.08880 -0.01108 -0.00943
O10 0.00026 -0.00028 -0.00052
Ti1 0.01131 0.00771 0.01376
Se1 0.36495 0.12871 0.01487
Se2 -0.00411 -0.00304 -0.00075
Se3 0.00198 -0.00146 -0.00050

O4 moved by -0.01500 0.00000 0.00001; energy -24805.946695
Be1 -0.00714 -0.00001 -0.00934
Be2 -0.00472 0.00628 0.00305
O1 -0.00043 -0.00281 0.00154
O2 0.00286 -0.00258 0.00183
O3 0.00827 -0.02066 0.03004
O4 0.49600 0.16111 0.00184
O5 0.00173 -0.00930 -0.00613
O6 -0.00061 -0.00381 0.00529
O7 0.00147 0.00019 -0.00179
O8 0.00460 0.00315 -0.01329
O9 -0.08923 0.01154 0.01046
O10 -0.00014 -0.00006 -0.00054
Ti1 -0.01075 -0.00371 -0.01233
Se1 -0.40278 -0.14452 -0.01160
Se2 0.00297 0.00172 0.00125
Se3 -0.00214 0.00348 -0.00025

O4 moved by 0.00440 0.01434 0.00000; energy -24805.948379
Be1 0.00977 0.03213 0.03130
Be2 0.00108 -0.01285 -0.00039
O1 0.00031 0.00344 0.00163
O2 -0.00126 0.00353 -0.00224
O3 0.00910 0.02346 -0.02871
O4 -0.28061 -0.19093 -0.04794
O5 -0.00132 0.02687 0.02111
O6 0.00022 0.00580 -0.00729
O7 -0.00134 0.01045 0.00385
O8 -0.00345 -0.00973 0.00526
O9 0.01549 -0.02149 -0.00382
O10 0.00067 0.00129 -0.00151
Ti1 0.00984 0.00519 0.01697
Se1 0.23566 0.13574 0.02126
Se2 -0.00178 -0.00850 -0.00113
Se3 0.00758 -0.00443 -0.00834

O4 moved by -0.00440 -0.01434 0.00000; energy -24805.948350
Be1 -0.00833 -0.03057 -0.02786
Be2 -0.00132 0.01268 -0.00036
O1 -0.00120 -0.00493 -0.00107
O2 0.00365 -0.00561 0.00273
O3 -0.01021 -0.02297 0.02865
O4 0.29383 0.19205 0.04287
O5 0.00100 -0.02652 -0.02060
O6 -0.00017 -0.00503 0.00675
O7 0.00147 -0.01070 -0.00428
O8 0.00257 0.00786 -0.00615
O9 -0.01478 0.02131 0.00411
O10 -0.00051 -0.00160 0.00040
Ti1 -0.00922 -0.00125 -0.01530
Se1 -0.24992 -0.13830 -0.01905
Se2 0.00066 0.00710 0.00166
Se3 -0.00756 0.00647 0.00752

O4 moved by 0.00301 0.00553 0.01361; energy -24805.948477
Be1 0.02532 0.04250 0.08971
Be2 -0.00184 -0.00669 0.00342
O1 0.00032 0.00068 0.00549
O2 -0.00042 0.00114 -0.00082
O3 -0.01789 0.00203 -0.02556
O4 -0.15928 -0.13276 -0.19170
O5 -0.00144 0.02301 0.01526
O6 0.00219 -0.00185 0.00448
O7 -0.00033 0.00771 0.00097
O8 -0.00468 -0.01624 0.04492
O9 0.00025 -0.01629 -0.01241
O10 -0.00278 0.00059 0.00439
Ti1 0.01304 0.01884 -0.00607
Se1 0.14239 0.08458 0.08496
Se2 -0.00090 -0.00339 -0.00569
Se3 0.00602 -0.00387 -0.01135

O4 moved by -0.00301 -0.00553 -0.01361; energy -24805.948555
Be1 -0.02007 -0.03616 -0.07974
Be2 0.00168 0.00638 -0.00419
O1 -0.00127 -0.00218 -0.00503
O2 0.00281 -0.00320 0.00128
O3 0.01761 -0.00107 0.02490
O4 0.15381 0.12595 0.17857
O5 0.00118 -0.02259 -0.01497
O6 -0.00208 0.00250 -0.00479
O7 0.00044 -0.00780 -0.00129
O8 0.00382 0.01408 -0.04431
O9 0.00038 0.01617 0.01240
O10 0.00288 -0.00090 -0.00543
Ti1 -0.01214 -0.01449 0.00766
Se1 -0.14289 -0.08454 -0.08170
Se2 -0.00020 0.00204 0.00610
Se3 -0.00598 0.00581 0.01055

O5 moved by 0.01500 0.00000 -0.00001; energy -24805.948812
Be1 0.02450 0.00867 -0.00535
Be2 0.02796 0.01399 -0.01314
O1 -0.02253 -0.01516 0.00671
O2 0.05035 -0.01230 0.01276
O3 0.00065 -0.00036 0.00550
O4 -0.00148 -0.00038 -0.00085
O5 -0.20729 -0.02225 0.11375
O6 -0.00199 -0.00136 -0.00404
O7 0.01365 0.00463 -0.01651
O8 -0.00741 -0.00487 0.00336
O9 0.02637 -0.01807 -0.00895
O10 0.00277 0.00044 -0.00554
Ti1 -0.00051 0.01495 -0.00041
Se1 0.00002 0.00155 0.00354
Se2 -0.00529 0.00684 0.01352
Se3 0.10022 0.02366 -0.10434

O5 moved by -0.01500 0.00000 0.00001; energy -24805.948809
Be1 -0.02473 -0.00828 0.00512
Be2 -0.02560 -0.01058 0.01107
O1 0.02195 0.01375 -0.00643
O2 -0.04824 0.01098 -0.01146
O3 -0.00123 0.00090 -0.00594
O4 0.00246 0.00087 0.00068
O5 0.20835 0.01689 -0.11890
O6 0.00209 0.00207 0.00368
O7 -0.01348 -0.00455 0.01596
O8 0.00661 0.00329 -0.00391
O9 -0.02618 0.01688 0.00867
O10 -0.00263 -0.00078 0.00446
Ti1 0.00132 -0.01092 0.00193
Se1 -0.00030 -0.00206 -0.00198
Se2 0.00412 -0.00815 -0.01305
Se3 -0.10453 -0.02033 0.11010

O5 moved by 0.00440 0.01434 0.00000; energy -24805.948096
Be1 0.00262 0.05898 -0.00786
Be2 0.03337 0.06218 -0.00241
O1 -0.01544 -0.00014 0.04005
O2 0.00702 0.00261 0.02600
O3 0.00368 0.04533 -0.00834
O4 0.00862 0.02376 0.01178
O5 -0.08498 -0.29139 0.01336
O6 -0.00246 0.00058 -0.00310
O7 0.01010 0.00085 -0.01456
O8 0.00593 0.04094 -0.01988
O9 -0.00303 0.01186 0.00474
O10 0.00268 0.00120 -0.00504
Ti1 -0.00909 -0.01875 0.00001
Se1 -0.00495 -0.01999 0.01132
Se2 -0.00118 0.00371 0.00785
Se3 0.04709 0.07827 -0.05391

O5 moved by -0.00440 -0.01434 0.00000; energy -24805.948107
Be1 -0.00064 -0.06549 0.00733
Be2 -0.02780 -0.05633 -0.00057
O1 0.01446 -0.00170 -0.03925
O2 -0.00408 -0.00506 -0.02537
O3 -0.00401 -0.04346 0.00788
O4 -0.00769 -0.02391 -0.01243
O5 0.07466 0.29245 -0.00992
O6 0.00254 0.00007 0.00269
O7 -0.00982 -0.00095 0.01404
O8 -0.00671 -0.04383 0.02006
O9 0.00278 -0.01234 -0.00483
O10 -0.00253 -0.00151 0.00391
Ti1 0.00989 0.02341 0.00136
Se1 0.00489 0.01957 -0.00952
Se2 0.00003 -0.00499 -0.00719
Se3 -0.04601 -0.07594 0.05183

O5 moved by 0.00301 0.00553 0.01361; energy -24805.948670
Be1 0.00039 0.00889 0.02254
Be2 0.02182 0.03457 0.02515
O1 -0.00320 0.03024 0.04748
O2 0.00163 0.01438 -0.01111
O3 -0.00279 0.01844 -0.01471
O4 0.00891 0.02711 0.01091
O5 0.05944 -0.13580 -0.20867
O6 0.00246 0.00228 0.00664
O7 -0.01366 -0.00230 0.01197
O8 0.00052 0.00263 -0.00926
O9 -0.00612 0.01319 0.00046
O10 -0.00188 0.00144 0.00522
Ti1 -0.00430 -0.01904 0.00229
Se1 -0.00755 -0.01449 0.00313
Se2 0.00400 -0.01074 -0.02139
Se3 -0.05970 0.02922 0.12937

O5 moved by -0.00301 -0.00553 -0.01361; energy -24805.948697
Be1 -0.00025 -0.00961 -0.02253
Be2 -0.02203 -0.03481 -0.02643
O1 0.00206 -0.03062 -0.04507
O2 0.00064 -0.01636 0.01140
O3 0.00222 -0.01773 0.01416
O4 -0.00811 -0.02737 -0.01138
O5 -0.05353 0.13537 0.20167
O6 -0.00243 -0.00154 -0.00707
O7 0.01374 0.00240 -0.01227
O8 -0.00133 -0.00423 0.00869
O9 0.00599 -0.01366 -0.00038
O10 0.00204 -0.00168 -0.00631
Ti1 0.00491 0.02303 -0.00054
Se1 0.00749 0.01407 -0.00162
Se2 -0.00495 0.00913 0.02170
Se3 0.05349 -0.02640 -0.12402

O6 moved by 0.01500 0.00000 -0.00001; energy -24805.947990
Be1 0.00289 0.00445 -0.00768
Be2 0.00476 -0.00172 -0.01663
O1 0.02306 -0.00226 -0.00584
O2 0.00050 0.00332 0.00945
O3 0.00678 0.00427 0.02326
O4 0.00110 0.00012 0.00203
O5 -0.00218 -0.00203 0.00397
O6 -0.32030 -0.05356 -0.16143
O7 -0.02209 0.02405 0.02056
O8 -0.01654 -0.01823 0.00486
O9 -0.00125 -0.00425 0.00435
O10 0.07964 0.00790 -0.04718
Ti1 0.01634 0.00957 0.03782
Se1 -0.00026 0.00526 -0.00598
Se2 0.22012 0.02209 0.13817
Se3 0.00740 0.00101 0.00028

O6 moved by -0.01500 0.00000 0.00001; energy -24805.948073
Be1 -0.00326 -0.00384 0.00774
Be2 -0.00505 0.00162 0.01581
O1 -0.02398 0.00024 0.00588
O2 0.00199 -0.00529 -0.00871
O3 -0.00745 -0.00341 -0.02384
O4 -0.00019 0.00010 -0.00237
O5 0.00189 0.00195 -0.00392
O6 0.30348 0.04553 0.15267
O7 0.02183 -0.02380 -0.02073
O8 0.01623 0.01662 -0.00524
O9 0.00123 0.00376 -0.00445
O10 -0.07923 -0.00732 0.04584
Ti1 -0.01765 -0.00478 -0.03915
Se1 0.00015 -0.00579 0.00766
Se2 -0.20283 -0.01633 -0.12604
Se3 -0.00719 0.00073 -0.00115

O6 moved by 0.00440 0.01434 0.00000; energy -24805.949181
Be1 -0.00023 -0.00210 0.00257
Be2 0.00299 0.00295 -0.01285
O1 0.00049 0.00273 0.00762
O2 0.00442 -0.00047 0.01540
O3 -0.00161 0.00181 -0.00285
O4 0.00456 0.00427 -0.00437
O5 -0.00237 0.00015 0.00325
O6 -0.14252 -0.12272 -0.05447
O7 0.01076 0.01112 0.03281
O8 -0.00902 0.00027 -0.01313
O9 0.00004 -0.00034 0.00076
O10 0.03441 0.00039 -0.01213
Ti1 -0.01361 0.04704 -0.01506
Se1 -0.00214 -0.00497 0.00294
Se2 0.11089 0.06813 0.05840
Se3 0.00294 -0.00826 -0.00889

O6 moved by -0.00440 -0.01434 0.00000; energy -24805.949182
Be1 -0.00016 0.00271 -0.00259
Be2 -0.00314 -0.00312 0.01206
O1 -0.00152 -0.00417 -0.00722
O2 -0.00199 -0.00156 -0.01499
O3 0.00117 -0.00094 0.00272
O4 -0.00377 -0.00412 0.00409
O5 0.00210 -0.00020 -0.00319
O6 0.13510 0.12348 0.04901
O7 -0.01020 -0.01083 -0.03221
O8 0.00819 -0.00209 0.01254
O9 -0.00007 -0.00017 -0.00085
O10 -0.03304 -0.00055 0.01082
Ti1 0.01438 -0.04393 0.01722
Se1 0.00208 0.00459 -0.00134
Se2 -0.10610 -0.06928 -0.05424
Se3 -0.00306 0.01019 0.00818

O6 moved by 0.00301 0.00553 0.01361; energy -24805.948240
Be1 0.00340 0.00499 -0.01376
Be2 0.00510 -0.00010 -0.02947
O1 0.00378 0.00746 0.00222
O2 0.00428 0.01094 0.02951
O3 0.00519 0.00390 0.02973
O4 -0.00286 -0.00337 0.00617
O5 -0.00468 -0.00182 0.00993
O6 -0.22844 -0.06040 -0.23877
O7 0.00756 0.03732 0.04958
O8 -0.01313 -0.02597 0.01004
O9 -0.00160 -0.00300 0.00630
O10 0.04309 0.00453 -0.06360
Ti1 0.02480 0.00678 0.07910
Se1 0.00400 0.00605 -0.01062
Se2 0.14071 0.02143 0.14052
Se3 0.00877 -0.00873 -0.00688

O6 moved by -0.00301 -0.00553 -0.01361; energy -24805.948268
Be1 -0.00378 -0.00440 0.01391
Be2 -0.00525 0.00003 0.02875
O1 -0.00506 -0.00897 -0.00161
O2 -0.00179 -0.01342 -0.02970
O3 -0.00581 -0.00305 -0.03048
O4 0.00377 0.00366 -0.00660
O5 0.00440 0.00175 -0.00987
O6 0.21865 0.05401 0.23753
O7 -0.00647 -0.03632 -0.04885
O8 0.01283 0.02475 -0.01047
O9 0.00161 0.00256 -0.00649
O10 -0.04330 -0.00486 0.06273
Ti1 -0.02835 -0.00082 -0.08300
Se1 -0.00414 -0.00669 0.01243
Se2 -0.12835 -0.01883 -0.13407
Se3 -0.00901 0.01059 0.00580

O7 moved by 0.01500 0.00000 -0.00001; energy -24805.949467
Be1 -0.00052 -0.00288 0.00226
Be2 0.02258 0.00134 -0.02219
O1 -0.00403 -0.00839 -0.00744
O2 -0.00002 -0.00215 0.00664
O3 0.00388 -0.01267 -0.01849
O4 -0.00096 -0.00095 0.00016
O5 0.01341 0.00616 -0.02051
O6 -0.02201 0.01805 0.00515
O7 -0.12025 0.09936 0.13377
O8 0.00110 0.00332 -0.00370
O9 0.00021 -0.00389 -0.00122
O10 0.01601 -0.00370 -0.02573
Ti1 -0.00697 0.00688 0.01472
Se1 0.00012 0.01052 0.00036
Se2 0.09867 -0.11941 -0.06955
Se3 -0.00123 0.00841 0.00579

O7 moved by -0.01500 0.00000 0.00001; energy -24805.949465
Be1 0.00018 0.00350 -0.00231
Be2 -0.02223 -0.00118 0.02185
O1 0.00309 0.00684 0.00787
O2 0.00233 0.00008 -0.00634
O3 -0.00444 0.01357 0.01824
O4 0.00184 0.00115 -0.00046
O5 -0.01372 -0.00635 0.02078
O6 0.02192 -0.01732 -0.00559
O7 0.12039 -0.09695 -0.13160
O8 -0.00199 -0.00529 0.00334
O9 -0.00025 0.00345 0.00121
O10 -0.01568 0.00306 0.02414
Ti1 0.00763 -0.00254 -0.01320
Se1 -0.00022 -0.01101 0.00116
Se2 -0.10017 0.11551 0.06742
Se3 0.00128 -0.00652 -0.00652

O7 moved by 0.00440 0.01434 0.00000; energy -24805.948821
Be1 0.00047 -0.00295 -0.00419
Be2 0.00830 0.02430 -0.03215
O1 0.00145 0.00343 0.00631
O2 0.00598 -0.00597 0.01395
O3 -0.00644 0.00877 0.02034
O4 -0.00017 0.01053 0.00387
O5 0.00823 0.00139 -0.00930
O6 0.01646 0.00927 0.03312
O7 0.05547 -0.23247 -0.10815
O8 -0.00312 -0.00424 0.00427
O9 -0.00265 0.00804 0.00566
O10 0.00531 -0.02541 0.00120
Ti1 -0.00572 0.00816 -0.02422
Se1 0.00408 -0.01619 -0.00694
Se2 -0.08196 0.21147 0.10035
Se3 -0.00571 0.00188 -0.00410

O7 moved by -0.00440 -0.01434 0.00000; energy -24805.948806
Be1 -0.00079 0.00351 0.00412
Be2 -0.00816 -0.02335 0.03071
O1 -0.00240 -0.00503 -0.00594
O2 -0.00362 0.00380 -0.01372
O3 0.00584 -0.00799 -0.02061
O4 0.00104 -0.01013 -0.00409
O5 -0.00852 -0.00139 0.00935
O6 -0.01644 -0.00901 -0.03423
O7 -0.06136 0.23753 0.11736
O8 0.00226 0.00230 -0.00466
O9 0.00261 -0.00849 -0.00565
O10 -0.00502 0.02541 -0.00264
Ti1 0.00644 -0.00392 0.02584
Se1 -0.00424 0.01574 0.00837
Se2 0.08661 -0.21906 -0.10770
Se3 0.00572 0.00008 0.00349

O7 moved by 0.00301 0.00553 0.01361; energy -24805.947324
Be1 0.00097 0.00532 -0.00609
Be2 -0.02539 -0.00863 0.10233
O1 0.00676 0.01027 0.01117
O2 0.01397 0.00067 0.04363
O3 -0.01223 0.02356 0.03220
O4 0.00151 0.00745 0.00081
O5 -0.01037 -0.00800 0.01353
O6 0.02313 0.02987 0.04765
O7 0.12975 -0.21760 -0.38653
O8 -0.00457 -0.00939 0.00986
O9 -0.00102 0.00217 0.00077
O10 -0.02771 0.00808 0.03796
Ti1 -0.00106 -0.00492 -0.04921
Se1 0.00349 -0.01839 0.00423
Se2 -0.08704 0.17706 0.15526
Se3 -0.01023 0.00247 -0.01756

O7 moved by -0.00301 -0.00553 -0.01361; energy -24805.947298
Be1 -0.00136 -0.00475 0.00615
Be2 0.02121 0.00712 -0.09344
O1 -0.00765 -0.01183 -0.01067
O2 -0.01130 -0.00288 -0.04250
O3 0.01131 -0.02236 -0.03213
O4 -0.00068 -0.00716 -0.00117
O5 0.01025 0.00793 -0.01376
O6 -0.02325 -0.03053 -0.04900
O7 -0.13490 0.23462 0.38722
O8 0.00376 0.00752 -0.01031
O9 0.00096 -0.00262 -0.00091
O10 0.02856 -0.00880 -0.03960
Ti1 0.00185 0.00903 0.05073
Se1 -0.00348 0.01778 -0.00252
Se2 0.09464 -0.19268 -0.16501
Se3 0.01003 -0.00039 0.01694

O8 moved by 0.01500 0.00000 -0.00001; energy -24805.948993
Be1 0.02458 0.00169 -0.00797
Be2 -0.00021 -0.00264 0.00147
O1 0.00890 0.01154 0.00295
O2 -0.00126 -0.00433 0.00265
O3 0.01101 0.00623 0.01607
O4 -0.00460 -0.00149 -0.00296
O5 -0.00716 0.00862 -0.00091
O6 -0.01631 -0.00355 -0.00925
O7 0.00159 -0.00332 -0.00376
O8 -0.18303 -0.17960 0.10108
O9 0.02647 0.00291 -0.02340
O10 0.02336 -0.00173 -0.00936
Ti1 0.11443 0.15728 -0.06170
Se1 -0.00391 0.01469 -0.00093
Se2 0.00123 0.00314 0.00488
Se3 0.00486 -0.00946 -0.00885

O8 moved by -0.01500 0.00000 0.00001; energy -24805.949004
Be1 -0.02534 -0.00092 0.00756
Be2 0.00002 0.00251 -0.00227
O1 -0.00984 -0.01303 -0.00248
O2 0.00369 0.00223 -0.00219
O3 -0.01151 -0.00569 -0.01671
O4 0.00562 0.00167 0.00289
O5 0.00686 -0.00891 0.00106
O6 0.01647 0.00438 0.00887
O7 -0.00149 0.00326 0.00343
O8 0.18247 0.18318 -0.10338
O9 -0.02623 -0.00321 0.02275
O10 -0.02332 0.00120 0.00872
Ti1 -0.11380 -0.15868 0.06549
Se1 0.00357 -0.01513 0.00251
Se2 -0.00223 -0.00452 -0.00436
Se3 -0.00498 0.01162 0.00814

O8 moved by 0.00440 0.01434 0.00000; energy -24805.946979
Be1 0.00916 0.03153 -0.02021
Be2 -0.00677 -0.00932 0.00418
O1 0.02466 0.03508 0.00687
O2 -0.01021 0.02712 -0.00024
O3 0.01815 0.00464 0.02698
O4 -0.00483 -0.00798 -0.01275
O5 -0.00610 0.04656 -0.01387
O6 -0.02119 0.00559 -0.02819
O7 0.00461 -0.00550 -0.00920
O8 -0.22066 -0.39986 0.19928
O9 0.01772 -0.00375 -0.02465
O10 0.02072 -0.01440 -0.01657
Ti1 0.16013 0.30155 -0.11857
Se1 -0.00002 0.02623 0.00071
Se2 0.00385 0.00218 0.02135
Se3 0.01076 -0.03966 -0.01512

O8 moved by -0.00440 -0.01434 0.00000; energy -24805.946890
Be1 -0.00842 -0.02925 0.01603
Be2 0.00657 0.00903 -0.00490
O1 -0.02590 -0.03700 -0.00641
O2 0.01253 -0.02902 0.00048
O3 -0.01898 -0.00360 -0.02786
O4 0.00593 0.00816 0.01301
O5 0.00581 -0.04576 0.01316
O6 0.02178 -0.00467 0.02828
O7 -0.00451 0.00550 0.00887
O8 0.23379 0.41897 -0.20762
O9 -0.01773 0.00305 0.02466
O10 -0.02081 0.01458 0.01548
Ti1 -0.17417 -0.32048 0.13258
Se1 -0.00034 -0.02699 0.00057
Se2 -0.00494 -0.00367 -0.02096
Se3 -0.01065 0.04115 0.01465

O8 moved by 0.00301 0.00553 0.01361; energy -24805.949354
Be1 -0.01113 -0.01536 0.07706
Be2 0.00315 -0.00532 -0.00211
O1 -0.00382 -0.00458 -0.00151
O2 -0.00252 0.01031 -0.00541
O3 0.01231 0.02056 0.00137
O4 0.00947 -0.00126 0.03533
O5 0.00023 -0.00157 -0.00680
O6 -0.00515 -0.01169 0.00284
O7 -0.00123 0.00275 0.00468
O8 -0.01257 -0.01244 -0.14021
O9 -0.00275 -0.00738 0.00387
O10 -0.00154 -0.01028 0.01091
Ti1 0.02943 0.04293 0.02888
Se1 -0.01167 -0.00543 -0.00761
Se2 -0.00208 0.00478 -0.01314
Se3 -0.00018 -0.00604 0.01187

O8 moved by -0.00301 -0.00553 -0.01361; energy -24805.949360
Be1 0.01222 0.01838 -0.07991
Be2 -0.00334 0.00522 0.00135
O1 0.00305 0.00327 0.00208
O2 0.00488 -0.01233 0.00589
O3 -0.01332 -0.02030 -0.00197
O4 -0.00882 0.00155 -0.03680
O5 -0.00054 0.00124 0.00698
O6 0.00511 0.01224 -0.00332
O7 0.00136 -0.00287 -0.00507
O8 0.00914 0.00589 0.14500
O9 0.00258 0.00698 -0.00381
O10 0.00178 0.00982 -0.01206
Ti1 -0.02691 -0.03573 -0.02867
Se1 0.01166 0.00493 0.00913
Se2 0.00096 -0.00611 0.01370
Se3 0.00014 0.00780 -0.01252

O9 moved by 0.01500 0.00000 -0.00001; energy -24805.947946
Be1 0.09853 0.00354 -0.01705
Be2 -0.00432 0.00814 0.00115
O1 -0.00078 -0.00198 -0.00042
O2 0.00372 -0.00435 0.00000
O3 0.00475 -0.02138 0.00629
O4 0.08968 -0.01196 -0.01594
O5 0.02598 -0.01089 -0.00784
O6 -0.00118 0.00079 -0.00185
O7 0.00029 -0.00282 -0.00019
O8 0.02576 0.00929 -0.01295
O9 -0.32071 0.09742 0.10034
O10 0.00133 0.00024 -0.00255
Ti1 -0.00661 -0.00234 -0.00258
Se1 0.08204 -0.06689 -0.05002
Se2 0.00090 0.00059 -0.00145
Se3 0.00057 0.00261 0.00505

O9 moved by -0.01500 0.00000 0.00001; energy -24805.947875
Be1 -0.11323 -0.00296 0.02000
Be2 0.00415 -0.00850 -0.00187
O1 -0.00017 0.00046 0.00094
O2 -0.00136 0.00231 0.00048
O3 -0.00551 0.02228 -0.00695
O4 -0.08834 0.01103 0.01428
O5 -0.02658 0.01134 0.00813
O6 0.00130 -0.00009 0.00150
O7 -0.00017 0.00284 -0.00019
O8 -0.02695 -0.01163 0.01310
O9 0.33495 -0.09395 -0.10075
O10 -0.00124 -0.00058 0.00158
Ti1 0.00760 0.00666 0.00405
Se1 -0.08184 0.06335 0.04974
Se2 -0.00214 -0.00199 0.00190
Se3 -0.00050 -0.00057 -0.00589

O9 moved by 0.00440 0.01434 0.00000; energy -24805.948658
Be1 0.04482 0.03401 0.00367
Be2 0.00760 -0.02056 -0.00233
O1 0.00442 0.00640 0.00091
O2 -0.00436 0.00925 0.00013
O3 -0.02148 0.03826 -0.01048
O4 0.01579 -0.02115 -0.01191
O5 -0.00909 0.01398 0.00855
O6 -0.00418 0.00157 -0.00322
O7 -0.00337 0.00851 -0.00072
O8 0.01026 -0.00210 -0.01054
O9 -0.00808 -0.23539 -0.10132
O10 0.00222 0.00361 -0.00745
Ti1 0.00288 -0.00271 0.01743
Se1 -0.03806 0.18266 0.12342
Se2 0.00457 -0.00565 0.00467
Se3 -0.00396 -0.01071 -0.01080

O9 moved by -0.00440 -0.01434 0.00000; energy -24805.948648
Be1 -0.04533 -0.03220 -0.00344
Be2 -0.00776 0.02034 0.00160
O1 -0.00527 -0.00783 -0.00044
O2 0.00679 -0.01126 0.00042
O3 0.02152 -0.03829 0.00991
O4 -0.01481 0.02176 0.01168
O5 0.00887 -0.01395 -0.00845
O6 0.00421 -0.00087 0.00281
O7 0.00351 -0.00851 0.00026
O8 -0.01106 0.00035 0.01004
O9 0.00146 0.24062 0.10779
O10 -0.00205 -0.00388 0.00628
Ti1 -0.00218 0.00667 -0.01587
Se1 0.04389 -0.18988 -0.12853
Se2 -0.00568 0.00426 -0.00413
Se3 0.00385 0.01267 0.01006

O9 moved by 0.00301 0.00553 0.01361; energy -24805.948552
Be1 0.02407 0.01882 0.02803
Be2 0.00433 -0.01548 0.00470
O1 0.00546 0.00860 0.00199
O2 -0.00282 0.00698 -0.00038
O3 -0.00761 0.00552 -0.03569
O4 0.00521 -0.00999 -0.01592
O5 -0.00927 0.01137 0.00188
O6 0.00233 0.00038 0.00422
O7 -0.00233 0.00866 -0.00161
O8 -0.01486 -0.01749 0.00996
O9 0.05607 -0.20539 -0.19452
O10 -0.00268 -0.00195 0.00820
Ti1 0.00998 0.01077 -0.00103
Se1 -0.05880 0.19732 0.19975
Se2 -0.00331 -0.00414 -0.00127
Se3 -0.00582 -0.01399 -0.00828

O9 moved by -0.00301 -0.00553 -0.01361; energy -24805.948518
Be1 -0.02368 -0.01776 -0.02759
Be2 -0.00449 0.01531 -0.00546
O1 -0.00630 -0.01001 -0.00152
O2 0.00521 -0.00899 0.00089
O3 0.00700 -0.00451 0.03576
O4 -0.00414 0.01055 0.01583
O5 0.00903 -0.01144 -0.00197
O6 -0.00222 0.00029 -0.00455
O7 0.00249 -0.00883 0.00124
O8 0.01418 0.01558 -0.01056
O9 -0.06504 0.21602 0.20021
O10 0.00280 0.00159 -0.00922
Ti1 -0.00933 -0.00669 0.00257
Se1 0.06653 -0.21006 -0.20485
Se2 0.00224 0.00302 0.00155
Se3 0.00568 0.01593 0.00769

O10 moved by 0.01500 0.00000 -0.00001; energy -24805.948924
Be1 -0.00216 -0.00399 0.00737
Be2 -0.00206 0.00069 0.01245
O1 -0.00042 0.00295 0.00271
O2 0.00845 -0.01311 -0.00385
O3 -0.00231 -0.00041 -0.00947
O4 0.00062 0.00067 -0.00359
O5 0.00257 0.00187 -0.00352
O6 0.07962 0.01064 0.02597
O7 0.01589 0.00036 -0.03464
O8 0.02311 0.01380 -0.01342
O9 0.00128 0.00164 -0.00414
O10 -0.19294 -0.01075 0.13034
Ti1 0.04171 -0.02215 -0.05663
Se1 -0.00121 -0.00172 0.00597
Se2 0.03230 0.02144 -0.05210
Se3 -0.00448 -0.00194 -0.00343

O10 moved by -0.01500 0.00000 0.00001; energy -24805.948929
Be1 0.00173 0.00452 -0.00723
Be2 0.00184 -0.00077 -0.01305
O1 -0.00046 -0.00426 -0.00215
O2 -0.00585 0.01076 0.00428
O3 0.00165 0.00129 0.00881
O4 0.00022 -0.00044 0.00319
O5 -0.00283 -0.00192 0.00354
O6 -0.07934 -0.01114 -0.02526
O7 -0.01580 -0.00072 0.03485
O8 -0.02357 -0.01532 0.01240
O9 -0.00129 -0.00205 0.00397
O10 0.19161 0.01644 -0.13225
Ti1 -0.03831 0.02373 0.05460
Se1 0.00114 0.00111 -0.00421
Se2 -0.03511 -0.02516 0.05592
Se3 0.00432 0.00392 0.00257

O10 moved by 0.00440 0.01434 0.00000; energy -24805.948641
Be1 -0.00113 -0.00098 0.00355
Be2 -0.00136 0.00040 0.00150
O1 0.00463 0.02426 0.00828
O2 0.00510 -0.00594 0.00041
O3 -0.00059 0.00025 -0.00153
O4 0.00038 0.00174 -0.00093
O5 0.00124 0.00169 0.00001
O6 0.03017 0.00169 0.01137
O7 0.00141 -0.02410 0.00917
O8 0.00506 -0.01088 -0.00850
O9 0.00074 0.00389 -0.00461
O10 -0.06670 -0.21931 0.11295
Ti1 -0.04008 0.06924 0.01976
Se1 -0.00029 -0.00521 0.00066
Se2 0.06991 0.17011 -0.14731
Se3 -0.00852 -0.00686 -0.00477

O10 moved by -0.00440 -0.01434 0.00000; energy -24805.948614
Be1 0.00079 0.00169 -0.00367
Be2 0.00115 -0.00059 -0.00228
O1 -0.00562 -0.02653 -0.00808
O2 -0.00275 0.00400 0.00008
O3 0.00010 0.00058 0.00121
O4 0.00047 -0.00154 0.00065
O5 -0.00151 -0.00178 0.00001
O6 -0.03104 -0.00118 -0.01176
O7 -0.00144 0.02442 -0.00946
O8 -0.00583 0.00868 0.00822
O9 -0.00080 -0.00443 0.00461
O10 0.07234 0.22387 -0.12413
Ti1 0.04143 -0.06428 -0.01845
Se1 0.00017 0.00481 0.00086
Se2 -0.07612 -0.17652 0.15811
Se3 0.00862 0.00879 0.00409

O10 moved by 0.00301 0.00553 0.01361; energy -24805.949312
Be1 0.00256 0.00483 -0.01088
Be2 0.00117 -0.00214 -0.02027
O1 0.00272 0.01874 -0.00007
O2 -0.00104 0.00673 0.00696
O3 -0.00035 0.00284 0.01691
O4 0.00044 -0.00011 0.00450
O5 -0.00390 -0.00205 0.00763
O6 -0.02349 0.00400 -0.04807
O7 -0.02090 -0.00080 0.04095
O8 -0.00441 -0.01598 0.01380
O9 -0.00147 -0.00437 0.00933
O10 0.07545 -0.00944 -0.16740
Ti1 -0.02213 0.02556 0.05245
Se1 -0.00006 0.00376 -0.01101
Se2 -0.00318 -0.03203 0.11024
Se3 -0.00144 0.00043 -0.00505

O10 moved by -0.00301 -0.00553 -0.01361; energy -24805.949325
Be1 -0.00296 -0.00425 0.01098
Be2 -0.00144 0.00206 0.01961
O1 -0.00362 -0.02056 0.00062
O2 0.00352 -0.00895 -0.00653
O3 -0.00014 -0.00204 -0.01763
O4 0.00042 0.00035 -0.00486
O5 0.00363 0.00199 -0.00761
O6 0.02346 -0.00314 0.04783
O7 0.02044 0.00026 -0.04061
O8 0.00369 0.01440 -0.01440
O9 0.00145 0.00398 -0.00948
O10 -0.07536 0.01209 0.16601
Ti1 0.02505 -0.02254 -0.05221
Se1 -0.00002 -0.00440 0.01272
Se2 0.00047 0.02921 -0.10867
Se3 0.00138 0.00151 0.00426

Ti1 moved by 0.01500 0.00000 -0.00001; energy -24805.948041
Be1 0.01038 0.01722 -0.02987
Be2 -0.01657 0.01180 -0.00611
O1 -0.01695 -0.02196 -0.00709
O2 -0.00486 0.02174 -0.00173
O3 0.01942 0.01622 0.00287
O4 0.01143 0.00666 0.00854
O5 -0.00103 -0.00959 -0.00087
O6 0.01807 -0.02001 0.03549
O7 -0.00721 -0.00410 0.00161
O8 0.11428 0.14202 -0.05241
O9 -0.00710 0.00460 0.01017
O10 0.03856 -0.05364 -0.01181
Ti1 -0.31078 -0.12605 0.02956
Se1 -0.00723 -0.02535 0.01007
Se2 0.10965 0.03377 -0.01575
Se3 0.04991 0.00666 0.02735

Ti1 moved by -0.01500 0.00000 0.00001; energy -24805.948025
Be1 -0.01091 -0.01684 0.03008
Be2 0.01637 -0.01181 0.00546
O1 0.01615 0.02063 0.00784
O2 0.00826 -0.02441 0.00192
O3 -0.02057 -0.01546 -0.00408
O4 -0.01063 -0.00649 -0.00898
O5 0.00081 0.00968 0.00103
O6 -0.01590 0.01972 -0.03155
O7 0.00741 0.00410 -0.00183
O8 -0.11395 -0.13724 0.04951
O9 0.00709 -0.00504 -0.01033
O10 -0.04151 0.05633 0.01338
Ti1 0.31237 0.12325 -0.03320
Se1 0.00716 0.02496 -0.00844
Se2 -0.11171 -0.03556 0.01792
Se3 -0.05047 -0.00581 -0.02872

Ti1 moved by 0.00440 0.01434 0.00000; energy -24805.946349
Be1 0.01765 0.04608 -0.05208
Be2 0.00774 0.00223 0.03081
O1 -0.01653 -0.01493 -0.00467
O2 -0.00002 0.00904 0.00111
O3 0.01454 0.04734 0.01268
O4 0.00919 0.00359 0.01821
O5 0.01196 -0.02771 -0.01489
O6 0.01194 0.03831 -0.00580
O7 0.00227 0.00355 -0.00962
O8 0.19213 0.31695 -0.12100
O9 -0.00643 -0.00221 0.01465
O10 -0.01049 0.05733 -0.00363
Ti1 -0.21759 -0.50072 0.11378
Se1 -0.00788 -0.02608 -0.01366
Se2 -0.00958 -0.03376 0.00590
Se3 0.00107 0.08096 0.02820

Ti1 moved by -0.00440 -0.01434 0.00000; energy -24805.946414
Be1 -0.01781 -0.04527 0.05129
Be2 -0.00784 -0.00229 -0.03239
O1 0.01449 0.01148 0.00555
O2 0.00317 -0.01193 -0.00099
O3 -0.01500 -0.04617 -0.01315
O4 -0.00822 -0.00336 -0.01837
O5 -0.01219 0.02772 0.01525
O6 -0.01177 -0.03678 0.00473
O7 -0.00243 -0.00336 0.00983
O8 -0.17730 -0.29430 0.10799
O9 0.00633 0.00169 -0.01440
O10 0.00981 -0.05739 0.00307
Ti1 0.20420 0.48233 -0.09801
Se1 0.00767 0.02541 0.01506
Se2 0.00889 0.03253 -0.00594
Se3 -0.00204 -0.08035 -0.02952

Ti1 moved by 0.00301 0.00553 0.01361; energy -24805.947717
Be1 0.00014 -0.00332 -0.00700
Be2 -0.00849 0.03373 0.04887
O1 0.00910 0.02220 0.02402
O2 0.01457 -0.01335 0.02599
O3 0.01814 0.03064 0.01102
O4 0.01646 0.01358 -0.00665
O5 0.00340 -0.01173 -0.00415
O6 0.04369 -0.01457 0.08833
O7 0.01278 -0.02647 -0.04510
O8 0.02248 0.02667 0.03439
O9 -0.00601 0.01602 -0.00156
O10 -0.05240 0.05169 0.04776
Ti1 -0.07937 -0.10380 -0.33189
Se1 -0.00260 -0.05329 0.05702
Se2 0.02558 0.00423 0.08758
Se3 -0.01751 0.02774 -0.02864

Ti1 moved by -0.00301 -0.00553 -0.01361; energy -24805.947675
Be1 -0.00070 0.00361 0.00762
Be2 0.00849 -0.03491 -0.05028
O1 -0.00982 -0.02346 -0.02326
O2 -0.01203 0.01087 -0.02637
O3 -0.02146 -0.03108 -0.01655
O4 -0.01587 -0.01361 0.00617
O5 -0.00363 0.01196 0.00408
O6 -0.03843 0.01215 -0.08130
O7 -0.01303 0.02691 0.04520
O8 -0.02444 -0.03061 -0.03391
O9 0.00617 -0.01678 0.00130
O10 0.04928 -0.05018 -0.04713
Ti1 0.08132 0.11357 0.32991
Se1 0.00222 0.05418 -0.05693
Se2 -0.02577 -0.00636 -0.08682
Se3 0.01767 -0.02628 0.02829

Se1 moved by 0.01500 0.00000 -0.00001; energy -24805.945878
Be1 0.08121 0.01023 0.01775
Be2 0.00083 -0.01063 0.00724
O1 0.00360 0.00347 -0.00061
O2 0.00493 -0.00109 0.00270
O3 0.04663 -0.01277 0.02793
O4 0.40356 0.14431 0.01612
O5 -0.00004 -0.00535 -0.00621
O6 -0.00016 -0.00184 0.00528
O7 0.00029 0.00428 0.00185
O8 -0.00412 0.00043 -0.01295
O9 0.08187 -0.06655 -0.05857
O10 -0.00112 -0.00001 -0.00032
Ti1 -0.00706 -0.00393 0.00190
Se1 -0.60552 -0.04922 -0.00178
Se2 0.00468 -0.00591 0.00191
Se3 -0.00960 -0.00543 -0.00222

Se1 moved by -0.01500 0.00000 0.00001; energy -24805.946075
Be1 -0.08083 -0.00832 -0.01658
Be2 -0.00128 0.01058 -0.00792
O1 -0.00451 -0.00503 0.00116
O2 -0.00248 -0.00095 -0.00220
O3 -0.04691 0.01434 -0.02883
O4 -0.36416 -0.12843 -0.01773
O5 -0.00035 0.00505 0.00620
O6 0.00024 0.00246 -0.00553
O7 -0.00005 -0.00435 -0.00226
O8 0.00337 -0.00219 0.01215
O9 -0.08200 0.06968 0.06068
O10 0.00124 -0.00025 -0.00072
Ti1 0.00733 0.00788 -0.00073
Se1 0.56643 0.02773 0.00231
Se2 -0.00563 0.00439 -0.00138
Se3 0.00952 0.00740 0.00139

Se1 moved by 0.00440 0.01434 0.00000; energy -24805.946547
Be1 0.00892 0.01601 0.03163
Be2 -0.01513 0.04637 -0.00658
O1 -0.00044 -0.00623 0.00377
O2 0.01059 -0.01441 0.00822
O3 0.01070 0.09723 -0.06032
O4 0.25111 0.13822 0.02553
O5 0.00160 -0.02191 -0.00909
O6 0.00538 -0.00671 0.00968
O7 0.01034 -0.01782 -0.01301
O8 0.01274 0.02170 -0.02156
O9 -0.04100 0.18912 0.13133
O10 -0.00168 -0.00473 0.00608
Ti1 -0.02595 -0.01806 -0.04297
Se1 -0.21426 -0.46849 -0.06203
Se2 -0.00957 0.03002 -0.00765
Se3 -0.00338 0.01970 0.00699

Se1 moved by -0.00440 -0.01434 0.00000; energy -24805.946593
Be1 -0.00866 -0.01553 -0.03125
Be2 0.01515 -0.04681 0.00635
O1 -0.00053 0.00466 -0.00330
O2 -0.00817 0.01230 -0.00783
O3 -0.01003 -0.10138 0.06680
O4 -0.23498 -0.13567 -0.02604
O5 -0.00193 0.02176 0.00891
O6 -0.00508 0.00736 -0.00977
O7 -0.01032 0.01789 0.01291
O8 -0.01356 -0.02353 0.02108
O9 0.03524 -0.18168 -0.12338
O10 0.00172 0.00438 -0.00696
Ti1 0.02644 0.02213 0.04388
Se1 0.20291 0.46327 0.04843
Se2 0.00842 -0.03153 0.00764
Se3 0.00335 -0.01762 -0.00744

Se1 moved by 0.00301 0.00553 0.01361; energy -24805.946449
Be1 0.00504 0.00954 -0.00160
Be2 0.00665 -0.00351 -0.01531
O1 -0.00327 -0.00135 -0.00877
O2 -0.00102 0.00160 -0.00285
O3 0.03110 -0.03699 0.15457
O4 0.14089 0.08045 0.08499
O5 0.00303 0.00018 -0.00583
O6 -0.00416 0.00138 -0.00775
O7 0.00366 -0.01364 0.00133
O8 0.00279 0.00861 -0.01785
O9 -0.05660 0.20567 0.20616
O10 0.00393 -0.00336 -0.01034
Ti1 -0.00199 -0.02272 0.04590
Se1 -0.13134 -0.24017 -0.45249
Se2 -0.00202 0.00716 0.00914
Se3 0.00327 0.00715 0.02072

Se1 moved by -0.00301 -0.00553 -0.01361; energy -24805.946495
Be1 -0.00519 -0.00868 0.00147
Be2 -0.00690 0.00369 0.01455
O1 0.00234 -0.00026 0.00937
O2 0.00352 -0.00380 0.00343
O3 -0.03120 0.03361 -0.15067
O4 -0.13789 -0.07995 -0.08663
O5 -0.00337 -0.00032 0.00596
O6 0.00424 -0.00069 0.00730
O7 -0.00362 0.01368 -0.00176
O8 -0.00356 -0.01016 0.01729
O9 0.04887 -0.19250 -0.19778
O10 -0.00378 0.00315 0.00915
Ti1 0.00261 0.02624 -0.04424
Se1 0.13631 0.22970 0.44264
Se2 0.00093 -0.00879 -0.00854
Se3 -0.00335 -0.00492 -0.02154

Se2 moved by 0.01500 0.00000 -0.00001; energy -24805.946991
Be1 -0.00195 0.00168 -0.00235
Be2 0.01055 -0.00606 -0.01354
O1 0.00803 0.00653 0.00535
O2 0.00373 -0.00563 -0.00070
O3 -0.00491 0.00126 -0.00463
O4 -0.00306 -0.00001 0.00029
O5 -0.00485 0.00079 0.00566
O6 0.20181 0.04572 0.07542
O7 0.09938 -0.11706 -0.07292
O8 0.00146 0.00322 -0.00392
O9 0.00158 0.00460 -0.00540
O10 0.03444 0.06691 -0.03872
Ti1 0.11050 -0.04146 0.02167
Se1 0.00499 -0.01127 0.00258
Se2 -0.44683 0.04429 0.03431
Se3 -0.01491 0.00649 -0.00309

Se2 moved by -0.01500 0.00000 0.00001; energy -24805.946913
Be1 0.00168 -0.00113 0.00242
Be2 -0.01060 0.00603 0.01277
O1 -0.00896 -0.00797 -0.00476
O2 -0.00119 0.00346 0.00129
O3 0.00434 -0.00042 0.00412
O4 0.00402 0.00037 -0.00068
O5 0.00458 -0.00083 -0.00566
O6 -0.22110 -0.05165 -0.08791
O7 -0.09945 0.12050 0.07487
O8 -0.00198 -0.00490 0.00348
O9 -0.00146 -0.00518 0.00535
O10 -0.03301 -0.06513 0.03400
Ti1 -0.11087 0.04581 -0.02122
Se1 -0.00532 0.01073 -0.00082
Se2 0.46456 -0.04506 -0.01949
Se3 0.01473 -0.00463 0.00226

Se2 moved by 0.00440 0.01434 0.00000; energy -24805.946865
Be1 0.00144 0.00191 -0.00721
Be2 -0.00854 0.00214 0.03263
O1 -0.00587 -0.00577 -0.00767
O2 -0.00781 0.00227 -0.01675
O3 -0.00057 -0.00837 -0.00371
O4 -0.00284 -0.00705 0.00044
O5 0.00564 0.00235 -0.01118
O6 0.07714 0.07737 0.01328
O7 -0.08627 0.21871 0.10016
O8 0.00387 0.00220 0.00283
O9 0.00166 -0.00415 -0.00347
O10 0.03492 0.18892 -0.12154
Ti1 0.06603 -0.05412 0.02318
Se1 -0.00345 0.02863 -0.00213
Se2 -0.08774 -0.46288 -0.01778
Se3 0.01237 0.01782 0.01892

Se2 moved by -0.00440 -0.01434 0.00000; energy -24805.946941
Be1 -0.00187 -0.00131 0.00739
Be2 0.00829 -0.00219 -0.03346
O1 0.00491 0.00428 0.00826
O2 0.01035 -0.00452 0.01724
O3 -0.00009 0.00932 0.00298
O4 0.00379 0.00727 -0.00091
O5 -0.00590 -0.00242 0.01134
O6 -0.08349 -0.07734 -0.01761
O7 0.07982 -0.21105 -0.09257
O8 -0.00447 -0.00377 -0.00339
O9 -0.00168 0.00365 0.00344
O10 -0.02951 -0.18282 0.10958
Ti1 -0.06524 0.05814 -0.02105
Se1 0.00336 -0.02949 0.00411
Se2 0.09435 0.44827 0.02474
Se3 -0.01262 -0.01602 -0.02007

Se2 moved by 0.00301 0.00553 0.01361; energy -24805.946263
Be1 -0.00721 -0.00786 0.01801
Be2 -0.01634 0.01718 0.06658
O1 -0.01159 -0.01877 -0.00641
O2 -0.00648 -0.00733 -0.02957
O3 -0.00533 -0.00448 -0.02845
O4 -0.00209 -0.00370 -0.00514
O5 0.01377 0.00442 -0.02951
O6 0.16270 0.04938 0.11420
O7 -0.09006 0.19778 0.16167
O8 0.00563 0.01944 -0.02139
O9 -0.00078 0.00335 -0.00474
O10 -0.03267 -0.05132 0.12402
Ti1 0.01990 -0.01282 0.09771
Se1 0.00061 0.00220 0.01128
Se2 -0.04031 -0.20741 -0.51061
Se3 0.01023 0.01992 0.04236

Se2 moved by -0.00301 -0.00553 -0.01361; energy -24805.946284
Be1 0.00685 0.00837 -0.01800
Be2 0.01565 -0.01683 -0.06710
O1 0.01067 0.01711 0.00643
O2 0.00899 0.00517 0.02990
O3 0.00476 0.00528 0.02818
O4 0.00292 0.00394 0.00481
O5 -0.01395 -0.00443 0.02939
O6 -0.17620 -0.05223 -0.12000
O7 0.08086 -0.18298 -0.15176
O8 -0.00627 -0.02117 0.02082
O9 0.00071 -0.00379 0.00479
O10 0.03453 0.05350 -0.12665
Ti1 -0.01969 0.01749 -0.09588
Se1 -0.00067 -0.00284 -0.00990
Se2 0.06131 0.19190 0.50825
Se3 -0.01048 -0.01849 -0.04328

Se3 moved by 0.01500 0.00000 -0.00001; energy -24805.946736
Be1 0.01420 -0.03257 -0.00780
Be2 0.06530 0.01094 0.00265
O1 0.19723 0.16571 0.11316
O2 0.07393 -0.07140 0.05403
O3 -0.00465 -0.00276 0.00012
O4 0.00249 0.00741 0.00304
O5 0.10465 0.01686 -0.09565
O6 0.00735 0.00119 0.00762
O7 -0.00121 -0.00558 -0.00874
O8 0.00457 0.00870 -0.00547
O9 0.00048 -0.00442 -0.00471
O10 -0.00438 -0.00770 0.00203
Ti1 0.05050 -0.01164 -0.02413
Se1 -0.00958 -0.00089 0.00681
Se2 -0.01527 0.01686 0.00766
Se3 -0.48564 -0.09073 -0.05063

Se3 moved by -0.01500 0.00000 0.00001; energy -24805.946769
Be1 -0.01467 0.03292 0.00761
Be2 -0.06552 -0.01051 -0.00417
O1 -0.18971 -0.15580 -0.10345
O2 -0.07799 0.07659 -0.05797
O3 0.00392 0.00362 -0.00070
O4 -0.00164 -0.00717 -0.00336
O5 -0.10012 -0.01763 0.08854
O6 -0.00724 -0.00061 -0.00801
O7 0.00131 0.00561 0.00847
O8 -0.00529 -0.01069 0.00494
O9 -0.00059 0.00406 0.00473
O10 0.00442 0.00752 -0.00300
Ti1 -0.04981 0.01601 0.02559
Se1 0.00953 0.00030 -0.00517
Se2 0.01435 -0.01835 -0.00735
Se3 0.47901 0.07412 0.05331

Se3 moved by 0.00440 0.01434 0.00000; energy -24805.946205
Be1 -0.00885 0.01018 0.01766
Be2 -0.00167 -0.01673 -0.02636
O1 0.23380 0.26689 0.13728
O2 -0.05450 0.15045 -0.04879
O3 -0.00164 -0.01484 0.01312
O4 -0.00135 -0.00253 -0.00184
O5 0.05096 0.07568 -0.03095
O6 0.00234 -0.00860 -0.00441
O7 0.00685 -0.00294 -0.00236
O8 -0.00901 -0.03516 0.00834
O9 0.00170 -0.01364 -0.01250
O10 -0.00401 -0.00934 0.00296
Ti1 0.02118 0.07642 -0.01124
Se1 -0.00893 0.02012 0.00180
Se2 0.00040 0.01978 0.01549
Se3 -0.22731 -0.51573 -0.05817

Se3 moved by -0.00440 -0.01434 0.00000; energy -24805.946282
Be1 0.00852 -0.00884 -0.01783
Be2 0.00165 0.01611 0.02561
O1 -0.21753 -0.25461 -0.12229
O2 0.05245 -0.14859 0.04657
O3 0.00091 0.01575 -0.01340
O4 0.00216 0.00263 0.00158
O5 -0.05126 -0.07573 0.03120
O6 -0.00220 0.00940 0.00390
O7 -0.00667 0.00293 0.00178
O8 0.00826 0.03376 -0.00877
O9 -0.00164 0.01315 0.01258
O10 0.00418 0.00906 -0.00427
Ti1 -0.02023 -0.07309 0.01309
Se1 0.00895 -0.02061 -0.00047
Se2 -0.00156 -0.02113 -0.01460
Se3 0.21398 0.49980 0.04531

Se3 moved by 0.00301 0.00553 0.01361; energy -24805.946464
Be1 -0.01185 0.04364 0.00679
Be2 -0.01220 -0.03676 0.01457
O1 0.21311 0.21681 0.19662
O2 0.03401 -0.00484 0.08227
O3 0.00215 0.00106 0.00897
O4 -0.00017 -0.00769 -0.00843
O5 -0.06539 0.00993 0.13309
O6 0.00229 -0.01146 -0.00413
O7 0.00814 -0.00698 -0.01809
O8 -0.01101 -0.02502 0.02126
O9 0.00561 -0.01720 -0.00984
O10 -0.00470 -0.00774 -0.00150
Ti1 0.03826 0.04903 -0.04838
Se1 -0.00595 0.01474 0.02030
Se2 -0.00382 0.02812 0.04221
Se3 -0.18852 -0.24565 -0.43568

Se3 moved by -0.00301 -0.00553 -0.01361; energy -24805.946551
Be1 0.01173 -0.04320 -0.00680
Be2 0.01210 0.03676 -0.01499
O1 -0.19370 -0.20004 -0.18344
O2 -0.03183 0.00337 -0.08132
O3 -0.00288 -0.00010 -0.00962
O4 0.00107 0.00801 0.00809
O5 0.07178 -0.01081 -0.13977
O6 -0.00202 0.01193 0.00392
O7 -0.00801 0.00691 0.01767
O8 0.01019 0.02337 -0.02178
O9 -0.00570 0.01673 0.00954
O10 0.00469 0.00744 0.00062
Ti1 -0.03736 -0.04535 0.04946
Se1 0.00588 -0.01557 -0.01864
Se2 0.00282 -0.02927 -0.04177
Se3 0.16121 0.22981 0.42883
```

The force constants are Φ(iα, jβ) = −ΔF(jβ)/Δu(iα), with the forces at rest taken off. In the first cell the force on Be1 changes by -0.26048 eV/Å along its shift, so its spring that way is 0.26048/0.015 = 17.365 eV/Å² from this one sense. The two senses are averaged, and symmetry supplies the other atoms.

An exact Φ is symmetric, and each row sums to zero over the atoms, since moving the whole crystal costs nothing. The raw one is asymmetric by 0.0021 eV/Å² in root mean square and 0.024 at most, and its sums miss zero by up to 0.00018. Both faults were taken out. That repair, weighted by the masses and applied to a mode's eigenvector, measures the mode's noise, which is taken as no less than the root-mean-square asymmetry divided by the mode's mean mass, weighted by the squared displacements. For the lowest mode its size is 0.000121 eV/Å²/amu, which is worth 521.47 × √0.000121 = 5.7 cm⁻¹. A mode whose frequency is under its own noise can't be told from zero.

Each site's own block of Φ gives the springs that hold it when all other atoms stand still, and the frequencies at which it would rattle alone:

| Site | Atoms | Principal springs (eV/Å²) | Lone frequencies (cm⁻¹) |
| --- | --- | --- | --- |
| Be1 | 1 | 13.10 15.33 19.16 | 629 680 760 |
| Be2 | 1 | 10.10 14.27 19.04 | 552 656 758 |
| O1 | 1 | 5.21 7.07 34.81 | 297 347 769 |
| O2 | 1 | 6.34 11.15 26.83 | 328 435 675 |
| O3 | 1 | 8.88 15.07 25.39 | 389 506 657 |
| O4 | 1 | 5.04 13.26 36.00 | 293 475 782 |
| O5 | 1 | 6.86 20.23 22.87 | 341 586 623 |
| O6 | 1 | 5.44 8.78 29.16 | 304 386 704 |
| O7 | 1 | 3.92 10.99 37.58 | 258 432 799 |
| O8 | 1 | 4.82 8.73 40.36 | 286 385 828 |
| O9 | 1 | 5.25 14.51 32.83 | 299 497 747 |
| O10 | 1 | 4.82 13.72 25.89 | 286 483 663 |
| Ti1 | 1 | 16.08 23.87 40.05 | 302 368 477 |
| Se1 | 1 | 27.43 34.53 40.09 | 307 345 372 |
| Se2 | 1 | 28.33 32.94 38.78 | 312 337 365 |
| Se3 | 1 | 26.81 28.78 40.24 | 304 315 372 |

### The modes

Dividing Φ by the square roots of the two masses gives the dynamical matrix, whose eigenvalues are the squared frequencies. Three are the crystal's rigid translations, which leaves 45 optical modes. The matrix was first split by the point group's representations, so that each mode has a label however close two frequencies lie. By symmetry the optical modes are 45A, allowed in both Raman and infrared spectra.

For the highest mode the eigenvalue is 3.2982 eV/Å²/amu, and 521.47 × √3.2982 = 947.0 cm⁻¹. These are transverse frequencies, without the field of a long polar wave. The number of atoms that take part is the inverse of the sum of the squares of their shares of the kinetic energy.

| Mode | cm⁻¹ | THz | Symmetry | Allowed in | Atoms taking part | Kinetic energy and motion |
| --- | --- | --- | --- | --- | --- | --- |
| 1 | 86.4 | 2.59 | A | Raman and infrared | 5.0 | Se 58%, O 35% |
| 2 | 111.8 | 3.35 | A | Raman and infrared | 7.3 | Se 52%, O 40% |
| 3 | 133.8 | 4.01 | A | Raman and infrared | 7.2 | Se 54%, O 30% |
| 4 | 139.1 | 4.17 | A | Raman and infrared | 6.0 | O 62%, Se 35% |
| 5 | 151.6 | 4.54 | A | Raman and infrared | 6.7 | Se 53%, O 43% |
| 6 | 154.1 | 4.62 | A | Raman and infrared | 5.2 | Se 59%, O 35% |
| 7 | 178.7 | 5.36 | A | Raman and infrared | 6.0 | Se 65%, O 32% |
| 8 | 204.7 | 6.14 | A | Raman and infrared | 8.0 | O 74%, Ti 19% |
| 9 | 213.6 | 6.40 | A | Raman and infrared | 7.2 | O 43%, Ti 27%, Se 27% |
| 10 | 230.9 | 6.92 | A | Raman and infrared | 8.1 | O 77%, Se 18% |
| 11 | 250.5 | 7.51 | A | Raman and infrared | 7.7 | O 73% |
| 12 | 256.5 | 7.69 | A | Raman and infrared | 10.8 | O 74% |
| 13 | 266.5 | 7.99 | A | Raman and infrared | 8.7 | O 73%, Se 16% |
| 14 | 267.5 | 8.02 | A | Raman and infrared | 6.5 | O 61%, Se 24% |
| 15 | 294.2 | 8.82 | A | Raman and infrared | 5.2 | O 88% |
| 16 | 315.3 | 9.45 | A | Raman and infrared | 9.9 | O 75% |
| 17 | 327.5 | 9.82 | A | Raman and infrared | 6.9 | O 81%, Se 16% |
| 18 | 341.9 | 10.25 | A | Raman and infrared | 7.2 | O 70%, Ti 19% |
| 19 | 355.7 | 10.67 | A | Raman and infrared | 7.6 | O 69%, Se 18% |
| 20 | 373.6 | 11.20 | A | Raman and infrared | 6.4 | O 85% |
| 21 | 395.7 | 11.86 | A | Raman and infrared | 7.1 | O 76% |
| 22 | 423.3 | 12.69 | A | Raman and infrared | 5.6 | O 90% |
| 23 | 432.8 | 12.98 | A | Raman and infrared | 11.2 | O 65%, Be 15% |
| 24 | 451.0 | 13.52 | A | Raman and infrared | 8.6 | O 75% |
| 25 | 459.6 | 13.78 | A | Raman and infrared | 6.5 | O 69%, Ti 22% |
| 26 | 471.8 | 14.14 | A | Raman and infrared | 4.9 | O 82% |
| 27 | 486.8 | 14.59 | A | Raman and infrared | 6.8 | O 67% |
| 28 | 529.8 | 15.88 | A | Raman and infrared | 2.7 | O 77% |
| 29 | 539.8 | 16.18 | A | Raman and infrared | 8.9 | O 68%, Be 27% |
| 30 | 592.2 | 17.75 | A | Raman and infrared | 5.9 | O 61%, Be 23%; stretches Se–O |
| 31 | 605.0 | 18.14 | A | Raman and infrared | 4.3 | O 54%, Be 42%; stretches Be–O |
| 32 | 651.4 | 19.53 | A | Raman and infrared | 3.4 | O 80%, Se 16%; stretches Se–O |
| 33 | 665.8 | 19.96 | A | Raman and infrared | 6.2 | O 70%, Be 19%; stretches Se–O |
| 34 | 693.6 | 20.79 | A | Raman and infrared | 4.8 | O 52%, Be 41%; stretches Be–O |
| 35 | 698.1 | 20.93 | A | Raman and infrared | 5.1 | O 49%, Be 46%; stretches Be–O |
| 36 | 732.5 | 21.96 | A | Raman and infrared | 7.2 | O 63%, Be 29%; stretches Se–O and Be–O |
| 37 | 740.1 | 22.19 | A | Raman and infrared | 5.1 | O 54%, Be 38%; stretches Be–O and Se–O |
| 38 | 763.5 | 22.89 | A | Raman and infrared | 6.5 | O 50%, Be 44%; stretches Be–O |
| 39 | 779.7 | 23.38 | A | Raman and infrared | 6.4 | Be 48%, O 42% |
| 40 | 795.0 | 23.83 | A | Raman and infrared | 7.8 | O 68%, Be 23%; stretches Se–O and Be–O |
| 41 | 812.5 | 24.36 | A | Raman and infrared | 9.3 | O 60%, Be 26% |
| 42 | 842.4 | 25.25 | A | Raman and infrared | 4.1 | O 85%; stretches Se–O |
| 43 | 898.2 | 26.93 | A | Raman and infrared | 4.3 | O 72%, Be 22%; stretches Se–O and Be–O |
| 44 | 926.4 | 27.77 | A | Raman and infrared | 3.8 | O 67%, Be 28%; stretches Be–O and Se–O |
| 45 | 947.0 | 28.39 | A | Raman and infrared | 2.6 | O 81% |

The eigenvectors of the lowest and highest modes follow, weighted by mass and of unit length, with one partner of any degenerate set:

| Atom | 86 cm⁻¹ (A) | 112 cm⁻¹ (A) | 134 cm⁻¹ (A) | 926 cm⁻¹ (A) | 947 cm⁻¹ (A) |
| --- | --- | --- | --- | --- | --- |
| Be1 | -0.141 -0.012 -0.142 | 0.093 -0.058 -0.025 | -0.023 0.001 -0.026 | 0.074 -0.034 -0.118 | 0.083 0.130 -0.166 |
| Be2 | 0.015 0.002 0.043 | 0.036 -0.029 0.067 | 0.135 0.001 0.053 | 0.132 -0.006 -0.495 | -0.035 -0.094 0.050 |
| O1 | 0.046 -0.001 0.034 | -0.098 -0.002 0.101 | 0.144 0.132 0.019 | -0.063 -0.084 -0.108 | 0.209 0.233 0.144 |
| O2 | -0.018 -0.015 0.110 | -0.014 -0.130 0.127 | 0.195 0.185 -0.026 | -0.008 0.025 0.001 | -0.073 0.097 -0.005 |
| O3 | -0.036 -0.027 0.054 | 0.008 -0.053 0.025 | 0.098 -0.028 0.015 | 0.015 -0.059 0.087 | 0.021 -0.029 0.083 |
| O4 | -0.253 -0.028 -0.155 | 0.145 -0.112 -0.028 | -0.040 -0.015 -0.046 | -0.008 -0.004 0.032 | -0.091 -0.047 -0.040 |
| O5 | -0.049 0.021 -0.044 | 0.099 -0.072 0.065 | 0.156 0.049 0.055 | -0.023 0.038 0.041 | -0.009 0.085 0.009 |
| O6 | 0.121 0.170 0.059 | -0.218 0.248 0.133 | -0.142 0.001 0.012 | -0.261 -0.043 -0.236 | -0.094 0.000 -0.082 |
| O7 | 0.183 0.088 0.102 | 0.055 0.175 0.081 | 0.094 -0.139 0.071 | -0.217 0.262 0.543 | 0.048 -0.057 -0.107 |
| O8 | -0.033 0.014 -0.121 | 0.030 -0.085 -0.058 | -0.111 0.165 0.024 | -0.044 -0.056 0.051 | -0.332 -0.571 0.401 |
| O9 | -0.213 -0.079 -0.222 | 0.119 -0.073 -0.116 | -0.043 -0.133 -0.088 | -0.031 0.005 0.037 | 0.062 -0.070 -0.076 |
| O10 | 0.109 0.098 0.016 | -0.193 0.149 -0.136 | -0.138 -0.034 0.054 | 0.176 0.049 -0.233 | 0.058 -0.014 -0.067 |
| Ti1 | 0.140 0.042 0.042 | -0.228 0.084 0.018 | -0.210 0.298 0.056 | 0.005 0.040 0.106 | 0.137 0.241 -0.117 |
| Se1 | -0.449 -0.385 -0.140 | 0.329 -0.239 -0.149 | 0.002 -0.304 -0.105 | 0.003 0.026 -0.043 | 0.015 0.066 0.011 |
| Se2 | 0.344 0.247 0.119 | -0.253 0.426 -0.088 | -0.250 -0.392 0.006 | 0.098 -0.118 0.029 | 0.001 0.022 0.072 |
| Se3 | 0.103 0.000 0.097 | 0.088 -0.244 0.121 | 0.277 0.382 0.007 | 0.034 0.015 0.042 | -0.048 -0.120 -0.070 |

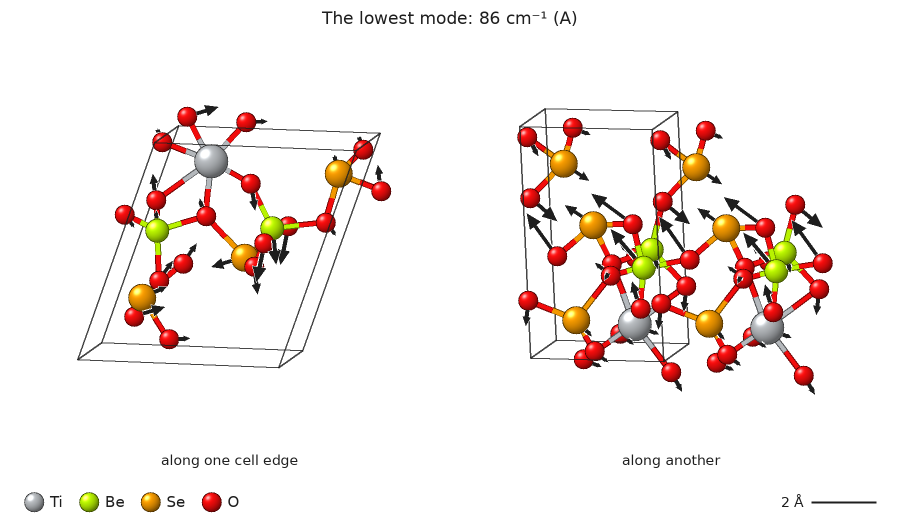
The lowest mode of polymorph S1 of TiBe2Se3O10, at 86 cm⁻¹ (A). Its kinetic energy and motion: Se 58%, O 35%. The arrows give the atoms' displacements, much enlarged and seen along two edges of the cell. Those under 15% of the largest are left out.

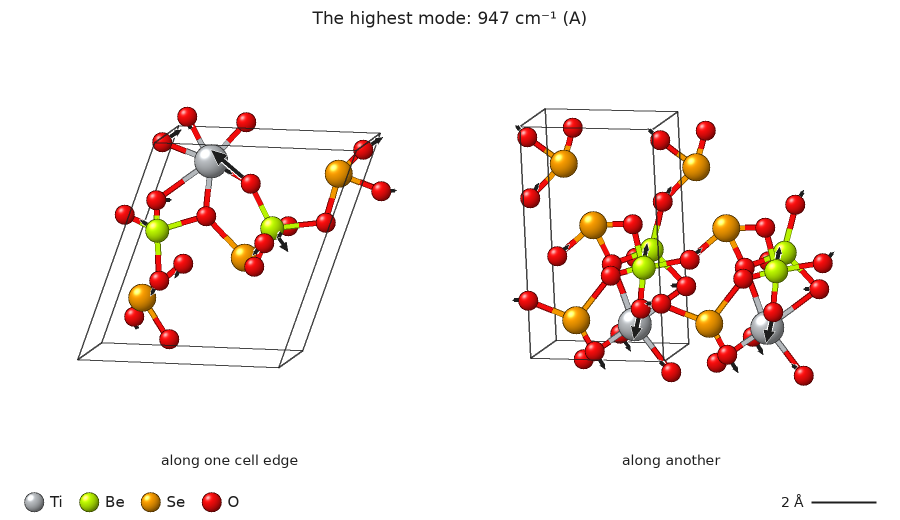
The highest mode of polymorph S1 of TiBe2Se3O10, at 947 cm⁻¹ (A). Its kinetic energy and motion: O 81%. The arrows give the atoms' displacements, much enlarged and seen along two edges of the cell. Those under 15% of the largest are left out.

### Convergence and error bars

To test the settings, a mode was frozen in, by 0.03 Å for the atom that moves most, in both senses. The table has its normal coordinate Q in Å √amu, and the returned forces projected on it, in eV/(Å √amu). The frequency is 521.47 times the root of (F₋ − F₊)/2Q.

| Mode | k-mesh | Cutoff (eV) | Q | F₊ | F₋ | cm⁻¹ |
| --- | --- | --- | --- | --- | --- | --- |
| 605 cm⁻¹ (A) | 6×4×4 | 500 | 0.15372 | -0.198255 | 0.217039 | 606.09 |
| 605 cm⁻¹ (A) | 8×6×5 | 500 | 0.15372 | -0.198255 | 0.217038 | 606.09 |
| 605 cm⁻¹ (A) | 6×4×4 | 650 | 0.15372 | -0.198350 | 0.216623 | 605.85 |
| 947 cm⁻¹ (A) | 6×4×4 | 500 | 0.15528 | -0.522976 | 0.504941 | 948.73 |
| 947 cm⁻¹ (A) | 8×6×5 | 500 | 0.15528 | -0.522972 | 0.504945 | 948.73 |
| 947 cm⁻¹ (A) | 6×4×4 | 650 | 0.15528 | -0.521232 | 0.505890 | 948.36 |

So the mode at 605 cm⁻¹ (A) moves by 0.00 for the finer mesh, 0.23 for the higher cutoff, 1.08 for freezing the mode in place of single atoms and 0.07 for the noise in the force constants, which add in quadrature to ±1.2 cm⁻¹.

So the mode at 947 cm⁻¹ (A) moves by 0.00 for the finer mesh, 0.37 for the higher cutoff, 1.69 for freezing the mode in place of single atoms and 0.08 for the noise in the force constants, which add in quadrature to ±1.8 cm⁻¹.

The error bars are numerical, and rounded up. They leave out the functional's own error, which is usually the larger, and all effects of temperature.

### Against the learned potential

The search for structures calculated the same modes in its learned interatomic potential, which is neither PET-MAD nor PET-OMat, and returned the frequencies in the last column.

| Place | DFT (cm⁻¹) | Potential (cm⁻¹) |
| --- | --- | --- |
| 1 | 86 | 88 |
| 2 | 112 | 113 |
| 3 | 134 | 137 |
| 4 | 139 | 144 |
| 5 | 152 | 153 |
| 6 | 154 | 157 |
| 7 | 179 | 182 |
| 8 | 205 | 213 |
| 9 | 214 | 222 |
| 10 | 231 | 238 |
| 11 | 251 | 254 |
| 12 | 256 | 263 |
| 13 | 267 | 274 |
| 14 | 267 | 274 |
| 15 | 294 | 300 |
| 16 | 315 | 322 |
| 17 | 328 | 337 |
| 18 | 342 | 348 |
| 19 | 356 | 366 |
| 20 | 374 | 383 |
| 21 | 396 | 404 |
| 22 | 423 | 433 |
| 23 | 433 | 441 |
| 24 | 451 | 461 |
| 25 | 460 | 467 |
| 26 | 472 | 482 |
| 27 | 487 | 497 |
| 28 | 530 | 540 |
| 29 | 540 | 545 |
| 30 | 592 | 603 |
| 31 | 605 | 635 |
| 32 | 651 | 678 |
| 33 | 666 | 692 |
| 34 | 694 | 706 |
| 35 | 698 | 712 |
| 36 | 732 | 749 |
| 37 | 740 | 764 |
| 38 | 763 | 785 |
| 39 | 780 | 794 |
| 40 | 795 | 821 |
| 41 | 812 | 836 |
| 42 | 842 | 867 |
| 43 | 898 | 921 |
| 44 | 926 | 953 |
| 45 | 947 | 964 |

Paired in order of frequency, the learned potential's 45 optical modes differ from DFT's by 14 cm⁻¹ in root mean square, and by 30 at most. Above 100 cm⁻¹ the potential is 2.3% higher at the median. Its lowest is 88 cm⁻¹ and its highest 964. Each method is on its own relaxed cell.

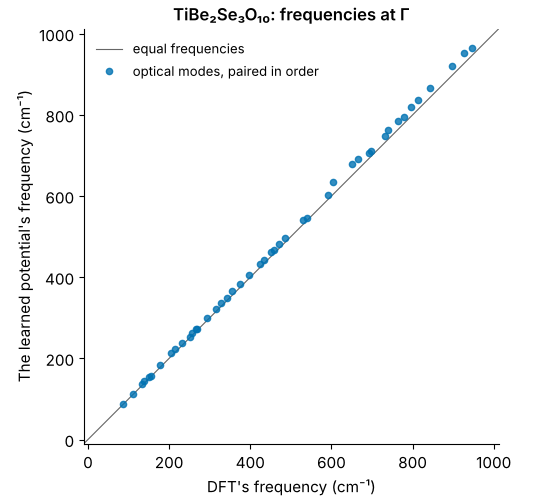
The optical frequencies at Γ of polymorph S1 of TiBe2Se3O10, in the learned potential against DFT, paired in order of frequency and not by symmetry. An imaginary frequency is drawn as negative.


```
Our DFT code, r²SCAN+rVV10, a relaxation of the cell and the atoms: 16 atoms (P1 at rest), 6×4×4 k-points, 500 eV, 16 s on one NVIDIA H100 GPU
Our DFT code, r²SCAN+rVV10, the forces and stress at rest: 16 atoms (P1 at rest), 6×4×4 k-points, 500 eV, 4 s on one NVIDIA H100 GPU
Our DFT code, r²SCAN+rVV10, the forces of a displaced cell: 16 atoms (P1 at rest), 6×4×4 k-points, 500 eV, 3 s (median of 96 runs) on one NVIDIA H100 GPU
Our DFT code, r²SCAN+rVV10, the forces of a frozen mode: 16 atoms (P1 at rest), 6×4×4 k-points, 500 eV, 3 s (median of 4 runs) on one NVIDIA H100 GPU
Our DFT code, r²SCAN+rVV10, the forces of a frozen mode: 16 atoms (P1 at rest), 8×6×5 k-points, 500 eV, 4 s (median of 4 runs) on one NVIDIA H100 GPU
Our DFT code, r²SCAN+rVV10, the forces of a frozen mode: 16 atoms (P1 at rest), 6×4×4 k-points, 650 eV, 4 s (median of 4 runs) on one NVIDIA H100 GPU
```

### Limits

Only Γ was calculated, so these modes say nothing of distortions that enlarge the cell. They are harmonic, at 0 K.

## The vibrations under pressure: polymorph S1 of TiBe2Se3O10

The modes are from r²SCAN+rVV10, in our DFT code.

Pressure shortens bonds and usually raises their frequencies, and a mode that falls instead may point to a coming distortion. The elastic constants and the atoms' shifts under strain, from strained cells, gave the cell and the atoms for a small pressure of each sign. Each of those cells then had its force constants calculated as the relaxed one had, by displacements of 0.015 Å in r²SCAN+rVV10, in our DFT code.

### The squeezed cell

Its vectors, as rows in Å, are:

```
 4.4955   0.0014  -0.0218
 2.0559   6.6876  -0.0005
 1.5154   2.8439   6.9476
```

It returned this stress in GPa, positive in tension:

```
-0.4110  -0.0024   0.0005
-0.0024  -0.4187   0.0048
 0.0005   0.0048  -0.4078
```

So its pressure is +0.4131 GPa from the relaxed cell's -0.0006, at a volume -1.20% from it. The largest force left on an atom is 9.9 meV/Å. Its displaced cells returned these forces in eV/Å, with the shifts in Å:

```
at rest
Be1 -0.00016 0.00026 -0.00006
Be2 -0.00015 -0.00050 -0.00254
O1 -0.00116 -0.00124 -0.00083
O2 0.00200 -0.00207 0.00055
O3 -0.00002 0.00086 -0.00011
O4 0.00007 0.00050 0.00085
O5 -0.00052 0.00022 0.00142
O6 0.00452 0.00206 0.00283
O7 0.00204 -0.00621 -0.00476
O8 -0.00060 -0.00098 -0.00072
O9 -0.00026 -0.00079 -0.00036
O10 -0.00007 -0.00139 -0.00001
Ti1 -0.00006 0.00249 0.00183
Se1 -0.00021 -0.00144 0.00113
Se2 -0.00643 0.00712 0.00242
Se3 0.00098 0.00108 -0.00167

Be1 moved by 0.01500 0.00000 -0.00007
Be1 -0.26271 -0.01619 0.03809
Be2 -0.00526 0.00060 0.00035
O1 -0.00165 -0.00087 0.00226
O2 0.00204 -0.00161 -0.00235
O3 -0.00999 0.01107 -0.00733
O4 0.00767 0.00734 0.02039
O5 0.02421 -0.00629 -0.00142
O6 0.00759 0.00108 0.00659
O7 0.00166 -0.00548 -0.00376
O8 0.02433 0.00059 -0.01990
O9 0.11500 0.01401 -0.00609
O10 -0.00202 -0.00182 0.00379
Ti1 0.01061 0.01763 -0.00641
Se1 0.08101 -0.01742 -0.00547
Se2 -0.00805 0.00961 -0.00608
Se3 0.01555 -0.01227 -0.01265

Be1 moved by -0.01500 0.00000 0.00007
Be1 0.24654 0.01829 -0.03287
Be2 0.00488 -0.00165 -0.00540
O1 -0.00072 -0.00164 -0.00382
O2 0.00187 -0.00250 0.00343
O3 0.00981 -0.00919 0.00704
O4 -0.00791 -0.00739 -0.02027
O5 -0.02523 0.00684 0.00429
O6 0.00152 0.00303 -0.00087
O7 0.00242 -0.00692 -0.00574
O8 -0.02505 -0.00272 0.01859
O9 -0.10056 -0.01576 0.00228
O10 0.00183 -0.00095 -0.00374
Ti1 -0.01051 -0.01263 0.01006
Se1 -0.08075 0.01379 0.00685
Se2 -0.00488 0.00467 0.01079
Se3 -0.01328 0.01470 0.00936

Be1 moved by 0.00441 0.01434 0.00000
Be1 -0.08878 -0.20909 0.00483
Be2 0.00690 0.02755 -0.01079
O1 -0.00923 -0.01804 -0.01195
O2 0.01162 -0.02014 -0.00204
O3 -0.00213 -0.01053 0.00523
O4 0.00268 0.03367 0.03461
O5 0.01307 0.06390 -0.01514
O6 0.00946 -0.00187 0.00955
O7 -0.00117 -0.00837 0.00234
O8 0.00736 0.02945 -0.03565
O9 0.03484 0.03576 0.00394
O10 -0.00461 -0.00152 0.00675
Ti1 0.01898 0.04743 -0.02429
Se1 0.03214 0.00684 0.00161
Se2 -0.00549 0.00911 -0.00946
Se3 -0.02564 0.01584 0.04044

Be1 moved by -0.00441 -0.01434 0.00000
Be1 0.09345 0.20413 -0.00583
Be2 -0.00729 -0.02816 0.00567
O1 0.00685 0.01548 0.01027
O2 -0.00771 0.01602 0.00310
O3 0.00217 0.01218 -0.00537
O4 -0.00399 -0.03389 -0.03572
O5 -0.01601 -0.05593 0.01862
O6 -0.00038 0.00599 -0.00386
O7 0.00522 -0.00406 -0.01177
O8 -0.00939 -0.03223 0.03737
O9 -0.03535 -0.03767 -0.00466
O10 0.00446 -0.00125 -0.00675
Ti1 -0.01919 -0.04253 0.02816
Se1 -0.03317 -0.00944 0.00018
Se2 -0.00731 0.00508 0.01425
Se3 0.02762 -0.01372 -0.04368

Be1 moved by 0.00297 0.00557 0.01361
Be1 -0.02104 -0.08218 -0.22311
Be2 0.00196 0.01408 -0.00994
O1 -0.00126 -0.00380 -0.00246
O2 0.00532 -0.00863 0.00333
O3 0.00371 -0.01786 0.02652
O4 0.00882 0.03704 0.08369
O5 0.00234 0.01781 0.02068
O6 -0.00033 0.00505 -0.00852
O7 0.00291 -0.01160 -0.00652
O8 -0.00270 -0.00572 0.07202
O9 0.00429 0.02318 0.02907
O10 0.00457 -0.00009 -0.01013
Ti1 -0.01885 -0.01963 0.00647
Se1 0.03416 0.02546 -0.01413
Se2 -0.00851 0.00166 0.01824
Se3 -0.01540 0.02523 0.01478

Be1 moved by -0.00297 -0.00557 -0.01361
Be1 0.03047 0.09028 0.23037
Be2 -0.00228 -0.01512 0.00487
O1 -0.00105 0.00129 0.00089
O2 -0.00141 0.00453 -0.00221
O3 -0.00358 0.01960 -0.02677
O4 -0.01458 -0.04217 -0.09214
O5 -0.00375 -0.01655 -0.01770
O6 0.00939 -0.00097 0.01426
O7 0.00117 -0.00079 -0.00300
O8 0.00009 0.00144 -0.07062
O9 -0.00623 -0.02482 -0.02981
O10 -0.00474 -0.00264 0.01014
Ti1 0.01875 0.02459 -0.00299
Se1 -0.03511 -0.02846 0.01636
Se2 -0.00432 0.01259 -0.01337
Se3 0.01717 -0.02281 -0.01830

Be2 moved by 0.01500 0.00000 -0.00007
Be1 -0.00523 0.00928 -0.00027
Be2 -0.16692 0.00230 0.03257
O1 -0.00746 -0.00058 0.00184
O2 0.03513 0.01507 0.01693
O3 0.03231 -0.01977 -0.00981
O4 0.00470 0.00031 -0.00205
O5 0.02574 0.02325 0.01042
O6 0.00941 0.00386 0.00669
O7 0.02490 -0.00417 -0.03784
O8 -0.00068 -0.00795 0.00570
O9 -0.00451 0.00874 0.00163
O10 -0.00204 -0.00212 0.00227
Ti1 -0.01692 0.01559 -0.00932
Se1 0.00064 -0.01772 0.01520
Se2 0.00479 -0.00542 -0.01336
Se3 0.06611 -0.02067 -0.02062

Be2 moved by -0.01500 0.00000 0.00007
Be1 0.00494 -0.00879 0.00014
Be2 0.16605 -0.00171 -0.04360
O1 0.00534 -0.00191 -0.00345
O2 -0.02680 -0.01893 -0.01205
O3 -0.03292 0.02323 0.01002
O4 -0.00455 0.00069 0.00378
O5 -0.02957 -0.02595 -0.00641
O6 -0.00039 0.00022 -0.00104
O7 -0.02126 -0.00836 0.02838
O8 -0.00048 0.00602 -0.00718
O9 0.00395 -0.01015 -0.00234
O10 0.00203 -0.00067 -0.00242
Ti1 0.01661 -0.01074 0.01289
Se1 -0.00101 0.01480 -0.01287
Se2 -0.01776 0.01968 0.01803
Se3 -0.06419 0.02255 0.01811

Be2 moved by 0.00441 0.01434 0.00000
Be1 -0.00065 0.03027 0.00382
Be2 -0.04194 -0.20678 -0.00079
O1 0.00200 0.01130 0.00436
O2 0.01005 0.04084 0.01408
O3 -0.01683 0.05187 0.01255
O4 -0.00451 -0.01037 -0.00104
O5 0.01733 0.06043 0.01641
O6 0.00435 0.00626 0.00284
O7 0.00995 0.01800 -0.03264
O8 -0.00304 -0.01147 -0.00040
O9 0.00623 -0.02077 -0.00859
O10 -0.00011 -0.00136 -0.00172
Ti1 0.00656 0.00522 0.03306
Se1 -0.01037 0.04381 -0.01680
Se2 -0.00903 0.00711 0.01564
Se3 0.03001 -0.02436 -0.04078

Be2 moved by -0.00441 -0.01434 0.00000
Be1 0.00016 -0.03006 -0.00380
Be2 0.05190 0.20793 -0.00944
O1 -0.00424 -0.01386 -0.00603
O2 -0.00599 -0.04529 -0.01271
O3 0.01406 -0.04556 -0.01165
O4 0.00470 0.01134 0.00279
O5 -0.02451 -0.06655 -0.01139
O6 0.00463 -0.00216 0.00280
O7 -0.00639 -0.03103 0.02414
O8 0.00194 0.00958 -0.00114
O9 -0.00691 0.01950 0.00792
O10 0.00009 -0.00145 0.00154
Ti1 -0.00678 -0.00033 -0.02897
Se1 0.00959 -0.04641 0.01892
Se2 -0.00384 0.00752 -0.01067
Se3 -0.02841 0.02681 0.03768

Be2 moved by 0.00297 0.00557 0.01361
Be1 0.00183 0.00415 -0.00300
Be2 -0.00315 -0.08876 -0.24602
O1 -0.00427 -0.00564 -0.01516
O2 0.02943 0.02679 0.03736
O3 -0.01240 0.02854 0.04124
O4 -0.00437 -0.00275 0.00393
O5 -0.00107 0.02958 0.03515
O6 -0.00973 -0.00373 -0.01943
O7 -0.01181 -0.02037 0.08967
O8 0.00003 -0.00201 -0.00358
O9 0.00330 -0.01024 0.00233
O10 0.01124 -0.00333 -0.02205
Ti1 -0.00396 0.03708 0.05113
Se1 0.00304 0.00616 -0.01746
Se2 -0.01905 0.04137 0.06022
Se3 0.02093 -0.03683 0.00565

Be2 moved by -0.00297 -0.00557 -0.01361
Be1 -0.00218 -0.00358 0.00297
Be2 -0.00563 0.08426 0.24645
O1 0.00225 0.00324 0.01354
O2 -0.02060 -0.03041 -0.03235
O3 0.01157 -0.02550 -0.04141
O4 0.00453 0.00379 -0.00228
O5 0.00022 -0.02892 -0.03224
O6 0.01879 0.00779 0.02522
O7 0.01940 0.00887 -0.10845
O8 -0.00121 -0.00001 0.00219
O9 -0.00388 0.00880 -0.00312
O10 -0.01123 0.00051 0.02192
Ti1 0.00378 -0.03141 -0.04715
Se1 -0.00336 -0.00926 0.02004
Se2 0.00649 -0.02709 -0.05607
Se3 -0.01895 0.03892 -0.00927

O1 moved by 0.01500 0.00000 -0.00007
Be1 -0.00062 -0.00798 0.00335
Be2 -0.00654 0.00473 -0.00679
O1 -0.24703 -0.15627 -0.12109
O2 0.05958 -0.01844 0.01071
O3 0.00098 0.00061 -0.00444
O4 0.00002 0.00124 0.00161
O5 -0.02229 -0.00839 0.00730
O6 0.02872 -0.00407 0.00517
O7 -0.00161 -0.00321 0.00250
O8 0.00882 0.02270 -0.01612
O9 -0.00057 0.00426 0.00406
O10 0.00004 0.00377 0.00114
Ti1 -0.01648 -0.00797 0.02021
Se1 0.00396 -0.00243 -0.00241
Se2 0.00203 -0.00092 -0.00806
Se3 0.19100 0.17236 0.10284

O1 moved by -0.01500 0.00000 0.00007
Be1 0.00031 0.00845 -0.00336
Be2 0.00634 -0.00570 0.00172
O1 0.25212 0.16292 0.12932
O2 -0.05567 0.01389 -0.01056
O3 -0.00110 0.00102 0.00432
O4 0.00011 -0.00024 0.00008
O5 0.02163 0.00919 -0.00438
O6 -0.01958 0.00850 0.00090
O7 0.00574 -0.00925 -0.01204
O8 -0.00974 -0.02428 0.01444
O9 0.00007 -0.00587 -0.00485
O10 -0.00028 -0.00656 -0.00112
Ti1 0.01650 0.01356 -0.01649
Se1 -0.00439 -0.00039 0.00475
Se2 -0.01491 0.01549 0.01305
Se3 -0.19714 -0.18075 -0.11580

O1 moved by 0.00441 0.01434 0.00000
Be1 0.00009 -0.01911 0.00515
Be2 -0.00147 0.01346 -0.01388
O1 -0.22116 -0.27369 -0.16568
O2 0.03124 -0.05320 0.00290
O3 0.00156 0.00634 -0.02021
O4 0.00197 0.00419 0.00065
O5 -0.02037 0.00251 0.03600
O6 0.01069 0.00415 0.01119
O7 -0.00643 0.00105 0.00773
O8 0.01409 0.03902 -0.02540
O9 -0.00152 0.00798 0.00796
O10 0.00336 0.02443 0.01011
Ti1 -0.02453 -0.00684 0.03856
Se1 0.00505 -0.00822 0.00146
Se2 0.00300 -0.00233 -0.01830
Se3 0.20442 0.26025 0.12172

O1 moved by -0.00441 -0.01434 0.00000
Be1 -0.00043 0.01951 -0.00511
Be2 0.00114 -0.01441 0.00844
O1 0.23228 0.27972 0.17904
O2 -0.02684 0.04951 -0.00145
O3 -0.00164 -0.00471 0.01977
O4 -0.00182 -0.00317 0.00097
O5 0.01963 -0.00159 -0.03328
O6 -0.00099 -0.00030 -0.00524
O7 0.01045 -0.01338 -0.01710
O8 -0.01490 -0.03992 0.02345
O9 0.00100 -0.00961 -0.00875
O10 -0.00355 -0.02623 -0.00964
Ti1 0.02567 0.01356 -0.03506
Se1 -0.00549 0.00537 0.00095
Se2 -0.01565 0.01674 0.02295
Se3 -0.21887 -0.27110 -0.13996

O1 moved by 0.00297 0.00557 0.01361
Be1 0.00268 -0.01921 0.00454
Be2 0.00111 0.00954 -0.02393
O1 -0.21463 -0.24168 -0.26814
O2 0.03342 -0.02369 0.01524
O3 0.00165 -0.01256 0.01085
O4 -0.00035 0.00362 0.00596
O5 -0.00393 0.03509 0.04507
O6 0.00340 0.01134 0.00591
O7 -0.00850 0.00452 0.00960
O8 0.00817 0.02168 -0.01573
O9 -0.00141 0.00390 0.00488
O10 0.00342 0.01588 0.00014
Ti1 -0.01782 -0.00505 0.04355
Se1 0.00150 -0.00058 -0.00980
Se2 0.00252 -0.00597 -0.01039
Se3 0.18877 0.20316 0.18221

O1 moved by -0.00297 -0.00557 -0.01361
Be1 -0.00299 0.01998 -0.00478
Be2 -0.00144 -0.01059 0.01863
O1 0.23263 0.25704 0.28096
O2 -0.03020 0.01964 -0.01416
O3 -0.00172 0.01429 -0.01092
O4 0.00046 -0.00269 -0.00423
O5 0.00275 -0.03593 -0.04371
O6 0.00576 -0.00726 -0.00032
O7 0.01241 -0.01664 -0.01900
O8 -0.00933 -0.02354 0.01442
O9 0.00092 -0.00558 -0.00563
O10 -0.00355 -0.01825 -0.00030
Ti1 0.01784 0.01018 -0.03992
Se1 -0.00191 -0.00218 0.01202
Se2 -0.01510 0.02010 0.01548
Se3 -0.20653 -0.21858 -0.19856

O2 moved by 0.01500 0.00000 -0.00007
Be1 -0.00007 0.01041 -0.00054
Be2 0.02876 -0.00192 0.01642
O1 0.05675 0.01121 0.01698
O2 -0.26165 0.10667 -0.11251
O3 0.04348 -0.02385 0.01894
O4 -0.00151 -0.00156 0.00034
O5 0.04923 -0.00996 -0.00541
O6 0.00366 0.00567 0.00482
O7 0.00076 -0.00096 0.00729
O8 -0.00308 -0.01232 0.00030
O9 0.00226 -0.00736 -0.00264
O10 0.00716 0.00038 -0.00505
Ti1 -0.00629 0.00237 0.01743
Se1 0.00358 0.00726 -0.00592
Se2 -0.00385 -0.00316 -0.00222
Se3 0.08080 -0.08290 0.05174

O2 moved by -0.01500 0.00000 0.00007
Be1 -0.00027 -0.00976 0.00037
Be2 -0.03326 0.00042 -0.02580
O1 -0.05854 -0.01405 -0.01749
O2 0.26342 -0.10263 0.11318
O3 -0.04415 0.02644 -0.01979
O4 0.00169 0.00255 0.00134
O5 -0.04986 0.00925 0.00805
O6 0.00538 -0.00167 0.00064
O7 0.00345 -0.01147 -0.01664
O8 0.00201 0.01046 -0.00181
O9 -0.00278 0.00585 0.00195
O10 -0.00736 -0.00314 0.00504
Ti1 0.00556 0.00297 -0.01341
Se1 -0.00401 -0.01013 0.00816
Se2 -0.00886 0.01732 0.00704
Se3 -0.07243 0.07759 -0.05085

O2 moved by 0.00441 0.01434 0.00000
Be1 0.00030 -0.01502 0.00027
Be2 0.02501 0.03769 0.01433
O1 0.00059 -0.04392 0.00393
O2 0.02368 -0.17706 0.00090
O3 -0.00898 0.01176 -0.01412
O4 0.00105 0.00401 0.00093
O5 0.00280 0.00503 0.01532
O6 0.00857 0.00236 0.01603
O7 0.00056 -0.00931 0.00271
O8 -0.00450 0.02574 0.00042
O9 -0.00268 0.00848 0.00357
O10 -0.00963 -0.00204 0.01027
Ti1 0.01922 0.00723 -0.01188
Se1 0.00082 -0.01219 0.00756
Se2 -0.01012 0.00887 -0.00679
Se3 -0.04670 0.14836 -0.04347

O2 moved by -0.00441 -0.01434 0.00000
Be1 -0.00061 0.01547 -0.00034
Be2 -0.02579 -0.03775 -0.02013
O1 -0.00243 0.04186 -0.00547
O2 -0.02217 0.17210 -0.00147
O3 0.00894 -0.01004 0.01373
O4 -0.00090 -0.00299 0.00078
O5 -0.00406 -0.00440 -0.01263
O6 0.00049 0.00167 -0.01022
O7 0.00355 -0.00306 -0.01195
O8 0.00323 -0.02717 -0.00187
O9 0.00218 -0.01013 -0.00432
O10 0.00932 -0.00069 -0.01010
Ti1 -0.01986 -0.00153 0.01599
Se1 -0.00131 0.00932 -0.00532
Se2 -0.00269 0.00532 0.01150
Se3 0.05210 -0.14800 0.04180

O2 moved by 0.00297 0.00557 0.01361
Be1 -0.00256 -0.00652 0.00400
Be2 0.02302 0.02256 0.03253
O1 0.01424 -0.01808 0.01544
O2 -0.11097 -0.02881 -0.18519
O3 0.01075 -0.01169 -0.00230
O4 -0.00112 -0.00020 0.00097
O5 0.01532 0.02249 -0.01549
O6 0.01448 0.01492 0.03199
O7 0.00721 0.00420 0.03676
O8 -0.00010 0.00746 -0.00598
O9 -0.00128 0.00226 0.00053
O10 -0.00690 -0.00017 0.01064
Ti1 0.00467 0.00708 0.02430
Se1 0.00269 0.00202 -0.00353
Se2 -0.00863 -0.00906 -0.02445
Se3 0.03917 -0.00848 0.07978

O2 moved by -0.00297 -0.00557 -0.01361
Be1 0.00228 0.00692 -0.00417
Be2 -0.02851 -0.02385 -0.04127
O1 -0.01601 0.01497 -0.01703
O2 0.12170 0.02368 0.19022
O3 -0.01102 0.01351 0.00204
O4 0.00126 0.00123 0.00077
O5 -0.01647 -0.02200 0.01861
O6 -0.00539 -0.01054 -0.02554
O7 -0.00337 -0.01655 -0.04702
O8 -0.00110 -0.00913 0.00452
O9 0.00073 -0.00388 -0.00125
O10 0.00685 -0.00258 -0.01072
Ti1 -0.00556 -0.00120 -0.02027
Se1 -0.00317 -0.00496 0.00581
Se2 -0.00453 0.02339 0.02947
Se3 -0.03772 0.01097 -0.08417

O3 moved by 0.01500 0.00000 -0.00007
Be1 -0.01000 0.00100 0.00573
Be2 0.03255 -0.02769 -0.01257
O1 -0.00011 0.00022 0.00014
O2 0.04600 -0.02521 0.01257
O3 -0.14480 0.04411 -0.02005
O4 -0.00797 0.01333 -0.02205
O5 0.00030 0.00425 -0.00306
O6 0.01171 -0.00174 0.00879
O7 0.00664 -0.01420 -0.01583
O8 0.01081 0.01501 0.00440
O9 0.00471 -0.02495 0.00033
O10 -0.00196 -0.00116 0.00017
Ti1 0.02023 0.01212 0.01635
Se1 0.04630 -0.00458 0.02578
Se2 -0.01111 0.00847 -0.00274
Se3 -0.00333 0.00103 0.00201

O3 moved by -0.01500 0.00000 0.00007
Be1 0.00966 -0.00049 -0.00568
Be2 -0.03268 0.02471 0.00706
O1 -0.00224 -0.00268 -0.00179
O2 -0.04155 0.02030 -0.01097
O3 0.14414 -0.03957 0.01767
O4 0.00817 -0.01207 0.02357
O5 -0.00129 -0.00371 0.00582
O6 -0.00267 0.00584 -0.00313
O7 -0.00262 0.00170 0.00625
O8 -0.01189 -0.01652 -0.00565
O9 -0.00511 0.02362 -0.00122
O10 0.00177 -0.00162 -0.00012
Ti1 -0.02029 -0.00709 -0.01178
Se1 -0.04698 0.00087 -0.02237
Se2 -0.00175 0.00581 0.00749
Se3 0.00529 0.00091 -0.00516

O3 moved by 0.00441 0.01434 0.00000
Be1 0.00655 -0.01377 -0.01436
Be2 -0.00945 0.04453 0.00443
O1 -0.00115 0.00473 -0.01676
O2 -0.00936 0.00963 -0.01150
O3 -0.00326 -0.29514 0.06519
O4 0.01776 0.02126 -0.01598
O5 -0.00082 0.04596 0.00125
O6 0.01026 0.00133 0.00721
O7 -0.00948 0.00367 0.01379
O8 0.00864 0.00614 0.02002
O9 -0.01982 0.03801 -0.00896
O10 -0.00138 -0.00115 0.00265
Ti1 0.02128 0.04691 0.01846
Se1 0.00026 0.10307 -0.07174
Se2 -0.00687 -0.00193 -0.00038
Se3 -0.00318 -0.01327 0.00665

O3 moved by -0.00441 -0.01434 0.00000
Be1 -0.00687 0.01439 0.01415
Be2 0.01250 -0.05016 -0.01081
O1 -0.00121 -0.00729 0.01538
O2 0.01309 -0.01356 0.01259
O3 0.00078 0.29654 -0.05738
O4 -0.01709 -0.01979 0.01688
O5 -0.00035 -0.04661 0.00173
O6 -0.00136 0.00289 -0.00170
O7 0.01356 -0.01595 -0.02324
O8 -0.00935 -0.00793 -0.02095
O9 0.01861 -0.03841 0.00786
O10 0.00128 -0.00163 -0.00274
Ti1 -0.02127 -0.04250 -0.01460
Se1 -0.00159 -0.10150 0.06756
Se2 -0.00594 0.01617 0.00534
Se3 0.00522 0.01532 -0.01008

O3 moved by 0.00297 0.00557 0.01361
Be1 -0.00484 0.00186 0.02033
Be2 -0.00981 0.02892 0.03719
O1 -0.00503 -0.01679 0.01209
O2 0.01889 -0.01806 -0.00171
O3 -0.03393 -0.04807 -0.23211
O4 -0.02134 -0.00949 -0.01854
O5 0.00462 0.00945 -0.01103
O6 0.02910 -0.00810 0.03469
O7 -0.01908 0.02148 0.02715
O8 0.01893 0.02489 -0.00301
O9 -0.00147 0.00022 -0.03561
O10 -0.00908 0.00019 0.02008
Ti1 0.01465 0.03269 0.02070
Se1 0.02987 -0.02892 0.14977
Se2 -0.01075 0.00174 -0.02589
Se3 -0.00075 0.00799 0.00589

O3 moved by -0.00297 -0.00557 -0.01361
Be1 0.00440 -0.00132 -0.01993
Be2 0.01086 -0.03182 -0.04198
O1 0.00252 0.01388 -0.01363
O2 -0.01488 0.01400 0.00245
O3 0.02865 0.04718 0.22830
O4 0.02132 0.01006 0.02057
O5 -0.00548 -0.00876 0.01373
O6 -0.01952 0.01197 -0.02825
O7 0.02348 -0.03406 -0.03673
O8 -0.01935 -0.02587 0.00125
O9 0.00103 -0.00209 0.03511
O10 0.00869 -0.00289 -0.01962
Ti1 -0.01218 -0.02683 -0.01203
Se1 -0.03033 0.03001 -0.15061
Se2 -0.00199 0.01240 0.03022
Se3 0.00278 -0.00588 -0.00886

O4 moved by 0.01500 0.00000 -0.00007
Be1 0.00820 0.00182 0.01113
Be2 0.00446 -0.00669 -0.00589
O1 -0.00119 0.00076 -0.00209
O2 0.00041 -0.00057 -0.00101
O3 -0.00789 0.02151 -0.03004
O4 -0.46185 -0.14631 -0.00362
O5 -0.00242 0.00903 0.00731
O6 0.00535 0.00644 -0.00281
O7 0.00063 -0.00656 -0.00317
O8 -0.00574 -0.00487 0.01189
O9 0.08897 -0.01116 -0.00983
O10 0.00016 -0.00151 0.00013
Ti1 0.01102 0.00803 0.01478
Se1 0.36688 0.12667 0.01379
Se2 -0.00991 0.00480 0.00117
Se3 0.00291 -0.00138 -0.00176

O4 moved by -0.01500 0.00000 0.00007
Be1 -0.00730 -0.00005 -0.00941
Be2 -0.00480 0.00577 0.00086
O1 -0.00108 -0.00325 0.00047
O2 0.00362 -0.00359 0.00215
O3 0.00833 -0.02011 0.03027
O4 0.49933 0.16093 0.00087
O5 0.00122 -0.00887 -0.00464
O6 0.00368 -0.00231 0.00847
O7 0.00347 -0.00581 -0.00637
O8 0.00444 0.00309 -0.01389
O9 -0.08986 0.01059 0.01023
O10 -0.00031 -0.00129 -0.00012
Ti1 -0.01134 -0.00327 -0.01122
Se1 -0.40534 -0.14487 -0.00983
Se2 -0.00300 0.00950 0.00370
Se3 -0.00108 0.00355 -0.00157

O4 moved by 0.00441 0.01434 0.00000
Be1 0.01022 0.03264 0.03201
Be2 0.00101 -0.01313 -0.00250
O1 -0.00043 0.00283 0.00060
O2 -0.00046 0.00250 -0.00192
O3 0.00932 0.02363 -0.02860
O4 -0.28176 -0.19098 -0.04703
O5 -0.00164 0.02678 0.02236
O6 0.00485 0.00768 -0.00438
O7 0.00036 0.00502 -0.00059
O8 -0.00359 -0.00967 0.00485
O9 0.01532 -0.02146 -0.00398
O10 0.00055 0.00013 -0.00101
Ti1 0.00947 0.00559 0.01790
Se1 0.23565 0.13337 0.02103
Se2 -0.00734 -0.00070 0.00092
Se3 0.00847 -0.00424 -0.00966

O4 moved by -0.00441 -0.01434 0.00000
Be1 -0.00873 -0.03115 -0.02857
Be2 -0.00135 0.01214 -0.00256
O1 -0.00184 -0.00527 -0.00217
O2 0.00443 -0.00660 0.00302
O3 -0.00994 -0.02222 0.02878
O4 0.29414 0.19276 0.04388
O5 0.00058 -0.02590 -0.01909
O6 0.00418 -0.00349 0.00988
O7 0.00374 -0.01764 -0.00898
O8 0.00241 0.00782 -0.00681
O9 -0.01508 0.02022 0.00364
O10 -0.00067 -0.00289 0.00098
Ti1 -0.00974 -0.00089 -0.01409
Se1 -0.25014 -0.13824 -0.01817
Se2 -0.00555 0.01491 0.00398
Se3 -0.00645 0.00643 0.00626

O4 moved by 0.00297 0.00557 0.01361
Be1 0.02585 0.04331 0.09013
Be2 -0.00191 -0.00701 0.00128
O1 -0.00018 0.00015 0.00468
O2 0.00044 0.00006 -0.00045
O3 -0.01759 0.00237 -0.02515
O4 -0.15813 -0.13280 -0.19101
O5 -0.00182 0.02302 0.01669
O6 0.00666 -0.00007 0.00741
O7 0.00159 0.00194 -0.00360
O8 -0.00468 -0.01605 0.04440
O9 -0.00064 -0.01624 -0.01241
O10 -0.00289 -0.00059 0.00496
Ti1 0.01255 0.01922 -0.00509
Se1 0.14062 0.08240 0.08455
Se2 -0.00665 0.00412 -0.00353
Se3 0.00677 -0.00385 -0.01288

O4 moved by -0.00297 -0.00557 -0.01361
Be1 -0.02056 -0.03701 -0.08022
Be2 0.00164 0.00587 -0.00635
O1 -0.00216 -0.00260 -0.00636
O2 0.00352 -0.00415 0.00151
O3 0.01780 -0.00050 0.02473
O4 0.15180 0.12668 0.17995
O5 0.00082 -0.02208 -0.01365
O6 0.00243 0.00414 -0.00167
O7 0.00248 -0.01440 -0.00587
O8 0.00352 0.01391 -0.04486
O9 0.00077 0.01505 0.01177
O10 0.00272 -0.00218 -0.00493
Ti1 -0.01254 -0.01412 0.00882
Se1 -0.14130 -0.08471 -0.08069
Se2 -0.00621 0.01013 0.00831
Se3 -0.00474 0.00594 0.00949

O5 moved by 0.01500 0.00000 -0.00007
Be1 0.02459 0.00791 -0.00545
Be2 0.02870 0.01463 -0.01552
O1 -0.02294 -0.01553 0.00584
O2 0.05148 -0.01341 0.01256
O3 0.00080 0.00023 0.00556
O4 -0.00172 -0.00004 0.00008
O5 -0.20809 -0.02280 0.11507
O6 0.00257 0.00035 -0.00099
O7 0.01582 -0.00151 -0.02061
O8 -0.00763 -0.00488 0.00279
O9 0.02654 -0.01863 -0.00955
O10 0.00263 -0.00074 -0.00499
Ti1 -0.00096 0.01525 0.00069
Se1 0.00001 0.00026 0.00396
Se2 -0.01130 0.01452 0.01547
Se3 0.09948 0.02436 -0.10492

O5 moved by -0.01500 0.00000 0.00007
Be1 -0.02482 -0.00762 0.00516
Be2 -0.02641 -0.01198 0.00914
O1 0.02097 0.01317 -0.00768
O2 -0.04780 0.01008 -0.01063
O3 -0.00089 0.00121 -0.00575
O4 0.00198 0.00133 0.00176
O5 0.20823 0.01796 -0.11738
O6 0.00651 0.00378 0.00668
O7 -0.01167 -0.01076 0.01092
O8 0.00652 0.00333 -0.00443
O9 -0.02684 0.01635 0.00862
O10 -0.00277 -0.00205 0.00498
Ti1 0.00088 -0.01046 0.00297
Se1 -0.00060 -0.00319 -0.00179
Se2 -0.00164 -0.00023 -0.01062
Se3 -0.10166 -0.02094 0.10801

O5 moved by 0.00441 0.01434 0.00000
Be1 0.00192 0.06075 -0.00763
Be2 0.03444 0.06272 -0.00457
O1 -0.01584 -0.00099 0.03868
O2 0.00777 0.00183 0.02634
O3 0.00406 0.04639 -0.00816
O4 0.00818 0.02385 0.01263
O5 -0.08612 -0.29483 0.01493
O6 0.00207 0.00227 -0.00001
O7 0.01213 -0.00528 -0.01889
O8 0.00560 0.04135 -0.02064
O9 -0.00298 0.01154 0.00454
O10 0.00251 -0.00004 -0.00447
Ti1 -0.00948 -0.01842 0.00098
Se1 -0.00498 -0.02120 0.01168
Se2 -0.00725 0.01168 0.01000
Se3 0.04794 0.07836 -0.05543

O5 moved by -0.00441 -0.01434 0.00000
Be1 0.00014 -0.06745 0.00699
Be2 -0.02889 -0.05764 -0.00273
O1 0.01348 -0.00180 -0.04002
O2 -0.00325 -0.00631 -0.02510
O3 -0.00391 -0.04359 0.00794
O4 -0.00797 -0.02318 -0.01126
O5 0.07492 0.29639 -0.00870
O6 0.00699 0.00181 0.00566
O7 -0.00789 -0.00717 0.00922
O8 -0.00668 -0.04422 0.01974
O9 0.00224 -0.01309 -0.00527
O10 -0.00263 -0.00273 0.00441
Ti1 0.00939 0.02384 0.00254
Se1 0.00461 0.01836 -0.00927
Se2 -0.00567 0.00265 -0.00497
Se3 -0.04489 -0.07587 0.05079

O5 moved by 0.00297 0.00557 0.01361
Be1 0.00006 0.00979 0.02268
Be2 0.02220 0.03476 0.02340
O1 -0.00335 0.02952 0.04644
O2 0.00199 0.01377 -0.01050
O3 -0.00251 0.01927 -0.01472
O4 0.00847 0.02735 0.01196
O5 0.05834 -0.13728 -0.20835
O6 0.00719 0.00398 0.00995
O7 -0.01166 -0.00859 0.00687
O8 0.00034 0.00267 -0.00990
O9 -0.00660 0.01317 0.00043
O10 -0.00210 0.00002 0.00588
Ti1 -0.00463 -0.01899 0.00307
Se1 -0.00763 -0.01581 0.00323
Se2 -0.00206 -0.00240 -0.01922
Se3 -0.05806 0.02875 0.12878

O5 moved by -0.00297 -0.00557 -0.01361
Be1 0.00013 -0.01070 -0.02273
Be2 -0.02251 -0.03583 -0.02900
O1 0.00084 -0.03086 -0.04616
O2 0.00184 -0.01778 0.01140
O3 0.00243 -0.01766 0.01442
O4 -0.00839 -0.02681 -0.01042
O5 -0.05317 0.13748 0.20391
O6 0.00181 0.00018 -0.00434
O7 0.01571 -0.00366 -0.01631
O8 -0.00145 -0.00424 0.00825
O9 0.00599 -0.01471 -0.00097
O10 0.00198 -0.00271 -0.00590
Ti1 0.00436 0.02373 0.00083
Se1 0.00726 0.01297 -0.00111
Se2 -0.01067 0.01638 0.02392
Se3 0.05381 -0.02580 -0.12580

O6 moved by 0.01500 0.00000 -0.00007
Be1 0.00280 0.00444 -0.00766
Be2 0.00460 -0.00209 -0.01854
O1 0.02295 -0.00284 -0.00707
O2 0.00121 0.00242 0.00985
O3 0.00718 0.00471 0.02331
O4 0.00098 0.00063 0.00290
O5 -0.00244 -0.00174 0.00555
O6 -0.31339 -0.05494 -0.15627
O7 -0.02065 0.01750 0.01514
O8 -0.01683 -0.01828 0.00426
O9 -0.00153 -0.00488 0.00396
O10 0.07776 0.00629 -0.04686
Ti1 0.01659 0.00971 0.03915
Se1 -0.00033 0.00393 -0.00562
Se2 0.21242 0.03410 0.13895
Se3 0.00867 0.00104 -0.00107

O6 moved by -0.01500 0.00000 0.00007
Be1 -0.00315 -0.00395 0.00766
Be2 -0.00500 0.00115 0.01342
O1 -0.02526 -0.00015 0.00497
O2 0.00286 -0.00641 -0.00849
O3 -0.00736 -0.00294 -0.02363
O4 -0.00078 0.00040 -0.00123
O5 0.00142 0.00218 -0.00275
O6 0.30593 0.05010 0.15387
O7 0.02433 -0.02961 -0.02448
O8 0.01622 0.01670 -0.00572
O9 0.00103 0.00333 -0.00471
O10 -0.07764 -0.00817 0.04658
Ti1 -0.01879 -0.00415 -0.03832
Se1 -0.00008 -0.00688 0.00792
Se2 -0.20728 -0.01246 -0.12271
Se3 -0.00646 0.00085 -0.00238

O6 moved by 0.00441 0.01434 0.00000
Be1 -0.00021 -0.00216 0.00255
Be2 0.00299 0.00271 -0.01523
O1 -0.00009 0.00248 0.00681
O2 0.00533 -0.00146 0.01618
O3 -0.00150 0.00237 -0.00291
O4 0.00444 0.00481 -0.00339
O5 -0.00271 0.00039 0.00470
O6 -0.14072 -0.12675 -0.05315
O7 0.01261 0.00630 0.02914
O8 -0.00933 0.00012 -0.01356
O9 -0.00034 -0.00093 0.00049
O10 0.03382 -0.00054 -0.01203
Ti1 -0.01480 0.04833 -0.01475
Se1 -0.00203 -0.00630 0.00333
Se2 0.10859 0.07897 0.06207
Se3 0.00394 -0.00836 -0.01027

O6 moved by -0.00441 -0.01434 0.00000
Be1 -0.00016 0.00266 -0.00263
Be2 -0.00324 -0.00371 0.01013
O1 -0.00233 -0.00488 -0.00853
O2 -0.00133 -0.00259 -0.01516
O3 0.00155 -0.00059 0.00304
O4 -0.00437 -0.00385 0.00514
O5 0.00169 0.00008 -0.00188
O6 0.14185 0.13067 0.05350
O7 -0.00809 -0.01831 -0.03764
O8 0.00819 -0.00192 0.01189
O9 -0.00018 -0.00066 -0.00123
O10 -0.03273 -0.00207 0.01177
Ti1 0.01466 -0.04449 0.01905
Se1 0.00166 0.00351 -0.00112
Se2 -0.11513 -0.06430 -0.05333
Se3 -0.00206 0.01043 0.00698

O6 moved by 0.00297 0.00557 0.01361
Be1 0.00337 0.00501 -0.01390
Be2 0.00489 -0.00037 -0.03143
O1 0.00306 0.00728 0.00147
O2 0.00527 0.01018 0.03054
O3 0.00550 0.00430 0.02980
O4 -0.00320 -0.00296 0.00709
O5 -0.00497 -0.00151 0.01160
O6 -0.22287 -0.06311 -0.23640
O7 0.00932 0.03245 0.04479
O8 -0.01340 -0.02604 0.00945
O9 -0.00172 -0.00368 0.00596
O10 0.04146 0.00283 -0.06293
Ti1 0.02509 0.00697 0.08032
Se1 0.00388 0.00480 -0.01010
Se2 0.13447 0.03267 0.14208
Se3 0.00983 -0.00881 -0.00835

O6 moved by -0.00297 -0.00557 -0.01361
Be1 -0.00373 -0.00452 0.01399
Be2 -0.00513 -0.00054 0.02640
O1 -0.00572 -0.00975 -0.00298
O2 -0.00120 -0.01469 -0.03015
O3 -0.00563 -0.00254 -0.03028
O4 0.00339 0.00407 -0.00550
O5 0.00395 0.00196 -0.00878
O6 0.22218 0.05989 0.24132
O7 -0.00428 -0.04374 -0.05322
O8 0.01280 0.02483 -0.01096
O9 0.00125 0.00217 -0.00679
O10 -0.04193 -0.00561 0.06311
Ti1 -0.02952 -0.00024 -0.08199
Se1 -0.00433 -0.00785 0.01252
Se2 -0.13403 -0.01427 -0.13137
Se3 -0.00807 0.01082 0.00470

O7 moved by 0.01500 0.00000 -0.00007
Be1 -0.00054 -0.00301 0.00233
Be2 0.02324 0.00124 -0.02562
O1 -0.00491 -0.00899 -0.00846
O2 0.00057 -0.00323 0.00683
O3 0.00455 -0.01265 -0.01906
O4 -0.00134 -0.00084 0.00123
O5 0.01320 0.00649 -0.01921
O6 -0.01811 0.01968 0.00778
O7 -0.12398 0.09770 0.13335
O8 0.00101 0.00346 -0.00436
O9 -0.00015 -0.00457 -0.00145
O10 0.01650 -0.00468 -0.02571
Ti1 -0.00734 0.00742 0.01642
Se1 -0.00005 0.00995 0.00063
Se2 0.09740 -0.11636 -0.06941
Se3 -0.00007 0.00838 0.00469

O7 moved by -0.01500 0.00000 0.00007
Be1 0.00022 0.00352 -0.00244
Be2 -0.02302 -0.00192 0.02112
O1 0.00258 0.00649 0.00677
O2 0.00331 -0.00087 -0.00594
O3 -0.00464 0.01447 0.01908
O4 0.00150 0.00186 0.00049
O5 -0.01424 -0.00615 0.02224
O6 0.02700 -0.01550 -0.00214
O7 0.12787 -0.10717 -0.14017
O8 -0.00220 -0.00541 0.00291
O9 -0.00038 0.00305 0.00081
O10 -0.01642 0.00157 0.02517
Ti1 0.00709 -0.00231 -0.01276
Se1 -0.00036 -0.01286 0.00150
Se2 -0.11043 0.12760 0.07134
Se3 0.00212 -0.00634 -0.00799

O7 moved by 0.00441 0.01434 0.00000
Be1 0.00041 -0.00308 -0.00425
Be2 0.00865 0.02445 -0.03513
O1 0.00066 0.00278 0.00482
O2 0.00666 -0.00713 0.01409
O3 -0.00620 0.00900 0.02036
O4 -0.00068 0.01165 0.00500
O5 0.00790 0.00170 -0.00804
O6 0.02057 0.01238 0.03695
O7 0.05948 -0.24022 -0.10935
O8 -0.00323 -0.00419 0.00368
O9 -0.00291 0.00767 0.00543
O10 0.00569 -0.02643 0.00152
Ti1 -0.00662 0.00881 -0.02305
Se1 0.00394 -0.01740 -0.00681
Se2 -0.08989 0.21803 0.09976
Se3 -0.00441 0.00198 -0.00500

O7 moved by -0.00441 -0.01434 0.00000
Be1 -0.00070 0.00353 0.00411
Be2 -0.00860 -0.02431 0.02941
O1 -0.00300 -0.00534 -0.00657
O2 -0.00273 0.00293 -0.01326
O3 0.00609 -0.00731 -0.02037
O4 0.00083 -0.01043 -0.00321
O5 -0.00893 -0.00117 0.01086
O6 -0.01157 -0.00872 -0.03206
O7 -0.06151 0.23284 0.10914
O8 0.00208 0.00228 -0.00514
O9 0.00239 -0.00921 -0.00606
O10 -0.00568 0.02396 -0.00189
Ti1 0.00645 -0.00383 0.02681
Se1 -0.00442 0.01453 0.00887
Se2 0.08288 -0.20992 -0.10246
Se3 0.00642 0.00013 0.00181

O7 moved by 0.00297 0.00557 0.01361
Be1 0.00088 0.00510 -0.00601
Be2 -0.02644 -0.00953 0.10057
O1 0.00590 0.00942 0.00962
O2 0.01488 -0.00061 0.04477
O3 -0.01213 0.02372 0.03215
O4 0.00109 0.00827 0.00183
O5 -0.01023 -0.00765 0.01422
O6 0.02694 0.03306 0.05055
O7 0.13496 -0.22259 -0.38713
O8 -0.00457 -0.00916 0.00918
O9 -0.00119 0.00187 0.00036
O10 -0.02760 0.00729 0.03764
Ti1 -0.00191 -0.00468 -0.04762
Se1 0.00341 -0.01965 0.00438
Se2 -0.09476 0.18209 0.15393
Se3 -0.00925 0.00304 -0.01846

O7 moved by -0.00297 -0.00557 -0.01361
Be1 -0.00124 -0.00464 0.00600
Be2 0.02211 0.00710 -0.09617
O1 -0.00817 -0.01193 -0.01126
O2 -0.01063 -0.00364 -0.04300
O3 0.01169 -0.02161 -0.03182
O4 -0.00097 -0.00716 -0.00017
O5 0.00937 0.00811 -0.01170
O6 -0.01807 -0.03034 -0.04585
O7 -0.13617 0.22694 0.37821
O8 0.00346 0.00732 -0.01071
O9 0.00065 -0.00338 -0.00114
O10 0.02817 -0.01047 -0.03820
Ti1 0.00181 0.00954 0.05128
Se1 -0.00371 0.01662 -0.00207
Se2 0.09066 -0.18165 -0.15870
Se3 0.01104 -0.00081 0.01526

O8 moved by 0.01500 0.00000 -0.00007
Be1 0.02437 0.00166 -0.00807
Be2 -0.00027 -0.00305 -0.00078
O1 0.00820 0.01119 0.00178
O2 -0.00054 -0.00532 0.00300
O3 0.01139 0.00653 0.01605
O4 -0.00502 -0.00108 -0.00202
O5 -0.00762 0.00884 0.00047
O6 -0.01203 -0.00187 -0.00641
O7 0.00364 -0.00949 -0.00822
O8 -0.18493 -0.18082 0.10217
O9 0.02600 0.00260 -0.02399
O10 0.02391 -0.00316 -0.00872
Ti1 0.11536 0.15927 -0.06170
Se1 -0.00397 0.01334 -0.00053
Se2 -0.00453 0.01100 0.00718
Se3 0.00600 -0.00964 -0.01024

O8 moved by -0.01500 0.00000 0.00007
Be1 -0.02511 -0.00102 0.00762
Be2 -0.00002 0.00210 -0.00433
O1 -0.01053 -0.01364 -0.00344
O2 0.00454 0.00120 -0.00194
O3 -0.01142 -0.00507 -0.01645
O4 0.00532 0.00208 0.00396
O5 0.00658 -0.00861 0.00244
O6 0.02117 0.00612 0.01208
O7 0.00042 -0.00291 -0.00125
O8 0.18415 0.18457 -0.10566
O9 -0.02625 -0.00397 0.02269
O10 -0.02413 0.00019 0.00916
Ti1 -0.11568 -0.16004 0.06769
Se1 0.00332 -0.01619 0.00272
Se2 -0.00823 0.00322 -0.00227
Se3 -0.00413 0.01196 0.00695

O8 moved by 0.00441 0.01434 0.00000
Be1 0.00911 0.03181 -0.02084
Be2 -0.00683 -0.00980 0.00187
O1 0.02389 0.03474 0.00553
O2 -0.00971 0.02688 0.00005
O3 0.01836 0.00507 0.02689
O4 -0.00517 -0.00752 -0.01152
O5 -0.00660 0.04721 -0.01278
O6 -0.01693 0.00717 -0.02528
O7 0.00670 -0.01167 -0.01349
O8 -0.22145 -0.40017 0.20046
O9 0.01729 -0.00405 -0.02522
O10 0.02064 -0.01589 -0.01596
Ti1 0.16112 0.30125 -0.11794
Se1 -0.00015 0.02472 0.00098
Se2 -0.00202 0.01024 0.02361
Se3 0.01173 -0.04002 -0.01638

O8 moved by -0.00441 -0.01434 0.00000
Be1 -0.00838 -0.02965 0.01659
Be2 0.00652 0.00867 -0.00690
O1 -0.02650 -0.03761 -0.00719
O2 0.01359 -0.03081 0.00079
O3 -0.01871 -0.00313 -0.02753
O4 0.00555 0.00851 0.01380
O5 0.00557 -0.04588 0.01482
O6 0.02650 -0.00282 0.03142
O7 -0.00264 -0.00069 0.00402
O8 0.23437 0.41924 -0.20989
O9 -0.01778 0.00228 0.02459
O10 -0.02100 0.01362 0.01592
Ti1 -0.17612 -0.31936 0.13413
Se1 -0.00053 -0.02789 0.00091
Se2 -0.01084 0.00387 -0.01883
Se3 -0.00962 0.04164 0.01333

O8 moved by 0.00297 0.00557 0.01361
Be1 -0.01103 -0.01589 0.07771
Be2 0.00308 -0.00571 -0.00425
O1 -0.00438 -0.00496 -0.00239
O2 -0.00184 0.00972 -0.00518
O3 0.01240 0.02073 0.00125
O4 0.00935 -0.00081 0.03639
O5 -0.00020 -0.00127 -0.00551
O6 -0.00074 -0.00990 0.00573
O7 0.00074 -0.00345 0.00007
O8 -0.01264 -0.01164 -0.14128
O9 -0.00317 -0.00805 0.00382
O10 -0.00156 -0.01167 0.01186
Ti1 0.02892 0.04301 0.02957
Se1 -0.01182 -0.00667 -0.00731
Se2 -0.00791 0.01282 -0.01112
Se3 0.00080 -0.00625 0.01064

O8 moved by -0.00297 -0.00557 -0.01361
Be1 0.01214 0.01885 -0.08068
Be2 -0.00337 0.00478 -0.00082
O1 0.00224 0.00270 0.00084
O2 0.00578 -0.01376 0.00627
O3 -0.01293 -0.01956 -0.00160
O4 -0.00942 0.00191 -0.03584
O5 -0.00084 0.00146 0.00845
O6 0.00969 0.01389 -0.00015
O7 0.00336 -0.00901 -0.00961
O8 0.00891 0.00507 0.14505
O9 0.00252 0.00658 -0.00440
O10 0.00153 0.00875 -0.01194
Ti1 -0.02728 -0.03506 -0.02723
Se1 0.01150 0.00376 0.00945
Se2 -0.00497 0.00146 0.01606
Se3 0.00115 0.00816 -0.01386

O9 moved by 0.01500 0.00000 -0.00007
Be1 0.10031 0.00386 -0.01785
Be2 -0.00437 0.00762 -0.00101
O1 -0.00151 -0.00249 -0.00153
O2 0.00450 -0.00537 0.00024
O3 0.00480 -0.02066 0.00636
O4 0.08970 -0.01163 -0.01531
O5 0.02603 -0.01046 -0.00675
O6 0.00324 0.00238 0.00134
O7 0.00216 -0.00901 -0.00465
O8 0.02543 0.00927 -0.01360
O9 -0.32224 0.09493 0.10119
O10 0.00125 -0.00082 -0.00229
Ti1 -0.00716 -0.00181 -0.00136
Se1 0.08053 -0.06719 -0.04899
Se2 -0.00437 0.00869 0.00037
Se3 0.00169 0.00268 0.00383

O9 moved by -0.01500 0.00000 0.00007
Be1 -0.11511 -0.00346 0.02085
Be2 0.00410 -0.00880 -0.00402
O1 -0.00083 0.00001 -0.00008
O2 -0.00056 0.00130 0.00084
O3 -0.00508 0.02246 -0.00676
O4 -0.08907 0.01149 0.01567
O5 -0.02736 0.01145 0.00980
O6 0.00586 0.00175 0.00437
O7 0.00191 -0.00333 -0.00488
O8 -0.02692 -0.01158 0.01267
O9 0.33621 -0.09256 -0.10246
O10 -0.00143 -0.00197 0.00239
Ti1 0.00726 0.00688 0.00497
Se1 -0.08072 0.06133 0.04941
Se2 -0.00865 0.00552 0.00446
Se3 0.00037 -0.00049 -0.00725

O9 moved by 0.00441 0.01434 0.00000
Be1 0.04558 0.03426 0.00340
Be2 0.00765 -0.02103 -0.00469
O1 0.00363 0.00575 -0.00009
O2 -0.00357 0.00825 0.00050
O3 -0.02157 0.03944 -0.01054
O4 0.01595 -0.02033 -0.01066
O5 -0.00931 0.01451 0.01018
O6 0.00019 0.00323 -0.00028
O7 -0.00156 0.00256 -0.00513
O8 0.01021 -0.00194 -0.01133
O9 -0.01096 -0.23845 -0.10112
O10 0.00218 0.00266 -0.00760
Ti1 0.00244 -0.00218 0.01893
Se1 -0.03705 0.18183 0.12370
Se2 -0.00080 0.00194 0.00697
Se3 -0.00301 -0.01052 -0.01227

O9 moved by -0.00441 -0.01434 0.00000
Be1 -0.04609 -0.03255 -0.00322
Be2 -0.00791 0.01998 -0.00034
O1 -0.00587 -0.00814 -0.00157
O2 0.00758 -0.01228 0.00066
O3 0.02210 -0.03859 0.01023
O4 -0.01570 0.02175 0.01245
O5 0.00836 -0.01395 -0.00732
O6 0.00881 0.00089 0.00593
O7 0.00566 -0.01490 -0.00448
O8 -0.01132 0.00022 0.00974
O9 0.00392 0.24275 0.10706
O10 -0.00228 -0.00538 0.00749
Ti1 -0.00264 0.00689 -0.01523
Se1 0.04255 -0.19161 -0.12831
Se2 -0.01207 0.01228 -0.00205
Se3 0.00490 0.01264 0.00894

O9 moved by 0.00297 0.00557 0.01361
Be1 0.02342 0.01895 0.02796
Be2 0.00437 -0.01617 0.00251
O1 0.00475 0.00811 0.00104
O2 -0.00206 0.00608 0.00006
O3 -0.00758 0.00615 -0.03548
O4 0.00467 -0.00927 -0.01459
O5 -0.00993 0.01203 0.00360
O6 0.00672 0.00213 0.00721
O7 -0.00036 0.00267 -0.00626
O8 -0.01522 -0.01765 0.00970
O9 0.05647 -0.20776 -0.19633
O10 -0.00280 -0.00312 0.00886
Ti1 0.00969 0.01108 -0.00006
Se1 -0.05785 0.19764 0.20030
Se2 -0.00946 0.00310 0.00151
Se3 -0.00485 -0.01397 -0.01004

O9 moved by -0.00297 -0.00557 -0.01361
Be1 -0.02298 -0.01800 -0.02761
Be2 -0.00463 0.01518 -0.00758
O1 -0.00697 -0.01047 -0.00269
O2 0.00602 -0.01011 0.00106
O3 0.00745 -0.00424 0.03580
O4 -0.00430 0.01063 0.01652
O5 0.00896 -0.01157 -0.00093
O6 0.00237 0.00197 -0.00149
O7 0.00449 -0.01519 -0.00325
O8 0.01423 0.01576 -0.01139
O9 -0.06595 0.21758 0.20155
O10 0.00265 0.00030 -0.00880
Ti1 -0.00992 -0.00626 0.00373
Se1 0.06526 -0.21305 -0.20497
Se2 -0.00338 0.01140 0.00314
Se3 0.00670 0.01606 0.00688

O10 moved by 0.01500 0.00000 -0.00007
Be1 -0.00211 -0.00398 0.00736
Be2 -0.00215 0.00006 0.01027
O1 -0.00097 0.00239 0.00158
O2 0.00936 -0.01439 -0.00371
O3 -0.00200 0.00008 -0.00934
O4 0.00028 0.00109 -0.00260
O5 0.00221 0.00212 -0.00225
O6 0.08269 0.01235 0.02821
O7 0.01844 -0.00547 -0.03933
O8 0.02362 0.01374 -0.01400
O9 0.00109 0.00123 -0.00455
O10 -0.19287 -0.01140 0.13237
Ti1 0.04111 -0.02187 -0.05513
Se1 -0.00142 -0.00296 0.00618
Se2 0.02622 0.02888 -0.05041
Se3 -0.00349 -0.00187 -0.00466

O10 moved by -0.01500 0.00000 0.00007
Be1 0.00170 0.00440 -0.00728
Be2 0.00182 -0.00097 -0.01518
O1 -0.00130 -0.00466 -0.00315
O2 -0.00517 0.01001 0.00475
O3 0.00182 0.00171 0.00894
O4 -0.00015 -0.00006 0.00421
O5 -0.00320 -0.00165 0.00504
O6 -0.07341 -0.00941 -0.02144
O7 -0.01439 -0.00723 0.03042
O8 -0.02438 -0.01523 0.01187
O9 -0.00157 -0.00270 0.00373
O10 0.19127 0.01464 -0.13324
Ti1 -0.03863 0.02418 0.05527
Se1 0.00104 -0.00006 -0.00381
Se2 -0.04078 -0.01700 0.05863
Se3 0.00532 0.00401 0.00123

O10 moved by 0.00441 0.01434 0.00000
Be1 -0.00112 -0.00093 0.00347
Be2 -0.00144 -0.00010 -0.00080
O1 0.00383 0.02325 0.00689
O2 0.00578 -0.00674 0.00071
O3 -0.00034 0.00080 -0.00120
O4 0.00003 0.00221 0.00010
O5 0.00091 0.00192 0.00116
O6 0.03386 0.00380 0.01355
O7 0.00387 -0.03006 0.00502
O8 0.00489 -0.01110 -0.00903
O9 0.00065 0.00362 -0.00502
O10 -0.06570 -0.21984 0.11535
Ti1 -0.04060 0.07001 0.02129
Se1 -0.00053 -0.00657 0.00065
Se2 0.06323 0.17665 -0.14636
Se3 -0.00732 -0.00692 -0.00580

O10 moved by -0.00441 -0.01434 0.00000
Be1 0.00081 0.00153 -0.00366
Be2 0.00113 -0.00092 -0.00428
O1 -0.00620 -0.02645 -0.00880
O2 -0.00186 0.00278 0.00039
O3 0.00033 0.00094 0.00112
O4 0.00011 -0.00121 0.00163
O5 -0.00192 -0.00148 0.00162
O6 -0.02573 0.00014 -0.00786
O7 0.00005 0.01801 -0.01447
O8 -0.00596 0.00893 0.00767
O9 -0.00118 -0.00523 0.00438
O10 0.07091 0.22183 -0.12542
Ti1 0.04108 -0.06433 -0.01787
Se1 0.00010 0.00375 0.00149
Se2 -0.08109 -0.16731 0.16150
Se3 0.00942 0.00901 0.00255

O10 moved by 0.00297 0.00557 0.01361
Be1 0.00263 0.00478 -0.01106
Be2 0.00117 -0.00243 -0.02230
O1 0.00183 0.01763 -0.00125
O2 -0.00043 0.00608 0.00737
O3 -0.00007 0.00325 0.01733
O4 0.00021 0.00025 0.00557
O5 -0.00421 -0.00178 0.00903
O6 -0.02008 0.00558 -0.04534
O7 -0.01903 -0.00705 0.03585
O8 -0.00441 -0.01612 0.01367
O9 -0.00184 -0.00537 0.00939
O10 0.07673 -0.00919 -0.16949
Ti1 -0.02247 0.02598 0.05344
Se1 -0.00031 0.00292 -0.01068
Se2 -0.00943 -0.02509 0.11471
Se3 -0.00029 0.00054 -0.00626

O10 moved by -0.00297 -0.00557 -0.01361
Be1 -0.00301 -0.00431 0.01109
Be2 -0.00155 0.00151 0.01733
O1 -0.00411 -0.02039 -0.00032
O2 0.00448 -0.01032 -0.00634
O3 0.00006 -0.00155 -0.01781
O4 -0.00007 0.00080 -0.00391
O5 0.00320 0.00225 -0.00624
O6 0.02903 -0.00129 0.05115
O7 0.02255 -0.00584 -0.04466
O8 0.00340 0.01458 -0.01536
O9 0.00135 0.00392 -0.01019
O10 -0.07687 0.00956 0.16910
Ti1 0.02452 -0.02225 -0.05108
Se1 -0.00009 -0.00598 0.01300
Se2 -0.00513 0.03775 -0.10866
Se3 0.00223 0.00155 0.00289

Ti1 moved by 0.01500 0.00000 -0.00007
Be1 0.01020 0.01703 -0.02988
Be2 -0.01688 0.01154 -0.00824
O1 -0.01770 -0.02250 -0.00821
O2 -0.00352 0.01999 -0.00194
O3 0.01989 0.01681 0.00326
O4 0.01120 0.00702 0.00955
O5 -0.00139 -0.00929 0.00062
O6 0.02327 -0.01919 0.03929
O7 -0.00519 -0.01064 -0.00306
O8 0.11563 0.14393 -0.05430
O9 -0.00739 0.00401 0.01003
O10 0.03850 -0.05502 -0.01107
Ti1 -0.31414 -0.12618 0.03192
Se1 -0.00738 -0.02650 0.01061
Se2 0.10376 0.04228 -0.01442
Se3 0.05112 0.00670 0.02582

Ti1 moved by -0.01500 0.00000 0.00007
Be1 -0.01071 -0.01676 0.03002
Be2 0.01659 -0.01238 0.00329
O1 0.01553 0.02023 0.00683
O2 0.00851 -0.02473 0.00271
O3 -0.02054 -0.01514 -0.00422
O4 -0.01112 -0.00605 -0.00797
O5 0.00043 0.00990 0.00230
O6 -0.01209 0.02232 -0.02929
O7 0.00935 -0.00170 -0.00632
O8 -0.11554 -0.13897 0.05025
O9 0.00691 -0.00553 -0.01083
O10 -0.04168 0.05529 0.01366
Ti1 0.31462 0.12401 -0.03330
Se1 0.00700 0.02371 -0.00837
Se2 -0.11758 -0.02850 0.02099
Se3 -0.04969 -0.00570 -0.02977

Ti1 moved by 0.00441 0.01434 0.00000
Be1 0.01723 0.04588 -0.05223
Be2 0.00771 0.00199 0.02917
O1 -0.01685 -0.01546 -0.00569
O2 0.00035 0.00854 0.00231
O3 0.01518 0.04762 0.01318
O4 0.00890 0.00401 0.01922
O5 0.01147 -0.02744 -0.01367
O6 0.01637 0.04074 -0.00307
O7 0.00437 -0.00253 -0.01455
O8 0.19337 0.31625 -0.12228
O9 -0.00649 -0.00264 0.01423
O10 -0.01080 0.05655 -0.00334
Ti1 -0.21868 -0.50175 0.11377
Se1 -0.00804 -0.02713 -0.01332
Se2 -0.01588 -0.02697 0.00940
Se3 0.00179 0.08232 0.02684

Ti1 moved by -0.00441 -0.01434 0.00000
Be1 -0.01737 -0.04518 0.05138
Be2 -0.00791 -0.00287 -0.03507
O1 0.01343 0.01107 0.00446
O2 0.00439 -0.01347 -0.00161
O3 -0.01517 -0.04554 -0.01341
O4 -0.00865 -0.00298 -0.01736
O5 -0.01243 0.02798 0.01679
O6 -0.00721 -0.03577 0.00806
O7 -0.00059 -0.00962 0.00560
O8 -0.17878 -0.29364 0.10815
O9 0.00591 0.00105 -0.01462
O10 0.00983 -0.05902 0.00387
Ti1 0.20433 0.48418 -0.09580
Se1 0.00751 0.02404 0.01534
Se2 0.00344 0.04133 -0.00507
Se3 -0.00074 -0.08157 -0.03074

Ti1 moved by 0.00297 0.00557 0.01361
Be1 -0.00007 -0.00344 -0.00675
Be2 -0.00833 0.03344 0.04715
O1 0.00844 0.02175 0.02261
O2 0.01491 -0.01370 0.02708
O3 0.01899 0.03144 0.01162
O4 0.01601 0.01388 -0.00565
O5 0.00305 -0.01161 -0.00312
O6 0.04878 -0.01340 0.09168
O7 0.01526 -0.03264 -0.04929
O8 0.02247 0.02666 0.03334
O9 -0.00610 0.01588 -0.00224
O10 -0.05223 0.05132 0.04770
Ti1 -0.08016 -0.10580 -0.33251
Se1 -0.00260 -0.05444 0.05767
Se2 0.01881 0.01198 0.09059
Se3 -0.01726 0.02865 -0.02989

Ti1 moved by -0.00297 -0.00557 -0.01361
Be1 -0.00047 0.00361 0.00730
Be2 0.00822 -0.03546 -0.05288
O1 -0.01053 -0.02394 -0.02399
O2 -0.01076 0.00915 -0.02688
O3 -0.02188 -0.03097 -0.01690
O4 -0.01613 -0.01309 0.00718
O5 -0.00402 0.01237 0.00581
O6 -0.03454 0.01439 -0.07869
O7 -0.01156 0.02073 0.04025
O8 -0.02475 -0.03057 -0.03393
O9 0.00576 -0.01772 0.00133
O10 0.04880 -0.05219 -0.04598
Ti1 0.08130 0.11633 0.33283
Se1 0.00191 0.05291 -0.05697
Se2 -0.03080 0.00150 -0.08547
Se3 0.01943 -0.02706 0.02697

Se1 moved by 0.01500 0.00000 -0.00007
Be1 0.08119 0.01017 0.01736
Be2 0.00051 -0.01102 0.00530
O1 0.00304 0.00297 -0.00149
O2 0.00586 -0.00213 0.00301
O3 0.04676 -0.01172 0.02717
O4 0.40563 0.14399 0.01558
O5 -0.00030 -0.00504 -0.00480
O6 0.00446 0.00010 0.00829
O7 0.00228 -0.00185 -0.00270
O8 -0.00421 0.00047 -0.01350
O9 0.08031 -0.06596 -0.05826
O10 -0.00133 -0.00130 0.00021
Ti1 -0.00755 -0.00349 0.00280
Se1 -0.60622 -0.05111 0.00037
Se2 -0.00181 0.00133 0.00416
Se3 -0.00864 -0.00541 -0.00352

Se1 moved by -0.01500 0.00000 0.00007
Be1 -0.08077 -0.00837 -0.01625
Be2 -0.00107 0.01013 -0.01028
O1 -0.00534 -0.00548 -0.00008
O2 -0.00183 -0.00193 -0.00190
O3 -0.04655 0.01422 -0.02785
O4 -0.36661 -0.12733 -0.01525
O5 -0.00083 0.00526 0.00754
O6 0.00460 0.00394 -0.00249
O7 0.00193 -0.01056 -0.00686
O8 0.00316 -0.00221 0.01161
O9 -0.08084 0.06793 0.05965
O10 0.00118 -0.00142 -0.00018
Ti1 0.00692 0.00820 0.00049
Se1 0.56636 0.02731 0.00096
Se2 -0.01090 0.01274 0.00076
Se3 0.01055 0.00754 0.00011

Se1 moved by 0.00441 0.01434 0.00000
Be1 0.00914 0.01559 0.03150
Be2 -0.01539 0.04612 -0.00889
O1 -0.00091 -0.00652 0.00266
O2 0.01147 -0.01541 0.00851
O3 0.01130 0.09768 -0.06097
O4 0.25072 0.13740 0.02586
O5 0.00117 -0.02159 -0.00775
O6 0.00982 -0.00502 0.01274
O7 0.01288 -0.02417 -0.01757
O8 0.01237 0.02149 -0.02203
O9 -0.04033 0.18918 0.13211
O10 -0.00183 -0.00614 0.00707
Ti1 -0.02652 -0.01748 -0.04189
Se1 -0.21533 -0.47010 -0.06046
Se2 -0.01612 0.03944 -0.00664
Se3 -0.00246 0.01951 0.00574

Se1 moved by -0.00441 -0.01434 0.00000
Be1 -0.00885 -0.01523 -0.03120
Be2 0.01531 -0.04739 0.00437
O1 -0.00145 0.00400 -0.00432
O2 -0.00747 0.01127 -0.00752
O3 -0.01017 -0.10087 0.06771
O4 -0.23536 -0.13413 -0.02440
O5 -0.00224 0.02196 0.01032
O6 -0.00054 0.00911 -0.00678
O7 -0.00890 0.01189 0.00833
O8 -0.01350 -0.02329 0.02048
O9 0.03411 -0.18267 -0.12469
O10 0.00159 0.00333 -0.00687
Ti1 0.02612 0.02229 0.04493
Se1 0.20373 0.46237 0.04740
Se2 0.00317 -0.02536 0.01098
Se3 0.00443 -0.01727 -0.00877

Se1 moved by 0.00297 0.00557 0.01361
Be1 0.00455 0.00955 -0.00152
Be2 0.00661 -0.00390 -0.01745
O1 -0.00401 -0.00172 -0.01017
O2 -0.00038 0.00079 -0.00267
O3 0.03100 -0.03683 0.15465
O4 0.13883 0.07991 0.08526
O5 0.00274 0.00045 -0.00472
O6 0.00033 0.00318 -0.00456
O7 0.00588 -0.02012 -0.00334
O8 0.00266 0.00855 -0.01839
O9 -0.05580 0.20601 0.20670
O10 0.00365 -0.00494 -0.00944
Ti1 -0.00205 -0.02242 0.04722
Se1 -0.13028 -0.24152 -0.45217
Se2 -0.00834 0.01570 0.01030
Se3 0.00461 0.00731 0.02029

Se1 moved by -0.00297 -0.00557 -0.01361
Be1 -0.00468 -0.00881 0.00133
Be2 -0.00696 0.00326 0.01237
O1 0.00169 -0.00085 0.00865
O2 0.00446 -0.00501 0.00386
O3 -0.03061 0.03436 -0.15047
O4 -0.13668 -0.07866 -0.08485
O5 -0.00382 -0.00006 0.00761
O6 0.00872 0.00094 0.01017
O7 -0.00188 0.00782 -0.00624
O8 -0.00373 -0.01007 0.01675
O9 0.04762 -0.19366 -0.19878
O10 -0.00376 0.00227 0.00931
Ti1 0.00178 0.02670 -0.04342
Se1 0.13507 0.22843 0.44270
Se2 -0.00451 -0.00173 -0.00532
Se3 -0.00270 -0.00493 -0.02369

Se2 moved by 0.01500 0.00000 -0.00007
Be1 -0.00167 0.00170 -0.00266
Be2 0.01121 -0.00667 -0.01681
O1 0.00738 0.00603 0.00418
O2 0.00458 -0.00671 -0.00018
O3 -0.00472 0.00184 -0.00419
O4 -0.00332 0.00072 0.00130
O5 -0.00537 0.00087 0.00703
O6 0.20461 0.05107 0.07711
O7 0.10571 -0.12695 -0.07873
O8 0.00140 0.00313 -0.00432
O9 0.00194 0.00438 -0.00628
O10 0.03415 0.06563 -0.03916
Ti1 0.11025 -0.04169 0.02210
Se1 0.00422 -0.01290 0.00273
Se2 -0.45633 0.05264 0.04210
Se3 -0.01406 0.00692 -0.00423

Se2 moved by -0.01500 0.00000 0.00007
Be1 0.00144 -0.00128 0.00267
Be2 -0.01135 0.00583 0.01175
O1 -0.00970 -0.00843 -0.00571
O2 -0.00046 0.00251 0.00138
O3 0.00463 -0.00009 0.00392
O4 0.00358 0.00046 0.00032
O5 0.00436 -0.00040 -0.00429
O6 -0.21458 -0.05387 -0.08326
O7 -0.10208 0.11849 0.07183
O8 -0.00222 -0.00478 0.00279
O9 -0.00230 -0.00605 0.00560
O10 -0.03299 -0.06631 0.03548
Ti1 -0.11152 0.04679 -0.01949
Se1 -0.00487 0.00997 -0.00036
Se2 0.46219 -0.03796 -0.02349
Se3 0.01587 -0.00489 0.00083

Se2 moved by 0.00441 0.01434 0.00000
Be1 0.00165 0.00197 -0.00748
Be2 -0.00870 0.00118 0.03054
O1 -0.00656 -0.00624 -0.00843
O2 -0.00708 0.00131 -0.01662
O3 -0.00021 -0.00822 -0.00350
O4 -0.00314 -0.00657 0.00114
O5 0.00508 0.00278 -0.00930
O6 0.08496 0.08187 0.01781
O7 -0.08704 0.21136 0.09181
O8 0.00383 0.00245 0.00243
O9 0.00187 -0.00488 -0.00448
O10 0.03372 0.18631 -0.12170
Ti1 0.06641 -0.05516 0.02475
Se1 -0.00434 0.02905 -0.00180
Se2 -0.09371 -0.45500 -0.01225
Se3 0.01328 0.01778 0.01706

Se2 moved by -0.00441 -0.01434 0.00000
Be1 -0.00206 -0.00148 0.00761
Be2 0.00835 -0.00206 -0.03569
O1 0.00422 0.00378 0.00688
O2 0.01119 -0.00558 0.01772
O3 0.00002 0.01009 0.00302
O4 0.00337 0.00759 0.00040
O5 -0.00607 -0.00233 0.01222
O6 -0.08273 -0.07864 -0.01625
O7 0.08441 -0.21618 -0.09365
O8 -0.00472 -0.00400 -0.00408
O9 -0.00238 0.00331 0.00382
O10 -0.02869 -0.18286 0.11082
Ti1 -0.06655 0.05996 -0.02046
Se1 0.00395 -0.03236 0.00440
Se2 0.08923 0.45656 0.02400
Se3 -0.01153 -0.01582 -0.02078

Se2 moved by 0.00297 0.00557 0.01361
Be1 -0.00713 -0.00794 0.01794
Be2 -0.01676 0.01666 0.06360
O1 -0.01213 -0.01928 -0.00765
O2 -0.00561 -0.00850 -0.02929
O3 -0.00525 -0.00387 -0.02813
O4 -0.00267 -0.00330 -0.00419
O5 0.01301 0.00480 -0.02794
O6 0.16709 0.05393 0.11687
O7 -0.09067 0.18932 0.15272
O8 0.00552 0.01959 -0.02209
O9 -0.00114 0.00295 -0.00480
O10 -0.03284 -0.05399 0.12692
Ti1 0.01912 -0.01166 0.09920
Se1 0.00018 0.00058 0.01100
Se2 -0.04193 -0.19878 -0.50521
Se3 0.01119 0.01948 0.04103

Se2 moved by -0.00297 -0.00557 -0.01361
Be1 0.00679 0.00834 -0.01799
Be2 0.01595 -0.01715 -0.06844
O1 0.00982 0.01666 0.00555
O2 0.00969 0.00431 0.03022
O3 0.00516 0.00558 0.02811
O4 0.00278 0.00437 0.00587
O5 -0.01393 -0.00429 0.03060
O6 -0.17152 -0.05358 -0.11650
O7 0.08536 -0.18735 -0.15258
O8 -0.00646 -0.02130 0.02044
O9 0.00059 -0.00446 0.00421
O10 0.03449 0.05384 -0.12862
Ti1 -0.01981 0.01708 -0.09524
Se1 -0.00056 -0.00364 -0.00903
Se2 0.05106 0.19946 0.50789
Se3 -0.00943 -0.01790 -0.04451

Se3 moved by 0.01500 0.00000 -0.00007
Be1 0.01421 -0.03238 -0.00800
Be2 0.06508 0.01049 0.00040
O1 0.19716 0.16562 0.11230
O2 0.07539 -0.07343 0.05433
O3 -0.00445 -0.00222 0.00006
O4 0.00207 0.00775 0.00385
O5 0.10247 0.01782 -0.09373
O6 0.01214 0.00285 0.01073
O7 0.00086 -0.01145 -0.01338
O8 0.00456 0.00868 -0.00613
O9 0.00032 -0.00499 -0.00502
O10 -0.00449 -0.00871 0.00267
Ti1 0.05006 -0.01166 -0.02338
Se1 -0.00974 -0.00219 0.00741
Se2 -0.02126 0.02454 0.00958
Se3 -0.48440 -0.09070 -0.05172

Se3 moved by -0.01500 0.00000 0.00007
Be1 -0.01466 0.03262 0.00775
Be2 -0.06541 -0.01089 -0.00623
O1 -0.19099 -0.15664 -0.10468
O2 -0.07789 0.07665 -0.05762
O3 0.00419 0.00399 -0.00040
O4 -0.00194 -0.00670 -0.00216
O5 -0.09882 -0.01799 0.08947
O6 -0.00305 0.00116 -0.00506
O7 0.00319 -0.00087 0.00396
O8 -0.00558 -0.01065 0.00451
O9 -0.00091 0.00356 0.00440
O10 0.00426 0.00608 -0.00257
Ti1 -0.05026 0.01678 0.02697
Se1 0.00938 -0.00081 -0.00515
Se2 0.00859 -0.01041 -0.00489
Se3 0.47989 0.07411 0.05169

Se3 moved by 0.00441 0.01434 0.00000
Be1 -0.00872 0.00984 0.01801
Be2 -0.00169 -0.01683 -0.02904
O1 0.23389 0.26680 0.13627
O2 -0.05469 0.14967 -0.04804
O3 -0.00126 -0.01433 0.01321
O4 -0.00173 -0.00204 -0.00100
O5 0.05053 0.07593 -0.02999
O6 0.00685 -0.00707 -0.00142
O7 0.00878 -0.00898 -0.00643
O8 -0.00930 -0.03553 0.00777
O9 0.00144 -0.01409 -0.01289
O10 -0.00414 -0.01064 0.00363
Ti1 0.02068 0.07800 -0.01019
Se1 -0.00916 0.01865 0.00233
Se2 -0.00515 0.02733 0.01710
Se3 -0.22635 -0.51673 -0.05933

Se3 moved by -0.00441 -0.01434 0.00000
Be1 0.00841 -0.00861 -0.01824
Be2 0.00158 0.01537 0.02397
O1 -0.21893 -0.25548 -0.12341
O2 0.05416 -0.14978 0.04645
O3 0.00102 0.01614 -0.01323
O4 0.00183 0.00295 0.00276
O5 -0.05156 -0.07546 0.03297
O6 0.00226 0.01129 0.00696
O7 -0.00463 -0.00337 -0.00329
O8 0.00826 0.03417 -0.00928
O9 -0.00187 0.01252 0.01233
O10 0.00403 0.00792 -0.00388
Ti1 -0.02063 -0.07395 0.01418
Se1 0.00886 -0.02156 -0.00039
Se2 -0.00777 -0.01308 -0.01183
Se3 0.21497 0.50091 0.04392

Se3 moved by 0.00297 0.00557 0.01361
Be1 -0.01216 0.04404 0.00745
Be2 -0.01272 -0.03765 0.01194
O1 0.21318 0.21641 0.19542
O2 0.03418 -0.00482 0.08137
O3 0.00234 0.00169 0.00877
O4 -0.00055 -0.00732 -0.00773
O5 -0.06480 0.00977 0.13488
O6 0.00673 -0.00991 -0.00127
O7 0.01023 -0.01272 -0.02219
O8 -0.01125 -0.02527 0.02081
O9 0.00541 -0.01790 -0.01056
O10 -0.00478 -0.00874 -0.00093
Ti1 0.03724 0.05017 -0.04717
Se1 -0.00605 0.01350 0.02152
Se2 -0.00925 0.03516 0.04426
Se3 -0.18778 -0.24640 -0.43658

Se3 moved by -0.00297 -0.00557 -0.01361
Be1 0.01208 -0.04372 -0.00754
Be2 0.01253 0.03683 -0.01667
O1 -0.19511 -0.20068 -0.18444
O2 -0.03035 0.00122 -0.07979
O3 -0.00260 0.00017 -0.00918
O4 0.00074 0.00845 0.00940
O5 0.07047 -0.01010 -0.13901
O6 0.00251 0.01381 0.00712
O7 -0.00614 0.00031 0.01262
O8 0.01014 0.02366 -0.02241
O9 -0.00599 0.01636 0.00963
O10 0.00450 0.00599 0.00112
Ti1 -0.03724 -0.04574 0.05039
Se1 0.00566 -0.01674 -0.01924
Se2 -0.00352 -0.02071 -0.03945
Se3 0.16228 0.23087 0.42743
```

### The stretched cell

Its vectors, as rows in Å, are:

```
 4.5229  -0.0037   0.0168
 2.0609   6.7198  -0.0027
 1.5816   2.8361   7.0417
```

It returned this stress in GPa, positive in tension:

```
 0.4162  -0.0023   0.0018
-0.0023   0.4084   0.0051
 0.0018   0.0051   0.4206
```

So its pressure is -0.4145 GPa from the relaxed cell's -0.0006, at a volume +1.20% from it. The largest force left on an atom is 10.0 meV/Å. Its displaced cells returned these forces in eV/Å, with the shifts in Å:

```
at rest
Be1 -0.00031 0.00027 -0.00024
Be2 -0.00039 -0.00059 -0.00238
O1 -0.00108 -0.00137 -0.00082
O2 0.00197 -0.00197 0.00055
O3 -0.00016 0.00073 -0.00011
O4 0.00007 0.00042 0.00087
O5 -0.00084 0.00034 0.00162
O6 0.00469 0.00129 0.00310
O7 0.00179 -0.00600 -0.00521
O8 -0.00057 -0.00112 -0.00051
O9 -0.00012 -0.00088 -0.00038
O10 0.00016 -0.00143 -0.00011
Ti1 -0.00025 0.00284 0.00178
Se1 -0.00029 -0.00125 0.00094
Se2 -0.00594 0.00761 0.00261
Se3 0.00126 0.00112 -0.00169

Be1 moved by 0.01500 -0.00001 0.00006
Be1 -0.25859 -0.01606 0.03409
Be2 -0.00548 0.00035 0.00036
O1 -0.00171 -0.00110 0.00224
O2 0.00201 -0.00152 -0.00239
O3 -0.01024 0.01101 -0.00753
O4 0.00724 0.00673 0.02027
O5 0.02364 -0.00471 -0.00101
O6 0.00783 0.00029 0.00677
O7 0.00147 -0.00516 -0.00409
O8 0.02485 0.00017 -0.01923
O9 0.11114 0.01348 -0.00391
O10 -0.00184 -0.00180 0.00343
Ti1 0.01061 0.01830 -0.00618
Se1 0.08116 -0.01742 -0.00518
Se2 -0.00798 0.00975 -0.00557
Se3 0.01587 -0.01231 -0.01207

Be1 moved by -0.01500 0.00001 -0.00006
Be1 0.24250 0.01836 -0.02951
Be2 0.00462 -0.00158 -0.00511
O1 -0.00050 -0.00167 -0.00378
O2 0.00184 -0.00240 0.00347
O3 0.00977 -0.00940 0.00724
O4 -0.00751 -0.00695 -0.02018
O5 -0.02535 0.00548 0.00428
O6 0.00161 0.00228 -0.00052
O7 0.00210 -0.00681 -0.00632
O8 -0.02555 -0.00260 0.01837
O9 -0.09669 -0.01555 0.00029
O10 0.00210 -0.00105 -0.00359
Ti1 -0.01089 -0.01259 0.00974
Se1 -0.08107 0.01416 0.00620
Se2 -0.00396 0.00549 0.01068
Se3 -0.01304 0.01482 0.00873

Be1 moved by 0.00440 0.01434 -0.00001
Be1 -0.08786 -0.20344 0.00472
Be2 0.00668 0.02708 -0.01091
O1 -0.00924 -0.01857 -0.01197
O2 0.01163 -0.01994 -0.00175
O3 -0.00234 -0.01078 0.00516
O4 0.00240 0.03238 0.03330
O5 0.01429 0.06019 -0.01535
O6 0.00953 -0.00261 0.00966
O7 -0.00133 -0.00799 0.00221
O8 0.00772 0.02850 -0.03403
O9 0.03302 0.03518 0.00454
O10 -0.00459 -0.00171 0.00672
Ti1 0.01943 0.04814 -0.02420
Se1 0.03204 0.00762 0.00120
Se2 -0.00522 0.00933 -0.00908
Se3 -0.02617 0.01662 0.03978

Be1 moved by -0.00440 -0.01434 0.00001
Be1 0.09218 0.19859 -0.00614
Be2 -0.00755 -0.02787 0.00611
O1 0.00703 0.01574 0.01032
O2 -0.00777 0.01602 0.00281
O3 0.00210 0.01215 -0.00530
O4 -0.00362 -0.03269 -0.03425
O5 -0.01779 -0.05216 0.01914
O6 -0.00013 0.00519 -0.00343
O7 0.00488 -0.00401 -0.01255
O8 -0.00976 -0.03159 0.03616
O9 -0.03330 -0.03727 -0.00529
O10 0.00489 -0.00114 -0.00692
Ti1 -0.02002 -0.04254 0.02795
Se1 -0.03323 -0.00985 0.00021
Se2 -0.00660 0.00583 0.01425
Se3 0.02869 -0.01440 -0.04306

Be1 moved by 0.00306 0.00549 0.01362
Be1 -0.02333 -0.07854 -0.21968
Be2 0.00157 0.01361 -0.00962
O1 -0.00101 -0.00389 -0.00190
O2 0.00537 -0.00845 0.00353
O3 0.00348 -0.01799 0.02644
O4 0.00809 0.03525 0.08284
O5 0.00259 0.01569 0.02069
O6 -0.00015 0.00427 -0.00803
O7 0.00256 -0.01120 -0.00714
O8 -0.00293 -0.00495 0.07083
O9 0.00528 0.02284 0.02928
O10 0.00480 -0.00013 -0.01001
Ti1 -0.01901 -0.01898 0.00589
Se1 0.03533 0.02561 -0.01470
Se2 -0.00783 0.00238 0.01834
Se3 -0.01482 0.02451 0.01327

Be1 moved by -0.00306 -0.00549 -0.01362
Be1 0.03234 0.08658 0.22676
Be2 -0.00237 -0.01483 0.00486
O1 -0.00113 0.00112 0.00037
O2 -0.00152 0.00455 -0.00240
O3 -0.00364 0.01946 -0.02669
O4 -0.01379 -0.04039 -0.09127
O5 -0.00461 -0.01432 -0.01731
O6 0.00954 -0.00173 0.01430
O7 0.00102 -0.00076 -0.00330
O8 0.00035 0.00047 -0.06913
O9 -0.00687 -0.02467 -0.03012
O10 -0.00452 -0.00269 0.00982
Ti1 0.01854 0.02465 -0.00251
Se1 -0.03648 -0.02826 0.01655
Se2 -0.00403 0.01286 -0.01309
Se3 0.01716 -0.02203 -0.01684

Be2 moved by 0.01500 -0.00001 0.00006
Be1 -0.00533 0.00918 -0.00059
Be2 -0.15938 0.00262 0.03020
O1 -0.00773 -0.00082 0.00172
O2 0.03187 0.01500 0.01355
O3 0.03070 -0.01811 -0.00904
O4 0.00466 0.00030 -0.00201
O5 0.02375 0.02165 0.01092
O6 0.00959 0.00286 0.00710
O7 0.02329 -0.00466 -0.03455
O8 -0.00068 -0.00800 0.00586
O9 -0.00437 0.00843 0.00164
O10 -0.00166 -0.00213 0.00182
Ti1 -0.01652 0.01599 -0.00934
Se1 0.00101 -0.01734 0.01455
Se2 0.00395 -0.00398 -0.01192
Se3 0.06686 -0.02099 -0.01990

Be2 moved by -0.01500 0.00001 -0.00006
Be1 0.00474 -0.00868 0.00009
Be2 0.15803 -0.00223 -0.04100
O1 0.00577 -0.00194 -0.00330
O2 -0.02371 -0.01866 -0.00882
O3 -0.03155 0.02117 0.00920
O4 -0.00449 0.00053 0.00376
O5 -0.02814 -0.02398 -0.00654
O6 -0.00024 -0.00032 -0.00091
O7 -0.02019 -0.00746 0.02443
O8 -0.00043 0.00579 -0.00692
O9 0.00410 -0.01003 -0.00241
O10 0.00209 -0.00074 -0.00218
Ti1 0.01585 -0.01042 0.01281
Se1 -0.00155 0.01478 -0.01259
Se2 -0.01592 0.01921 0.01702
Se3 -0.06438 0.02296 0.01735

Be2 moved by 0.00440 0.01434 -0.00001
Be1 -0.00094 0.02996 0.00354
Be2 -0.03982 -0.20162 -0.00111
O1 0.00215 0.01132 0.00422
O2 0.00896 0.04064 0.01236
O3 -0.01575 0.05019 0.01181
O4 -0.00470 -0.01065 -0.00113
O5 0.01463 0.05887 0.01650
O6 0.00447 0.00512 0.00307
O7 0.00893 0.01715 -0.03072
O8 -0.00304 -0.01147 -0.00033
O9 0.00664 -0.02088 -0.00830
O10 0.00056 -0.00135 -0.00224
Ti1 0.00599 0.00534 0.03273
Se1 -0.01015 0.04370 -0.01663
Se2 -0.00862 0.00876 0.01582
Se3 0.03070 -0.02507 -0.03958

Be2 moved by -0.00440 -0.01434 0.00001
Be1 0.00015 -0.02971 -0.00389
Be2 0.04899 0.20236 -0.00884
O1 -0.00422 -0.01414 -0.00586
O2 -0.00493 -0.04487 -0.01099
O3 0.01275 -0.04413 -0.01094
O4 0.00490 0.01145 0.00290
O5 -0.02228 -0.06461 -0.01110
O6 0.00484 -0.00257 0.00310
O7 -0.00587 -0.02971 0.02142
O8 0.00198 0.00930 -0.00079
O9 -0.00703 0.01941 0.00756
O10 -0.00012 -0.00154 0.00185
Ti1 -0.00658 0.00026 -0.02876
Se1 0.00922 -0.04593 0.01838
Se2 -0.00326 0.00683 -0.01048
Se3 -0.02855 0.02760 0.03643

Be2 moved by 0.00306 0.00549 0.01362
Be1 0.00150 0.00368 -0.00305
Be2 -0.00278 -0.08585 -0.24025
O1 -0.00433 -0.00632 -0.01559
O2 0.02609 0.02622 0.03406
O3 -0.01155 0.02682 0.04030
O4 -0.00447 -0.00291 0.00393
O5 -0.00219 0.02865 0.03453
O6 -0.00977 -0.00419 -0.01957
O7 -0.01093 -0.01967 0.08806
O8 0.00026 -0.00185 -0.00353
O9 0.00343 -0.00978 0.00237
O10 0.01186 -0.00312 -0.02278
Ti1 -0.00474 0.03656 0.05045
Se1 0.00291 0.00626 -0.01755
Se2 -0.01700 0.04163 0.06204
Se3 0.02170 -0.03613 0.00659

Be2 moved by -0.00306 -0.00549 -0.01362
Be1 -0.00214 -0.00309 0.00263
Be2 -0.00623 0.08144 0.24151
O1 0.00247 0.00366 0.01401
O2 -0.01749 -0.02964 -0.02913
O3 0.01049 -0.02413 -0.04049
O4 0.00465 0.00377 -0.00226
O5 0.00071 -0.02774 -0.03125
O6 0.01917 0.00670 0.02590
O7 0.01787 0.00842 -0.10808
O8 -0.00139 -0.00045 0.00257
O9 -0.00372 0.00813 -0.00321
O10 -0.01140 0.00022 0.02244
Ti1 0.00419 -0.03020 -0.04662
Se1 -0.00340 -0.00898 0.01976
Se2 0.00540 -0.02639 -0.05754
Se3 -0.01916 0.03829 -0.01024

O1 moved by 0.01500 -0.00001 0.00006
Be1 -0.00093 -0.00811 0.00338
Be2 -0.00706 0.00483 -0.00684
O1 -0.24241 -0.15616 -0.12145
O2 0.05855 -0.01850 0.01176
O3 0.00077 0.00069 -0.00484
O4 0.00009 0.00126 0.00123
O5 -0.02317 -0.00836 0.00697
O6 0.02765 -0.00464 0.00550
O7 -0.00161 -0.00284 0.00241
O8 0.00901 0.02269 -0.01618
O9 -0.00039 0.00434 0.00401
O10 -0.00003 0.00408 0.00141
Ti1 -0.01675 -0.00840 0.02066
Se1 0.00364 -0.00259 -0.00244
Se2 0.00252 -0.00048 -0.00835
Se3 0.19010 0.17220 0.10277

O1 moved by -0.01500 0.00001 -0.00006
Be1 0.00031 0.00859 -0.00375
Be2 0.00639 -0.00598 0.00209
O1 0.24759 0.16256 0.12963
O2 -0.05470 0.01411 -0.01158
O3 -0.00118 0.00066 0.00472
O4 0.00006 -0.00043 0.00049
O5 0.02185 0.00942 -0.00363
O6 -0.01818 0.00751 0.00110
O7 0.00523 -0.00920 -0.01286
O8 -0.00988 -0.02452 0.01491
O9 0.00017 -0.00614 -0.00485
O10 0.00022 -0.00696 -0.00160
Ti1 0.01642 0.01469 -0.01702
Se1 -0.00424 0.00014 0.00438
Se2 -0.01443 0.01603 0.01372
Se3 -0.19562 -0.18048 -0.11574

O1 moved by 0.00440 0.01434 -0.00001
Be1 -0.00027 -0.01945 0.00512
Be2 -0.00180 0.01356 -0.01428
O1 -0.21827 -0.27503 -0.16695
O2 0.03080 -0.05284 0.00385
O3 0.00177 0.00641 -0.02060
O4 0.00208 0.00437 0.00055
O5 -0.02135 0.00339 0.03627
O6 0.01060 0.00294 0.01106
O7 -0.00640 0.00157 0.00805
O8 0.01410 0.03861 -0.02518
O9 -0.00136 0.00826 0.00786
O10 0.00359 0.02557 0.01118
Ti1 -0.02484 -0.00657 0.03855
Se1 0.00494 -0.00852 0.00118
Se2 0.00362 -0.00188 -0.01825
Se3 0.20277 0.25962 0.12160

O1 moved by -0.00440 -0.01434 0.00001
Be1 -0.00038 0.01986 -0.00545
Be2 0.00098 -0.01469 0.00916
O1 0.22936 0.28080 0.18033
O2 -0.02647 0.04935 -0.00239
O3 -0.00212 -0.00506 0.02015
O4 -0.00191 -0.00352 0.00111
O5 0.01995 -0.00224 -0.03317
O6 -0.00059 -0.00063 -0.00457
O7 0.00993 -0.01347 -0.01833
O8 -0.01487 -0.03981 0.02366
O9 0.00113 -0.01007 -0.00870
O10 -0.00335 -0.02742 -0.01087
Ti1 0.02566 0.01398 -0.03515
Se1 -0.00553 0.00604 0.00083
Se2 -0.01531 0.01729 0.02330
Se3 -0.21648 -0.27040 -0.13989

O1 moved by 0.00306 0.00549 0.01362
Be1 0.00237 -0.01931 0.00489
Be2 0.00079 0.00935 -0.02434
O1 -0.21257 -0.24359 -0.26962
O2 0.03417 -0.02305 0.01569
O3 0.00120 -0.01279 0.01061
O4 -0.00035 0.00357 0.00546
O5 -0.00518 0.03615 0.04502
O6 0.00382 0.00980 0.00564
O7 -0.00872 0.00570 0.01021
O8 0.00843 0.02187 -0.01609
O9 -0.00118 0.00381 0.00465
O10 0.00375 0.01682 0.00048
Ti1 -0.01818 -0.00484 0.04420
Se1 0.00117 -0.00044 -0.00933
Se2 0.00327 -0.00617 -0.00977
Se3 0.18721 0.20311 0.18230

O1 moved by -0.00306 -0.00549 -0.01362
Be1 -0.00298 0.02010 -0.00550
Be2 -0.00160 -0.01057 0.01936
O1 0.23059 0.25885 0.28263
O2 -0.03101 0.01918 -0.01462
O3 -0.00155 0.01424 -0.01067
O4 0.00048 -0.00282 -0.00372
O5 0.00337 -0.03679 -0.04326
O6 0.00569 -0.00726 0.00049
O7 0.01212 -0.01737 -0.02051
O8 -0.00954 -0.02401 0.01519
O9 0.00097 -0.00568 -0.00544
O10 -0.00343 -0.01925 -0.00084
Ti1 0.01785 0.01069 -0.04068
Se1 -0.00174 -0.00195 0.01117
Se2 -0.01489 0.02128 0.01527
Se3 -0.20432 -0.21862 -0.19884

O2 moved by 0.01500 -0.00001 0.00006
Be1 -0.00023 0.01046 -0.00056
Be2 0.02531 -0.00205 0.01389
O1 0.05581 0.01111 0.01791
O2 -0.25402 0.10271 -0.11273
O3 0.04292 -0.02442 0.01892
O4 -0.00156 -0.00167 0.00020
O5 0.04835 -0.00931 -0.00487
O6 0.00404 0.00470 0.00498
O7 0.00085 -0.00050 0.00683
O8 -0.00292 -0.01197 0.00040
O9 0.00245 -0.00748 -0.00267
O10 0.00717 0.00063 -0.00483
Ti1 -0.00772 0.00396 0.01839
Se1 0.00332 0.00740 -0.00573
Se2 -0.00346 -0.00268 -0.00253
Se3 0.07969 -0.08087 0.05238

O2 moved by -0.01500 0.00001 -0.00006
Be1 -0.00040 -0.00980 0.00001
Be2 -0.03019 0.00036 -0.02280
O1 -0.05744 -0.01418 -0.01841
O2 0.25571 -0.09856 0.11320
O3 -0.04389 0.02672 -0.01976
O4 0.00175 0.00250 0.00151
O5 -0.04966 0.00886 0.00795
O6 0.00534 -0.00224 0.00102
O7 0.00284 -0.01148 -0.01711
O8 0.00190 0.00982 -0.00149
O9 -0.00267 0.00578 0.00193
O10 -0.00691 -0.00347 0.00461
Ti1 0.00662 0.00204 -0.01452
Se1 -0.00391 -0.00990 0.00759
Se2 -0.00828 0.01781 0.00774
Se3 -0.07082 0.07575 -0.05148

O2 moved by 0.00440 0.01434 -0.00001
Be1 0.00013 -0.01490 0.00004
Be2 0.02355 0.03733 0.01313
O1 0.00012 -0.04377 0.00448
O2 0.02208 -0.17324 0.00443
O3 -0.00914 0.01150 -0.01355
O4 0.00106 0.00396 0.00104
O5 0.00233 0.00473 0.01514
O6 0.00847 0.00157 0.01566
O7 0.00047 -0.00880 0.00251
O8 -0.00445 0.02421 0.00058
O9 -0.00255 0.00835 0.00342
O10 -0.00906 -0.00254 0.00969
Ti1 0.02020 0.00647 -0.01299
Se1 0.00065 -0.01207 0.00703
Se2 -0.00946 0.00927 -0.00626
Se3 -0.04439 0.14794 -0.04433

O2 moved by -0.00440 -0.01434 0.00001
Be1 -0.00074 0.01537 -0.00049
Be2 -0.02481 -0.03760 -0.01863
O1 -0.00179 0.04143 -0.00598
O2 -0.02060 0.16850 -0.00495
O3 0.00882 -0.01005 0.01318
O4 -0.00089 -0.00311 0.00070
O5 -0.00424 -0.00387 -0.01204
O6 0.00093 0.00093 -0.00933
O7 0.00313 -0.00314 -0.01269
O8 0.00323 -0.02595 -0.00161
O9 0.00233 -0.01019 -0.00421
O10 0.00922 -0.00028 -0.00973
Ti1 -0.02115 -0.00010 0.01694
Se1 -0.00131 0.00957 -0.00517
Se2 -0.00237 0.00591 0.01136
Se3 0.05024 -0.14740 0.04264

O2 moved by 0.00306 0.00549 0.01362
Be1 -0.00279 -0.00599 0.00391
Be2 0.01898 0.02150 0.02969
O1 0.01532 -0.01709 0.01579
O2 -0.11198 -0.02285 -0.17970
O3 0.01138 -0.01223 -0.00204
O4 -0.00110 -0.00035 0.00087
O5 0.01640 0.02198 -0.01612
O6 0.01416 0.01336 0.03085
O7 0.00692 0.00493 0.03475
O8 -0.00009 0.00661 -0.00568
O9 -0.00099 0.00188 0.00020
O10 -0.00622 -0.00040 0.01007
Ti1 0.00535 0.00517 0.02319
Se1 0.00262 0.00230 -0.00365
Se2 -0.00824 -0.00829 -0.02429
Se3 0.04027 -0.01052 0.08216

O2 moved by -0.00306 -0.00549 -0.01362
Be1 0.00221 0.00642 -0.00446
Be2 -0.02476 -0.02300 -0.03802
O1 -0.01690 0.01372 -0.01733
O2 0.12217 0.01829 0.18458
O3 -0.01193 0.01379 0.00178
O4 0.00127 0.00121 0.00090
O5 -0.01822 -0.02124 0.01964
O6 -0.00476 -0.01055 -0.02395
O7 -0.00358 -0.01688 -0.04588
O8 -0.00106 -0.00858 0.00464
O9 0.00073 -0.00369 -0.00097
O10 0.00662 -0.00244 -0.01037
Ti1 -0.00652 0.00131 -0.01929
Se1 -0.00327 -0.00488 0.00554
Se2 -0.00393 0.02360 0.02970
Se3 -0.03808 0.01293 -0.08652

O3 moved by 0.01500 -0.00001 0.00006
Be1 -0.01038 0.00106 0.00582
Be2 0.03079 -0.02593 -0.01172
O1 -0.00013 0.00030 -0.00012
O2 0.04563 -0.02512 0.01305
O3 -0.14143 0.04344 -0.02345
O4 -0.00839 0.01312 -0.02208
O5 0.00026 0.00386 -0.00293
O6 0.01170 -0.00221 0.00903
O7 0.00546 -0.01350 -0.01573
O8 0.01064 0.01522 0.00484
O9 0.00528 -0.02459 -0.00005
O10 -0.00195 -0.00117 0.00020
Ti1 0.01952 0.01185 0.01524
Se1 0.04648 -0.00586 0.02797
Se2 -0.01049 0.00866 -0.00230
Se3 -0.00301 0.00091 0.00224

O3 moved by -0.01500 0.00001 -0.00006
Be1 0.00974 -0.00053 -0.00614
Be2 -0.03145 0.02289 0.00657
O1 -0.00205 -0.00302 -0.00150
O2 -0.04123 0.02041 -0.01145
O3 0.14054 -0.03935 0.02110
O4 0.00861 -0.01205 0.02365
O5 -0.00190 -0.00309 0.00608
O6 -0.00233 0.00478 -0.00284
O7 -0.00196 0.00145 0.00527
O8 -0.01167 -0.01702 -0.00567
O9 -0.00540 0.02308 -0.00090
O10 0.00220 -0.00169 -0.00036
Ti1 -0.01994 -0.00612 -0.01081
Se1 -0.04731 0.00256 -0.02500
Se2 -0.00138 0.00659 0.00744
Se3 0.00551 0.00111 -0.00543

O3 moved by 0.00440 0.01434 -0.00001
Be1 0.00656 -0.01393 -0.01467
Be2 -0.00842 0.04284 0.00398
O1 -0.00073 0.00482 -0.01705
O2 -0.00983 0.00973 -0.01144
O3 -0.00351 -0.29260 0.06417
O4 0.01805 0.02172 -0.01598
O5 -0.00131 0.04488 0.00148
O6 0.01032 0.00048 0.00754
O7 -0.00927 0.00418 0.01394
O8 0.00869 0.00604 0.02087
O9 -0.01995 0.03670 -0.00827
O10 -0.00127 -0.00136 0.00270
Ti1 0.02059 0.04752 0.01737
Se1 -0.00023 0.10320 -0.07031
Se2 -0.00658 -0.00083 -0.00064
Se3 -0.00311 -0.01336 0.00631

O3 moved by -0.00440 -0.01434 0.00001
Be1 -0.00717 0.01458 0.01408
Be2 0.01091 -0.04867 -0.01003
O1 -0.00147 -0.00763 0.01571
O2 0.01351 -0.01347 0.01253
O3 0.00081 0.29361 -0.05641
O4 -0.01735 -0.02040 0.01690
O5 -0.00052 -0.04524 0.00191
O6 -0.00109 0.00220 -0.00150
O7 0.01287 -0.01605 -0.02431
O8 -0.00936 -0.00810 -0.02135
O9 0.01903 -0.03735 0.00714
O10 0.00163 -0.00151 -0.00300
Ti1 -0.02096 -0.04237 -0.01361
Se1 -0.00131 -0.10115 0.06577
Se2 -0.00525 0.01605 0.00598
Se3 0.00570 0.01550 -0.00980

O3 moved by 0.00306 0.00549 0.01362
Be1 -0.00547 0.00196 0.02030
Be2 -0.00898 0.02712 0.03648
O1 -0.00538 -0.01705 0.01192
O2 0.01903 -0.01766 -0.00166
O3 -0.03574 -0.04594 -0.23041
O4 -0.02117 -0.00947 -0.01916
O5 0.00448 0.00864 -0.01064
O6 0.02912 -0.00850 0.03475
O7 -0.01806 0.02160 0.02719
O8 0.01935 0.02518 -0.00227
O9 -0.00085 -0.00047 -0.03577
O10 -0.00908 -0.00027 0.01965
Ti1 0.01367 0.03236 0.01957
Se1 0.03004 -0.02797 0.14978
Se2 -0.01069 0.00245 -0.02610
Se3 -0.00026 0.00802 0.00638

O3 moved by -0.00306 -0.00549 -0.01362
Be1 0.00471 -0.00140 -0.02027
Be2 0.00948 -0.03014 -0.04095
O1 0.00302 0.01387 -0.01343
O2 -0.01508 0.01378 0.00240
O3 0.03038 0.04470 0.22651
O4 0.02117 0.00987 0.02120
O5 -0.00600 -0.00771 0.01374
O6 -0.01921 0.01083 -0.02779
O7 0.02194 -0.03375 -0.03767
O8 -0.01971 -0.02642 0.00095
O9 0.00070 -0.00157 0.03521
O10 0.00914 -0.00252 -0.01942
Ti1 -0.01166 -0.02577 -0.01100
Se1 -0.03066 0.02941 -0.15092
Se2 -0.00107 0.01266 0.03082
Se3 0.00284 -0.00582 -0.00938

O4 moved by 0.01500 -0.00001 0.00006
Be1 0.00772 0.00189 0.01092
Be2 0.00417 -0.00697 -0.00580
O1 -0.00104 0.00071 -0.00208
O2 0.00033 -0.00046 -0.00097
O3 -0.00839 0.02158 -0.02984
O4 -0.45502 -0.14741 -0.00742
O5 -0.00303 0.00949 0.00774
O6 0.00514 0.00523 -0.00221
O7 0.00041 -0.00600 -0.00362
O8 -0.00573 -0.00514 0.01198
O9 0.08826 -0.01216 -0.00972
O10 0.00033 -0.00153 -0.00023
Ti1 0.01052 0.00850 0.01483
Se1 0.36255 0.12846 0.01637
Se2 -0.00954 0.00519 0.00190
Se3 0.00332 -0.00135 -0.00184

O4 moved by -0.01500 0.00001 -0.00006
Be1 -0.00710 -0.00007 -0.00951
Be2 -0.00498 0.00587 0.00109
O1 -0.00108 -0.00345 0.00049
O2 0.00364 -0.00351 0.00212
O3 0.00855 -0.02044 0.03005
O4 0.49190 0.16194 0.00482
O5 0.00118 -0.00910 -0.00467
O6 0.00422 -0.00266 0.00842
O7 0.00318 -0.00594 -0.00683
O8 0.00449 0.00309 -0.01356
O9 -0.08890 0.01132 0.01003
O10 -0.00003 -0.00134 0.00002
Ti1 -0.01121 -0.00304 -0.01137
Se1 -0.40055 -0.14634 -0.01295
Se2 -0.00237 0.01007 0.00337
Se3 -0.00094 0.00360 -0.00153

O4 moved by 0.00440 0.01434 -0.00001
Be1 0.00918 0.03154 0.03033
Be2 0.00081 -0.01348 -0.00244
O1 -0.00025 0.00296 0.00054
O2 -0.00051 0.00263 -0.00195
O3 0.00922 0.02407 -0.02856
O4 -0.28011 -0.19024 -0.04682
O5 -0.00206 0.02761 0.02281
O6 0.00476 0.00654 -0.00385
O7 0.00063 0.00382 -0.00131
O8 -0.00358 -0.00989 0.00480
O9 0.01534 -0.02265 -0.00434
O10 0.00075 -0.00004 -0.00106
Ti1 0.00911 0.00590 0.01810
Se1 0.23520 0.13581 0.02191
Se2 -0.00746 -0.00018 0.00143
Se3 0.00896 -0.00442 -0.00961

O4 moved by -0.00440 -0.01434 0.00001
Be1 -0.00806 -0.03010 -0.02740
Be2 -0.00164 0.01231 -0.00230
O1 -0.00187 -0.00566 -0.00208
O2 0.00442 -0.00654 0.00305
O3 -0.01013 -0.02296 0.02874
O4 0.29273 0.19209 0.04387
O5 0.00036 -0.02649 -0.01913
O6 0.00460 -0.00390 0.00991
O7 0.00295 -0.01597 -0.00918
O8 0.00246 0.00778 -0.00635
O9 -0.01482 0.02120 0.00393
O10 -0.00041 -0.00280 0.00081
Ti1 -0.00976 -0.00050 -0.01441
Se1 -0.25001 -0.14051 -0.01951
Se2 -0.00444 0.01535 0.00386
Se3 -0.00640 0.00670 0.00617

O4 moved by 0.00306 0.00549 0.01362
Be1 0.02465 0.04159 0.08902
Be2 -0.00212 -0.00728 0.00141
O1 -0.00046 0.00012 0.00423
O2 0.00026 0.00029 -0.00058
O3 -0.01784 0.00247 -0.02571
O4 -0.16105 -0.13202 -0.19035
O5 -0.00212 0.02366 0.01679
O6 0.00685 -0.00098 0.00786
O7 0.00144 0.00138 -0.00406
O8 -0.00495 -0.01654 0.04457
O9 0.00079 -0.01750 -0.01307
O10 -0.00270 -0.00073 0.00478
Ti1 0.01244 0.01957 -0.00496
Se1 0.14369 0.08450 0.08580
Se2 -0.00640 0.00518 -0.00328
Se3 0.00752 -0.00370 -0.01243

O4 moved by -0.00306 -0.00549 -0.01362
Be1 -0.01971 -0.03540 -0.07949
Be2 0.00138 0.00597 -0.00617
O1 -0.00172 -0.00284 -0.00586
O2 0.00364 -0.00418 0.00165
O3 0.01775 -0.00087 0.02530
O4 0.15503 0.12596 0.17925
O5 0.00047 -0.02247 -0.01334
O6 0.00257 0.00351 -0.00158
O7 0.00212 -0.01339 -0.00632
O8 0.00384 0.01413 -0.04461
O9 -0.00034 0.01610 0.01237
O10 0.00299 -0.00213 -0.00496
Ti1 -0.01281 -0.01376 0.00859
Se1 -0.14480 -0.08656 -0.08227
Se2 -0.00548 0.01005 0.00844
Se3 -0.00494 0.00588 0.00901

O5 moved by 0.01500 -0.00001 0.00006
Be1 0.02427 0.00933 -0.00550
Be2 0.02687 0.01244 -0.01489
O1 -0.02341 -0.01587 0.00545
O2 0.05075 -0.01310 0.01356
O3 0.00085 -0.00017 0.00569
O4 -0.00194 0.00000 0.00025
O5 -0.20751 -0.02108 0.11519
O6 0.00260 -0.00041 -0.00076
O7 0.01518 -0.00136 -0.02201
O8 -0.00747 -0.00498 0.00306
O9 0.02586 -0.01867 -0.00901
O10 0.00286 -0.00087 -0.00512
Ti1 -0.00113 0.01575 0.00057
Se1 -0.00037 0.00061 0.00355
Se2 -0.01053 0.01524 0.01615
Se3 0.10312 0.02316 -0.10619

O5 moved by -0.01500 0.00001 -0.00006
Be1 -0.02477 -0.00903 0.00484
Be2 -0.02514 -0.01010 0.00883
O1 0.02162 0.01324 -0.00727
O2 -0.04713 0.00994 -0.01167
O3 -0.00123 0.00136 -0.00589
O4 0.00223 0.00113 0.00163
O5 0.20732 0.01648 -0.11726
O6 0.00680 0.00301 0.00699
O7 -0.01156 -0.01048 0.01140
O8 0.00642 0.00315 -0.00427
O9 -0.02587 0.01623 0.00806
O10 -0.00254 -0.00200 0.00490
Ti1 0.00068 -0.01026 0.00298
Se1 -0.00039 -0.00317 -0.00175
Se2 -0.00141 0.00002 -0.01091
Se3 -0.10504 -0.01952 0.10939

O5 moved by 0.00440 0.01434 -0.00001
Be1 0.00317 0.05711 -0.00831
Be2 0.03196 0.06072 -0.00440
O1 -0.01635 -0.00037 0.03930
O2 0.00782 0.00146 0.02627
O3 0.00364 0.04504 -0.00828
O4 0.00836 0.02439 0.01297
O5 -0.08490 -0.28735 0.01469
O6 0.00215 0.00155 0.00013
O7 0.01177 -0.00515 -0.01984
O8 0.00597 0.04043 -0.01999
O9 -0.00340 0.01102 0.00428
O10 0.00280 -0.00006 -0.00464
Ti1 -0.00977 -0.01797 0.00114
Se1 -0.00531 -0.02101 0.01138
Se2 -0.00639 0.01183 0.01026
Se3 0.04848 0.07837 -0.05495

O5 moved by -0.00440 -0.01434 0.00001
Be1 -0.00152 -0.06363 0.00739
Be2 -0.02706 -0.05595 -0.00258
O1 0.01414 -0.00268 -0.04058
O2 -0.00337 -0.00574 -0.02502
O3 -0.00377 -0.04257 0.00806
O4 -0.00813 -0.02391 -0.01158
O5 0.07331 0.28918 -0.00813
O6 0.00724 0.00099 0.00605
O7 -0.00804 -0.00687 0.00925
O8 -0.00702 -0.04355 0.01951
O9 0.00297 -0.01277 -0.00505
O10 -0.00247 -0.00280 0.00437
Ti1 0.00931 0.02410 0.00227
Se1 0.00478 0.01854 -0.00935
Se2 -0.00555 0.00347 -0.00484
Se3 -0.04483 -0.07581 0.05023

O5 moved by 0.00306 0.00549 0.01362
Be1 0.00058 0.00794 0.02215
Be2 0.02109 0.03344 0.02274
O1 -0.00437 0.02987 0.04639
O2 0.00281 0.01306 -0.01107
O3 -0.00272 0.01839 -0.01444
O4 0.00864 0.02757 0.01189
O5 0.05930 -0.13372 -0.20584
O6 0.00690 0.00322 0.00966
O7 -0.01193 -0.00816 0.00746
O8 0.00042 0.00245 -0.00948
O9 -0.00598 0.01205 -0.00016
O10 -0.00172 0.00036 0.00555
Ti1 -0.00504 -0.01797 0.00356
Se1 -0.00786 -0.01540 0.00345
Se2 -0.00125 -0.00293 -0.01897
Se3 -0.05889 0.02985 0.12711

O5 moved by -0.00306 -0.00549 -0.01362
Be1 -0.00073 -0.00867 -0.02258
Be2 -0.02188 -0.03470 -0.02800
O1 0.00199 -0.03144 -0.04609
O2 0.00100 -0.01689 0.01198
O3 0.00235 -0.01705 0.01414
O4 -0.00853 -0.02719 -0.01032
O5 -0.05479 0.13394 0.20218
O6 0.00244 -0.00060 -0.00350
O7 0.01547 -0.00366 -0.01782
O8 -0.00148 -0.00432 0.00826
O9 0.00566 -0.01378 -0.00045
O10 0.00205 -0.00313 -0.00577
Ti1 0.00439 0.02343 0.00021
Se1 0.00731 0.01293 -0.00170
Se2 -0.01050 0.01790 0.02404
Se3 0.05526 -0.02676 -0.12459

O6 moved by 0.01500 -0.00001 0.00006
Be1 0.00283 0.00436 -0.00794
Be2 0.00455 -0.00229 -0.01885
O1 0.02187 -0.00277 -0.00673
O2 0.00133 0.00230 0.00965
O3 0.00672 0.00461 0.02345
O4 0.00054 0.00035 0.00316
O5 -0.00297 -0.00168 0.00538
O6 -0.31722 -0.04911 -0.15971
O7 -0.01980 0.01843 0.01634
O8 -0.01652 -0.01830 0.00459
O9 -0.00130 -0.00477 0.00405
O10 0.08143 0.00698 -0.04651
Ti1 0.01503 0.01053 0.03854
Se1 -0.00059 0.00432 -0.00590
Se2 0.21564 0.02587 0.14146
Se3 0.00843 0.00117 -0.00098

O6 moved by -0.01500 0.00001 -0.00006
Be1 -0.00348 -0.00386 0.00756
Be2 -0.00542 0.00118 0.01403
O1 -0.02402 -0.00044 0.00470
O2 0.00268 -0.00610 -0.00830
O3 -0.00719 -0.00311 -0.02379
O4 -0.00032 0.00051 -0.00146
O5 0.00129 0.00236 -0.00217
O6 0.30936 0.04324 0.15728
O7 0.02301 -0.03008 -0.02654
O8 0.01596 0.01644 -0.00563
O9 0.00107 0.00301 -0.00483
O10 -0.08084 -0.00892 0.04603
Ti1 -0.01761 -0.00429 -0.03785
Se1 0.00000 -0.00689 0.00781
Se2 -0.20882 -0.00385 -0.12434
Se3 -0.00568 0.00081 -0.00250

O6 moved by 0.00440 0.01434 -0.00001
Be1 -0.00039 -0.00214 0.00235
Be2 0.00264 0.00227 -0.01461
O1 -0.00023 0.00190 0.00634
O2 0.00504 -0.00140 0.01524
O3 -0.00140 0.00203 -0.00257
O4 0.00397 0.00444 -0.00330
O5 -0.00309 0.00055 0.00477
O6 -0.13458 -0.11610 -0.04909
O7 0.01256 0.00382 0.02681
O8 -0.00900 0.00032 -0.01357
O9 0.00006 -0.00091 0.00032
O10 0.03490 -0.00118 -0.01127
Ti1 -0.01349 0.04685 -0.01328
Se1 -0.00260 -0.00588 0.00300
Se2 0.10139 0.07342 0.05897
Se3 0.00421 -0.00797 -0.01010

O6 moved by -0.00440 -0.01434 0.00001
Be1 -0.00028 0.00266 -0.00280
Be2 -0.00337 -0.00345 0.00983
O1 -0.00201 -0.00456 -0.00802
O2 -0.00110 -0.00247 -0.01421
O3 0.00115 -0.00052 0.00267
O4 -0.00388 -0.00365 0.00507
O5 0.00143 0.00016 -0.00155
O6 0.13689 0.11897 0.05047
O7 -0.00854 -0.01550 -0.03631
O8 0.00791 -0.00239 0.01232
O9 -0.00028 -0.00086 -0.00112
O10 -0.03336 -0.00152 0.01083
Ti1 0.01300 -0.04227 0.01748
Se1 0.00206 0.00346 -0.00116
Se2 -0.10784 -0.05819 -0.05027
Se3 -0.00178 0.01014 0.00678

O6 moved by 0.00306 0.00549 0.01362
Be1 0.00330 0.00488 -0.01387
Be2 0.00496 -0.00077 -0.03163
O1 0.00320 0.00657 0.00087
O2 0.00484 0.00978 0.02911
O3 0.00522 0.00427 0.02990
O4 -0.00321 -0.00304 0.00726
O5 -0.00545 -0.00148 0.01124
O6 -0.22409 -0.05481 -0.23436
O7 0.00943 0.03000 0.04463
O8 -0.01314 -0.02602 0.00977
O9 -0.00178 -0.00351 0.00597
O10 0.04468 0.00371 -0.06326
Ti1 0.02341 0.00773 0.07989
Se1 0.00369 0.00506 -0.01068
Se2 0.13494 0.02609 0.14318
Se3 0.00999 -0.00846 -0.00801

O6 moved by -0.00306 -0.00549 -0.01362
Be1 -0.00397 -0.00439 0.01359
Be2 -0.00569 -0.00031 0.02692
O1 -0.00570 -0.00930 -0.00234
O2 -0.00082 -0.01409 -0.02866
O3 -0.00565 -0.00279 -0.03041
O4 0.00342 0.00396 -0.00565
O5 0.00378 0.00218 -0.00802
O6 0.22351 0.05057 0.23966
O7 -0.00487 -0.04100 -0.05397
O8 0.01259 0.02456 -0.01086
O9 0.00159 0.00180 -0.00686
O10 -0.04472 -0.00657 0.06327
Ti1 -0.02823 -0.00032 -0.08184
Se1 -0.00431 -0.00776 0.01272
Se2 -0.13325 -0.00712 -0.13186
Se3 -0.00768 0.01056 0.00432

O7 moved by 0.01500 -0.00001 0.00006
Be1 -0.00064 -0.00285 0.00193
Be2 0.02160 0.00053 -0.02287
O1 -0.00445 -0.00884 -0.00848
O2 0.00093 -0.00301 0.00705
O3 0.00355 -0.01190 -0.01766
O4 -0.00130 -0.00036 0.00112
O5 0.01254 0.00648 -0.01882
O6 -0.01673 0.01899 0.00876
O7 -0.11284 0.08841 0.12398
O8 0.00090 0.00305 -0.00391
O9 0.00020 -0.00440 -0.00165
O10 0.01546 -0.00520 -0.02476
Ti1 -0.00765 0.00744 0.01509
Se1 -0.00010 0.00886 0.00054
Se2 0.08863 -0.10579 -0.06459
Se3 -0.00012 0.00860 0.00427

O7 moved by -0.01500 0.00001 -0.00006
Be1 0.00001 0.00338 -0.00242
Be2 -0.02182 -0.00137 0.01840
O1 0.00229 0.00609 0.00683
O2 0.00290 -0.00090 -0.00612
O3 -0.00391 0.01343 0.01764
O4 0.00147 0.00121 0.00062
O5 -0.01423 -0.00590 0.02225
O6 0.02596 -0.01640 -0.00264
O7 0.11661 -0.09835 -0.13205
O8 -0.00204 -0.00529 0.00289
O9 -0.00044 0.00268 0.00095
O10 -0.01497 0.00203 0.02404
Ti1 0.00706 -0.00165 -0.01154
Se1 -0.00048 -0.01140 0.00122
Se2 -0.10112 0.11893 0.06755
Se3 0.00271 -0.00647 -0.00762

O7 moved by 0.00440 0.01434 -0.00001
Be1 0.00041 -0.00293 -0.00438
Be2 0.00763 0.02326 -0.03330
O1 0.00092 0.00298 0.00568
O2 0.00683 -0.00675 0.01440
O3 -0.00633 0.00931 0.02056
O4 -0.00036 0.01018 0.00477
O5 0.00749 0.00173 -0.00761
O6 0.02146 0.00884 0.03553
O7 0.05474 -0.23624 -0.11586
O8 -0.00328 -0.00439 0.00399
O9 -0.00274 0.00724 0.00523
O10 0.00488 -0.02686 0.00183
Ti1 -0.00589 0.00862 -0.02327
Se1 0.00381 -0.01719 -0.00664
Se2 -0.08485 0.22022 0.10487
Se3 -0.00473 0.00196 -0.00579

O7 moved by -0.00440 -0.01434 0.00001
Be1 -0.00101 0.00339 0.00388
Be2 -0.00808 -0.02333 0.02784
O1 -0.00310 -0.00581 -0.00741
O2 -0.00296 0.00273 -0.01354
O3 0.00593 -0.00790 -0.02059
O4 0.00053 -0.00916 -0.00296
O5 -0.00916 -0.00096 0.01081
O6 -0.01213 -0.00666 -0.03000
O7 -0.05703 0.22941 0.11524
O8 0.00217 0.00221 -0.00504
O9 0.00251 -0.00896 -0.00591
O10 -0.00440 0.02433 -0.00243
Ti1 0.00534 -0.00291 0.02693
Se1 -0.00445 0.01469 0.00831
Se2 0.07856 -0.21132 -0.10770
Se3 0.00728 0.00024 0.00257

O7 moved by 0.00306 0.00549 0.01362
Be1 0.00094 0.00544 -0.00642
Be2 -0.02462 -0.00862 0.09970
O1 0.00631 0.01003 0.01061
O2 0.01461 0.00001 0.04312
O3 -0.01198 0.02417 0.03249
O4 0.00123 0.00738 0.00182
O5 -0.01159 -0.00770 0.01579
O6 0.02842 0.02928 0.05094
O7 0.12763 -0.22381 -0.39453
O8 -0.00484 -0.00972 0.00968
O9 -0.00119 0.00132 0.00052
O10 -0.02788 0.00636 0.03924
Ti1 -0.00126 -0.00406 -0.04868
Se1 0.00317 -0.01935 0.00449
Se2 -0.09003 0.18720 0.16049
Se3 -0.00896 0.00208 -0.01925

O7 moved by -0.00306 -0.00549 -0.01362
Be1 -0.00161 -0.00496 0.00604
Be2 0.01991 0.00620 -0.09462
O1 -0.00842 -0.01280 -0.01221
O2 -0.01043 -0.00404 -0.04140
O3 0.01126 -0.02233 -0.03217
O4 -0.00109 -0.00646 -0.00014
O5 0.01008 0.00839 -0.01286
O6 -0.01923 -0.02801 -0.04570
O7 -0.12925 0.22913 0.38559
O8 0.00378 0.00761 -0.01078
O9 0.00094 -0.00303 -0.00135
O10 0.02889 -0.00962 -0.04003
Ti1 0.00078 0.00964 0.05222
Se1 -0.00365 0.01669 -0.00254
Se2 0.08673 -0.18663 -0.16607
Se3 0.01129 0.00023 0.01601

O8 moved by 0.01500 -0.00001 0.00006
Be1 0.02466 0.00160 -0.00809
Be2 -0.00049 -0.00315 -0.00044
O1 0.00828 0.01080 0.00200
O2 -0.00043 -0.00526 0.00291
O3 0.01095 0.00671 0.01631
O4 -0.00489 -0.00117 -0.00189
O5 -0.00777 0.00905 0.00067
O6 -0.01144 -0.00258 -0.00578
O7 0.00325 -0.00927 -0.00890
O8 -0.18142 -0.17845 0.09909
O9 0.02659 0.00206 -0.02346
O10 0.02279 -0.00278 -0.00902
Ti1 0.11244 0.15639 -0.05961
Se1 -0.00424 0.01381 -0.00091
Se2 -0.00428 0.01136 0.00717
Se3 0.00599 -0.00909 -0.01006

O8 moved by -0.01500 0.00001 -0.00006
Be1 -0.02567 -0.00091 0.00722
Be2 -0.00028 0.00201 -0.00436
O1 -0.01045 -0.01350 -0.00363
O2 0.00438 0.00132 -0.00184
O3 -0.01126 -0.00552 -0.01671
O4 0.00521 0.00199 0.00386
O5 0.00607 -0.00856 0.00264
O6 0.02091 0.00530 0.01198
O7 0.00031 -0.00270 -0.00149
O8 0.18054 0.18163 -0.10194
O9 -0.02654 -0.00363 0.02212
O10 -0.02258 -0.00027 0.00922
Ti1 -0.11301 -0.15619 0.06537
Se1 0.00342 -0.01629 0.00272
Se2 -0.00750 0.00385 -0.00188
Se3 -0.00357 0.01147 0.00672

O8 moved by 0.00440 0.01434 -0.00001
Be1 0.00906 0.03113 -0.01979
Be2 -0.00705 -0.00977 0.00234
O1 0.02411 0.03432 0.00610
O2 -0.00918 0.02544 0.00007
O3 0.01827 0.00497 0.02730
O4 -0.00520 -0.00771 -0.01195
O5 -0.00667 0.04654 -0.01202
O6 -0.01631 0.00668 -0.02479
O7 0.00623 -0.01146 -0.01449
O8 -0.22009 -0.39960 0.19717
O9 0.01780 -0.00461 -0.02473
O10 0.02075 -0.01540 -0.01621
Ti1 0.15806 0.30290 -0.11708
Se1 -0.00028 0.02550 0.00086
Se2 -0.00155 0.01018 0.02367
Se3 0.01206 -0.03911 -0.01644

O8 moved by -0.00440 -0.01434 0.00001
Be1 -0.00857 -0.02893 0.01518
Be2 0.00626 0.00846 -0.00706
O1 -0.02658 -0.03746 -0.00774
O2 0.01302 -0.02918 0.00078
O3 -0.01890 -0.00330 -0.02794
O4 0.00559 0.00852 0.01425
O5 0.00500 -0.04500 0.01449
O6 0.02621 -0.00387 0.03147
O7 -0.00267 -0.00045 0.00411
O8 0.23288 0.41852 -0.20615
O9 -0.01801 0.00264 0.02406
O10 -0.02067 0.01304 0.01599
Ti1 -0.17330 -0.32045 0.13309
Se1 -0.00056 -0.02831 0.00065
Se2 -0.01032 0.00492 -0.01852
Se3 -0.00941 0.04086 0.01335

O8 moved by 0.00306 0.00549 0.01362
Be1 -0.01133 -0.01490 0.07613
Be2 0.00287 -0.00585 -0.00413
O1 -0.00455 -0.00527 -0.00273
O2 -0.00164 0.00898 -0.00504
O3 0.01254 0.02115 0.00174
O4 0.00890 -0.00098 0.03630
O5 -0.00040 -0.00123 -0.00514
O6 -0.00041 -0.01081 0.00628
O7 0.00052 -0.00318 -0.00031
O8 -0.01280 -0.01337 -0.13999
O9 -0.00268 -0.00788 0.00326
O10 -0.00155 -0.01138 0.01094
Ti1 0.02885 0.04393 0.03028
Se1 -0.01192 -0.00641 -0.00748
Se2 -0.00752 0.01285 -0.01058
Se3 0.00111 -0.00565 0.01049

O8 moved by -0.00306 -0.00549 -0.01362
Be1 0.01215 0.01779 -0.07935
Be2 -0.00364 0.00473 -0.00063
O1 0.00255 0.00274 0.00121
O2 0.00553 -0.01284 0.00613
O3 -0.01336 -0.02027 -0.00210
O4 -0.00893 0.00191 -0.03572
O5 -0.00130 0.00167 0.00848
O6 0.00968 0.01325 -0.00017
O7 0.00307 -0.00885 -0.01014
O8 0.00913 0.00661 0.14406
O9 0.00231 0.00621 -0.00389
O10 0.00196 0.00839 -0.01123
Ti1 -0.02760 -0.03527 -0.02801
Se1 0.01143 0.00387 0.00924
Se2 -0.00438 0.00240 0.01591
Se3 0.00139 0.00765 -0.01376

O9 moved by 0.01500 -0.00001 0.00006
Be1 0.09654 0.00313 -0.01651
Be2 -0.00461 0.00775 -0.00084
O1 -0.00135 -0.00256 -0.00142
O2 0.00450 -0.00527 0.00036
O3 0.00504 -0.02131 0.00648
O4 0.08892 -0.01153 -0.01453
O5 0.02487 -0.01066 -0.00597
O6 0.00356 0.00182 0.00134
O7 0.00210 -0.00878 -0.00532
O8 0.02581 0.00920 -0.01316
O9 -0.31947 0.09863 0.09880
O10 0.00138 -0.00117 -0.00190
Ti1 -0.00715 -0.00175 -0.00169
Se1 0.08315 -0.06882 -0.05061
Se2 -0.00501 0.00860 0.00130
Se3 0.00173 0.00273 0.00369

O9 moved by -0.01500 0.00001 -0.00006
Be1 -0.11139 -0.00257 0.01890
Be2 0.00385 -0.00911 -0.00387
O1 -0.00082 -0.00017 -0.00016
O2 -0.00062 0.00139 0.00072
O3 -0.00560 0.02284 -0.00690
O4 -0.08828 0.01127 0.01492
O5 -0.02686 0.01186 0.00941
O6 0.00587 0.00075 0.00491
O7 0.00146 -0.00312 -0.00512
O8 -0.02726 -0.01179 0.01265
O9 0.33330 -0.09640 -0.09971
O10 -0.00110 -0.00171 0.00178
Ti1 0.00688 0.00753 0.00520
Se1 -0.08335 0.06312 0.05050
Se2 -0.00700 0.00657 0.00391
Se3 0.00089 -0.00046 -0.00714

O9 moved by 0.00440 0.01434 -0.00001
Be1 0.04392 0.03366 0.00369
Be2 0.00720 -0.02099 -0.00413
O1 0.00389 0.00594 -0.00019
O2 -0.00361 0.00831 0.00037
O3 -0.02105 0.03785 -0.01018
O4 0.01493 -0.02121 -0.01112
O5 -0.00992 0.01410 0.00987
O6 0.00061 0.00256 0.00015
O7 -0.00149 0.00234 -0.00592
O8 0.01002 -0.00237 -0.01063
O9 -0.00562 -0.23348 -0.10207
O10 0.00222 0.00206 -0.00638
Ti1 0.00223 -0.00212 0.01803
Se1 -0.03941 0.18116 0.12347
Se2 -0.00130 0.00286 0.00697
Se3 -0.00265 -0.01069 -0.01193

O9 moved by -0.00440 -0.01434 0.00001
Be1 -0.04467 -0.03195 -0.00390
Be2 -0.00794 0.01976 -0.00059
O1 -0.00597 -0.00859 -0.00143
O2 0.00755 -0.01215 0.00079
O3 0.02128 -0.03723 0.00985
O4 -0.01461 0.02246 0.01293
O5 0.00830 -0.01331 -0.00661
O6 0.00873 0.00002 0.00603
O7 0.00507 -0.01426 -0.00460
O8 -0.01108 0.00036 0.00947
O9 -0.00125 0.23726 0.10774
O10 -0.00187 -0.00488 0.00608
Ti1 -0.00280 0.00754 -0.01443
Se1 0.04477 -0.19027 -0.12823
Se2 -0.01059 0.01234 -0.00166
Se3 0.00508 0.01289 0.00857

O9 moved by 0.00306 0.00549 0.01362
Be1 0.02457 0.01858 0.02785
Be2 0.00395 -0.01569 0.00272
O1 0.00486 0.00799 0.00083
O2 -0.00203 0.00595 -0.00020
O3 -0.00731 0.00567 -0.03564
O4 0.00503 -0.00999 -0.01521
O5 -0.00967 0.01136 0.00313
O6 0.00706 0.00127 0.00757
O7 -0.00059 0.00252 -0.00655
O8 -0.01475 -0.01743 0.00934
O9 0.05529 -0.20407 -0.19334
O10 -0.00259 -0.00325 0.00848
Ti1 0.00918 0.01157 0.00008
Se1 -0.06007 0.19465 0.19952
Se2 -0.00842 0.00470 0.00052
Se3 -0.00452 -0.01380 -0.00912

O9 moved by -0.00306 -0.00549 -0.01362
Be1 -0.02447 -0.01760 -0.02782
Be2 -0.00469 0.01452 -0.00748
O1 -0.00692 -0.01062 -0.00246
O2 0.00594 -0.00979 0.00132
O3 0.00689 -0.00403 0.03595
O4 -0.00467 0.01119 0.01716
O5 0.00804 -0.01067 -0.00005
O6 0.00236 0.00128 -0.00132
O7 0.00421 -0.01461 -0.00388
O8 0.01383 0.01527 -0.01061
O9 -0.06442 0.21317 0.19811
O10 0.00290 0.00036 -0.00865
Ti1 -0.00978 -0.00603 0.00349
Se1 0.06731 -0.20917 -0.20421
Se2 -0.00345 0.01074 0.00452
Se3 0.00693 0.01599 0.00591

O10 moved by 0.01500 -0.00001 0.00006
Be1 -0.00234 -0.00410 0.00713
Be2 -0.00232 0.00040 0.01047
O1 -0.00118 0.00243 0.00172
O2 0.00909 -0.01377 -0.00338
O3 -0.00227 -0.00012 -0.00935
O4 0.00026 0.00097 -0.00255
O5 0.00187 0.00226 -0.00183
O6 0.08566 0.01155 0.03008
O7 0.01703 -0.00595 -0.03954
O8 0.02236 0.01376 -0.01371
O9 0.00115 0.00089 -0.00439
O10 -0.19301 -0.01259 0.12914
Ti1 0.04121 -0.02128 -0.05600
Se1 -0.00140 -0.00270 0.00617
Se2 0.02708 0.03007 -0.04917
Se3 -0.00321 -0.00181 -0.00480

O10 moved by -0.01500 0.00001 -0.00006
Be1 0.00163 0.00453 -0.00742
Be2 0.00151 -0.00148 -0.01506
O1 -0.00092 -0.00495 -0.00325
O2 -0.00497 0.00959 0.00443
O3 0.00181 0.00164 0.00894
O4 -0.00012 -0.00011 0.00419
O5 -0.00352 -0.00155 0.00502
O6 -0.07609 -0.01018 -0.02278
O7 -0.01348 -0.00633 0.02967
O8 -0.02306 -0.01553 0.01205
O9 -0.00135 -0.00257 0.00353
O10 0.19183 0.01574 -0.13016
Ti1 -0.03903 0.02434 0.05598
Se1 0.00085 0.00006 -0.00418
Se2 -0.04069 -0.01721 0.05773
Se3 0.00559 0.00403 0.00132

O10 moved by 0.00440 0.01434 -0.00001
Be1 -0.00125 -0.00114 0.00337
Be2 -0.00162 -0.00002 -0.00034
O1 0.00413 0.02420 0.00757
O2 0.00596 -0.00706 0.00072
O3 -0.00051 0.00047 -0.00162
O4 0.00004 0.00199 0.00007
O5 0.00050 0.00211 0.00180
O6 0.03557 0.00223 0.01550
O7 0.00267 -0.03026 0.00370
O8 0.00497 -0.01077 -0.00883
O9 0.00052 0.00300 -0.00485
O10 -0.06769 -0.22111 0.11138
Ti1 -0.04060 0.06956 0.02029
Se1 -0.00047 -0.00605 0.00109
Se2 0.06523 0.17947 -0.14352
Se3 -0.00744 -0.00660 -0.00634

O10 moved by -0.00440 -0.01434 0.00001
Be1 0.00064 0.00176 -0.00394
Be2 0.00083 -0.00117 -0.00444
O1 -0.00634 -0.02770 -0.00948
O2 -0.00209 0.00328 0.00038
O3 0.00020 0.00100 0.00154
O4 0.00011 -0.00115 0.00169
O5 -0.00216 -0.00144 0.00138
O6 -0.02716 0.00018 -0.00933
O7 0.00076 0.01866 -0.01403
O8 -0.00599 0.00831 0.00790
O9 -0.00077 -0.00480 0.00416
O10 0.07368 0.22330 -0.12172
Ti1 0.04067 -0.06312 -0.01693
Se1 -0.00013 0.00360 0.00066
Se2 -0.08235 -0.16946 0.15911
Se3 0.01009 0.00877 0.00304

O10 moved by 0.00306 0.00549 0.01362
Be1 0.00235 0.00477 -0.01096
Be2 0.00083 -0.00277 -0.02238
O1 0.00232 0.01879 -0.00098
O2 -0.00012 0.00547 0.00717
O3 -0.00028 0.00319 0.01674
O4 -0.00005 0.00024 0.00546
O5 -0.00465 -0.00167 0.00920
O6 -0.01774 0.00506 -0.04444
O7 -0.01905 -0.00669 0.03642
O8 -0.00467 -0.01595 0.01307
O9 -0.00146 -0.00457 0.00860
O10 0.07400 -0.01219 -0.16436
Ti1 -0.02283 0.02622 0.05351
Se1 -0.00020 0.00237 -0.01089
Se2 -0.00814 -0.02276 0.11028
Se3 -0.00032 0.00051 -0.00644

O10 moved by -0.00306 -0.00549 -0.01362
Be1 -0.00303 -0.00428 0.01061
Be2 -0.00168 0.00168 0.01773
O1 -0.00444 -0.02182 -0.00057
O2 0.00411 -0.00952 -0.00612
O3 -0.00001 -0.00176 -0.01721
O4 0.00021 0.00063 -0.00378
O5 0.00299 0.00237 -0.00602
O6 0.02702 -0.00232 0.05078
O7 0.02202 -0.00576 -0.04613
O8 0.00369 0.01411 -0.01433
O9 0.00125 0.00290 -0.00945
O10 -0.07378 0.01218 0.16391
Ti1 0.02447 -0.02168 -0.05123
Se1 -0.00037 -0.00505 0.01284
Se2 -0.00527 0.03666 -0.10407
Se3 0.00281 0.00167 0.00303

Ti1 moved by 0.01500 -0.00001 0.00006
Be1 0.01043 0.01730 -0.03010
Be2 -0.01660 0.01115 -0.00813
O1 -0.01752 -0.02250 -0.00808
O2 -0.00464 0.02150 -0.00094
O3 0.01930 0.01639 0.00271
O4 0.01093 0.00700 0.00956
O5 -0.00173 -0.00925 0.00060
O6 0.02204 -0.01815 0.03798
O7 -0.00549 -0.00969 -0.00331
O8 0.11267 0.14000 -0.05140
O9 -0.00716 0.00401 0.00962
O10 0.03853 -0.05470 -0.01155
Ti1 -0.30848 -0.12477 0.02936
Se1 -0.00745 -0.02643 0.00997
Se2 0.10420 0.04135 -0.01255
Se3 0.05095 0.00681 0.02627

Ti1 moved by -0.01500 0.00001 -0.00006
Be1 -0.01124 -0.01701 0.02987
Be2 0.01581 -0.01216 0.00348
O1 0.01547 0.01994 0.00674
O2 0.00954 -0.02597 0.00177
O3 -0.02026 -0.01499 -0.00368
O4 -0.01083 -0.00619 -0.00796
O5 0.00012 0.01011 0.00272
O6 -0.01060 0.01976 -0.02746
O7 0.00915 -0.00224 -0.00696
O8 -0.11266 -0.13562 0.04790
O9 0.00696 -0.00572 -0.01047
O10 -0.04135 0.05483 0.01402
Ti1 0.30899 0.12357 -0.03107
Se1 0.00690 0.02398 -0.00810
Se2 -0.11705 -0.02654 0.01945
Se3 -0.04896 -0.00572 -0.03026

Ti1 moved by 0.00440 0.01434 -0.00001
Be1 0.01793 0.04617 -0.05218
Be2 0.00743 0.00155 0.02830
O1 -0.01752 -0.01548 -0.00576
O2 0.00114 0.00763 0.00057
O3 0.01423 0.04781 0.01244
O4 0.00876 0.00389 0.01924
O5 0.01139 -0.02732 -0.01313
O6 0.01665 0.03854 -0.00219
O7 0.00387 -0.00249 -0.01430
O8 0.19060 0.31750 -0.12059
O9 -0.00670 -0.00294 0.01440
O10 -0.01019 0.05562 -0.00300
Ti1 -0.21754 -0.49858 0.11585
Se1 -0.00811 -0.02726 -0.01359
Se2 -0.01454 -0.02446 0.00699
Se3 0.00260 0.07982 0.02694

Ti1 moved by -0.00440 -0.01434 0.00001
Be1 -0.01837 -0.04545 0.05095
Be2 -0.00811 -0.00262 -0.03387
O1 0.01424 0.01083 0.00452
O2 0.00351 -0.01235 0.00020
O3 -0.01449 -0.04602 -0.01263
O4 -0.00850 -0.00302 -0.01736
O5 -0.01301 0.02810 0.01666
O6 -0.00718 -0.03514 0.00770
O7 -0.00057 -0.00923 0.00445
O8 -0.17607 -0.29503 0.10695
O9 0.00640 0.00116 -0.01485
O10 0.00972 -0.05823 0.00327
Ti1 0.20297 0.48158 -0.09808
Se1 0.00742 0.02454 0.01523
Se2 0.00305 0.03984 -0.00226
Se3 -0.00103 -0.07894 -0.03089

Ti1 moved by 0.00306 0.00549 0.01362
Be1 0.00022 -0.00331 -0.00749
Be2 -0.00897 0.03311 0.04646
O1 0.00844 0.02154 0.02330
O2 0.01574 -0.01489 0.02553
O3 0.01762 0.03059 0.01062
O4 0.01621 0.01400 -0.00561
O5 0.00267 -0.01120 -0.00225
O6 0.04771 -0.01304 0.09120
O7 0.01401 -0.03241 -0.05047
O8 0.02220 0.02658 0.03456
O9 -0.00626 0.01501 -0.00156
O10 -0.05258 0.04954 0.04874
Ti1 -0.07957 -0.10077 -0.32900
Se1 -0.00296 -0.05435 0.05678
Se2 0.02103 0.01251 0.08911
Se3 -0.01551 0.02705 -0.02994

Ti1 moved by -0.00306 -0.00549 -0.01362
Be1 -0.00106 0.00352 0.00767
Be2 0.00840 -0.03529 -0.05184
O1 -0.01041 -0.02403 -0.02463
O2 -0.01172 0.01061 -0.02528
O3 -0.02068 -0.03041 -0.01591
O4 -0.01631 -0.01339 0.00717
O5 -0.00430 0.01219 0.00534
O6 -0.03315 0.01254 -0.07751
O7 -0.01080 0.02092 0.04051
O8 -0.02440 -0.03076 -0.03475
O9 0.00623 -0.01704 0.00060
O10 0.04967 -0.05064 -0.04727
Ti1 0.08021 0.11198 0.32895
Se1 0.00210 0.05319 -0.05645
Se2 -0.03198 0.00195 -0.08358
Se3 0.01819 -0.02535 0.02698

Se1 moved by 0.01500 -0.00001 0.00006
Be1 0.08109 0.01019 0.01787
Be2 0.00080 -0.01117 0.00505
O1 0.00287 0.00289 -0.00182
O2 0.00556 -0.00198 0.00299
O3 0.04683 -0.01304 0.02892
O4 0.40071 0.14528 0.01869
O5 -0.00085 -0.00500 -0.00466
O6 0.00435 -0.00106 0.00853
O7 0.00203 -0.00174 -0.00320
O8 -0.00430 0.00028 -0.01328
O9 0.08307 -0.06824 -0.05948
O10 -0.00096 -0.00124 0.00014
Ti1 -0.00763 -0.00326 0.00310
Se1 -0.60504 -0.04958 -0.00350
Se2 -0.00021 0.00294 0.00419
Se3 -0.00832 -0.00526 -0.00352

Se1 moved by -0.01500 0.00001 -0.00006
Be1 -0.08100 -0.00837 -0.01715
Be2 -0.00182 0.01010 -0.00971
O1 -0.00501 -0.00566 0.00027
O2 -0.00159 -0.00190 -0.00188
O3 -0.04692 0.01522 -0.02954
O4 -0.36235 -0.12874 -0.01817
O5 -0.00093 0.00546 0.00780
O6 0.00504 0.00357 -0.00219
O7 0.00167 -0.01025 -0.00727
O8 0.00330 -0.00229 0.01181
O9 -0.08349 0.07020 0.06099
O10 0.00126 -0.00156 -0.00032
Ti1 0.00664 0.00867 0.00011
Se1 0.56593 0.02594 0.00407
Se2 -0.01153 0.01214 0.00109
Se3 0.01078 0.00747 0.00008

Se1 moved by 0.00440 0.01434 -0.00001
Be1 0.00858 0.01632 0.03150
Be2 -0.01521 0.04570 -0.00841
O1 -0.00127 -0.00702 0.00277
O2 0.01126 -0.01534 0.00853
O3 0.01044 0.09750 -0.05941
O4 0.25072 0.13969 0.02721
O5 0.00096 -0.02158 -0.00747
O6 0.01003 -0.00572 0.01293
O7 0.01151 -0.02359 -0.01803
O8 0.01283 0.02180 -0.02195
O9 -0.04200 0.18778 0.12981
O10 -0.00157 -0.00580 0.00606
Ti1 -0.02645 -0.01752 -0.04193
Se1 -0.21354 -0.46905 -0.06307
Se2 -0.01426 0.03679 -0.00417
Se3 -0.00205 0.02006 0.00563

Se1 moved by -0.00440 -0.01434 0.00001
Be1 -0.00859 -0.01593 -0.03156
Be2 0.01464 -0.04715 0.00418
O1 -0.00094 0.00423 -0.00438
O2 -0.00732 0.01139 -0.00753
O3 -0.00956 -0.10107 0.06611
O4 -0.23523 -0.13641 -0.02566
O5 -0.00268 0.02219 0.01045
O6 -0.00043 0.00825 -0.00643
O7 -0.00804 0.01175 0.00788
O8 -0.01391 -0.02389 0.02081
O9 0.03602 -0.18176 -0.12268
O10 0.00179 0.00292 -0.00608
Ti1 0.02568 0.02306 0.04489
Se1 0.20166 0.46188 0.04979
Se2 0.00234 -0.02172 0.00893
Se3 0.00456 -0.01775 -0.00870

Se1 moved by 0.00306 0.00549 0.01362
Be1 0.00541 0.00944 -0.00190
Be2 0.00635 -0.00405 -0.01731
O1 -0.00384 -0.00207 -0.00948
O2 -0.00012 0.00050 -0.00242
O3 0.03153 -0.03636 0.15470
O4 0.14217 0.08166 0.08674
O5 0.00225 0.00056 -0.00399
O6 0.00049 0.00227 -0.00460
O7 0.00517 -0.01931 -0.00361
O8 0.00264 0.00855 -0.01818
O9 -0.05770 0.20401 0.20488
O10 0.00417 -0.00428 -0.01025
Ti1 -0.00299 -0.02193 0.04667
Se1 -0.13276 -0.24094 -0.45226
Se2 -0.00700 0.01477 0.01239
Se3 0.00422 0.00720 0.01862

Se1 moved by -0.00306 -0.00549 -0.01362
Be1 -0.00582 -0.00866 0.00135
Be2 -0.00718 0.00321 0.01256
O1 0.00168 -0.00075 0.00799
O2 0.00414 -0.00453 0.00362
O3 -0.03142 0.03361 -0.15058
O4 -0.13975 -0.08047 -0.08637
O5 -0.00399 0.00006 0.00728
O6 0.00890 0.00031 0.01074
O7 -0.00167 0.00742 -0.00688
O8 -0.00366 -0.01035 0.01696
O9 0.04976 -0.19237 -0.19737
O10 -0.00383 0.00153 0.00991
Ti1 0.00235 0.02691 -0.04297
Se1 0.13711 0.22863 0.44287
Se2 -0.00488 0.00019 -0.00705
Se3 -0.00175 -0.00473 -0.02205

Se2 moved by 0.01500 -0.00001 0.00006
Be1 -0.00231 0.00153 -0.00228
Be2 0.00961 -0.00633 -0.01441
O1 0.00736 0.00592 0.00440
O2 0.00443 -0.00648 -0.00060
O3 -0.00475 0.00143 -0.00480
O4 -0.00347 0.00002 0.00130
O5 -0.00538 0.00134 0.00723
O6 0.20730 0.04275 0.07958
O7 0.09670 -0.11877 -0.07617
O8 0.00125 0.00319 -0.00439
O9 0.00096 0.00365 -0.00519
O10 0.03466 0.06563 -0.03723
Ti1 0.10962 -0.04011 0.02330
Se1 0.00526 -0.01176 0.00281
Se2 -0.44778 0.05171 0.03097
Se3 -0.01350 0.00629 -0.00452

Se2 moved by -0.01500 0.00001 -0.00006
Be1 0.00176 -0.00107 0.00190
Be2 -0.01025 0.00528 0.00961
O1 -0.00951 -0.00857 -0.00588
O2 -0.00037 0.00248 0.00181
O3 0.00437 0.00005 0.00453
O4 0.00372 0.00097 0.00035
O5 0.00370 -0.00063 -0.00405
O6 -0.21758 -0.04646 -0.08573
O7 -0.09310 0.10985 0.06778
O8 -0.00203 -0.00513 0.00328
O9 -0.00105 -0.00548 0.00443
O10 -0.03305 -0.06638 0.03342
Ti1 -0.11124 0.04593 -0.02082
Se1 -0.00606 0.00916 -0.00081
Se2 0.45481 -0.03580 -0.01086
Se3 0.01586 -0.00419 0.00106

Se2 moved by 0.00440 0.01434 -0.00001
Be1 0.00113 0.00176 -0.00721
Be2 -0.00871 0.00217 0.03053
O1 -0.00646 -0.00638 -0.00903
O2 -0.00699 0.00132 -0.01625
O3 -0.00057 -0.00776 -0.00364
O4 -0.00327 -0.00676 0.00174
O5 0.00515 0.00256 -0.01003
O6 0.07795 0.07555 0.01477
O7 -0.08124 0.21311 0.09826
O8 0.00363 0.00181 0.00239
O9 0.00116 -0.00459 -0.00315
O10 0.03603 0.18882 -0.12018
Ti1 0.06456 -0.05198 0.02365
Se1 -0.00300 0.02610 -0.00205
Se2 -0.09309 -0.45379 -0.01795
Se3 0.01373 0.01806 0.01815

Se2 moved by -0.00440 -0.01434 0.00001
Be1 -0.00183 -0.00125 0.00694
Be2 0.00787 -0.00322 -0.03535
O1 0.00429 0.00368 0.00753
O2 0.01104 -0.00540 0.01735
O3 0.00011 0.00933 0.00316
O4 0.00352 0.00761 -0.00017
O5 -0.00681 -0.00186 0.01335
O6 -0.07460 -0.07343 -0.01233
O7 0.07842 -0.21728 -0.10048
O8 -0.00447 -0.00364 -0.00359
O9 -0.00138 0.00282 0.00240
O10 -0.03033 -0.18507 0.10907
Ti1 -0.06499 0.05744 -0.01949
Se1 0.00241 -0.02897 0.00426
Se2 0.08819 0.45526 0.02926
Se3 -0.01145 -0.01602 -0.02192

Se2 moved by 0.00306 0.00549 0.01362
Be1 -0.00740 -0.00788 0.01781
Be2 -0.01622 0.01678 0.06533
O1 -0.01237 -0.01936 -0.00729
O2 -0.00580 -0.00810 -0.02922
O3 -0.00506 -0.00432 -0.02849
O4 -0.00221 -0.00332 -0.00406
O5 0.01347 0.00467 -0.02807
O6 0.16678 0.04730 0.11754
O7 -0.08512 0.19310 0.16033
O8 0.00546 0.01917 -0.02156
O9 -0.00073 0.00260 -0.00535
O10 -0.03249 -0.05109 0.12206
Ti1 0.01956 -0.01284 0.09825
Se1 0.00057 0.00160 0.01186
Se2 -0.04999 -0.19887 -0.51023
Se3 0.01154 0.02055 0.04109

Se2 moved by -0.00306 -0.00549 -0.01362
Be1 0.00676 0.00829 -0.01824
Be2 0.01496 -0.01742 -0.06984
O1 0.01023 0.01648 0.00521
O2 0.00983 0.00409 0.03016
O3 0.00468 0.00575 0.02846
O4 0.00234 0.00419 0.00578
O5 -0.01504 -0.00392 0.03111
O6 -0.17103 -0.04803 -0.11684
O7 0.07949 -0.18980 -0.15987
O8 -0.00635 -0.02115 0.02033
O9 0.00046 -0.00431 0.00472
O10 0.03445 0.05062 -0.12371
Ti1 -0.02061 0.01897 -0.09438
Se1 -0.00111 -0.00429 -0.01022
Se2 0.06019 0.19941 0.51198
Se3 -0.00926 -0.01889 -0.04464

Se3 moved by 0.01500 -0.00001 0.00006
Be1 0.01406 -0.03284 -0.00784
Be2 0.06517 0.01046 0.00075
O1 0.19598 0.16472 0.11190
O2 0.07398 -0.07125 0.05431
O3 -0.00452 -0.00251 0.00042
O4 0.00220 0.00780 0.00424
O5 0.10567 0.01655 -0.09441
O6 0.01173 0.00219 0.01085
O7 0.00040 -0.01183 -0.01371
O8 0.00430 0.00861 -0.00569
O9 0.00030 -0.00502 -0.00506
O10 -0.00431 -0.00918 0.00235
Ti1 0.04985 -0.01054 -0.02279
Se1 -0.00983 -0.00183 0.00666
Se2 -0.02056 0.02529 0.01030
Se3 -0.48442 -0.09061 -0.05228

Se3 moved by -0.01500 0.00001 -0.00006
Be1 -0.01480 0.03309 0.00722
Be2 -0.06595 -0.01104 -0.00626
O1 -0.18973 -0.15603 -0.10431
O2 -0.07651 0.07455 -0.05768
O3 0.00398 0.00401 -0.00076
O4 -0.00205 -0.00692 -0.00251
O5 -0.10238 -0.01662 0.09039
O6 -0.00232 0.00028 -0.00465
O7 0.00314 -0.00006 0.00338
O8 -0.00527 -0.01085 0.00450
O9 -0.00061 0.00340 0.00439
O10 0.00453 0.00647 -0.00246
Ti1 -0.05043 0.01636 0.02629
Se1 0.00931 -0.00081 -0.00478
Se2 0.00886 -0.01020 -0.00523
Se3 0.48021 0.07438 0.05247

Se3 moved by 0.00440 0.01434 -0.00001
Be1 -0.00909 0.01040 0.01707
Be2 -0.00198 -0.01755 -0.02784
O1 0.23239 0.26587 0.13615
O2 -0.05273 0.14924 -0.04889
O3 -0.00168 -0.01458 0.01327
O4 -0.00168 -0.00230 -0.00068
O5 0.05029 0.07607 -0.02892
O6 0.00697 -0.00748 -0.00107
O7 0.00862 -0.00903 -0.00790
O8 -0.00898 -0.03492 0.00803
O9 0.00161 -0.01437 -0.01278
O10 -0.00393 -0.01052 0.00325
Ti1 0.02058 0.07596 -0.01018
Se1 -0.00910 0.01934 0.00171
Se2 -0.00531 0.02830 0.01843
Se3 -0.22598 -0.51444 -0.05965

Se3 moved by -0.00440 -0.01434 0.00001
Be1 0.00848 -0.00916 -0.01767
Be2 0.00139 0.01591 0.02309
O1 -0.21742 -0.25479 -0.12325
O2 0.05224 -0.14927 0.04727
O3 0.00114 0.01612 -0.01330
O4 0.00179 0.00304 0.00246
O5 -0.05199 -0.07536 0.03236
O6 0.00248 0.01016 0.00715
O7 -0.00498 -0.00290 -0.00274
O8 0.00799 0.03325 -0.00913
O9 -0.00175 0.01261 0.01216
O10 0.00427 0.00771 -0.00370
Ti1 -0.02089 -0.07115 0.01407
Se1 0.00865 -0.02188 -0.00014
Se2 -0.00663 -0.01308 -0.01279
Se3 0.21524 0.49880 0.04416

Se3 moved by 0.00306 0.00549 0.01362
Be1 -0.01165 0.04312 0.00589
Be2 -0.01201 -0.03678 0.01304
O1 0.21173 0.21611 0.19564
O2 0.03533 -0.00675 0.08373
O3 0.00227 0.00121 0.00938
O4 -0.00049 -0.00733 -0.00713
O5 -0.06689 0.01072 0.13402
O6 0.00699 -0.01033 -0.00068
O7 0.00973 -0.01335 -0.02358
O8 -0.01104 -0.02488 0.02083
O9 0.00546 -0.01767 -0.00978
O10 -0.00466 -0.00923 -0.00112
Ti1 0.03819 0.04901 -0.04746
Se1 -0.00625 0.01374 0.01958
Se2 -0.00964 0.03711 0.04474
Se3 -0.18708 -0.24469 -0.43710

Se3 moved by -0.00306 -0.00549 -0.01362
Be1 0.01124 -0.04275 -0.00633
Be2 0.01131 0.03577 -0.01746
O1 -0.19359 -0.20048 -0.18448
O2 -0.03172 0.00354 -0.08220
O3 -0.00281 0.00038 -0.00978
O4 0.00069 0.00828 0.00882
O5 0.07185 -0.01086 -0.13731
O6 0.00259 0.01270 0.00706
O7 -0.00614 0.00137 0.01311
O8 0.00997 0.02297 -0.02200
O9 -0.00575 0.01592 0.00880
O10 0.00483 0.00639 0.00109
Ti1 -0.03854 -0.04384 0.05056
Se1 0.00569 -0.01661 -0.01769
Se2 -0.00215 -0.02169 -0.03954
Se3 0.16252 0.22892 0.42734
```

### The modes' shifts

Each relaxed mode's eigenvector was applied to the two cells' dynamical matrices, which gives its frequency in each to first order and keeps the modes paired. The bulk modulus from the two cells is 0.8275/0.02400 = 34.5 GPa. For the highest mode the slope is (948.63 − 945.29)/0.8275 = 4.04 cm⁻¹ per GPa, and its Grüneisen parameter, the modulus times the slope over the frequency, is 34.5 × 4.04/947.0 = 0.15. An error bar is half the difference between the slopes from squeezing and from stretching, so it holds both the noise and the curvature.

| cm⁻¹ | Symmetry | Squeezed | Stretched | Slope (cm⁻¹ per GPa) | Grüneisen parameter | Kinetic energy and motion |
| --- | --- | --- | --- | --- | --- | --- |
| 86.39 | A | 86.56 | 86.49 | 0.08 ± 0.34 | 0.03 | Se 58%, O 35% |
| 111.81 | A | 113.55 | 110.34 | 3.88 ± 0.35 | 1.20 | Se 52%, O 40% |
| 133.75 | A | 134.51 | 133.20 | 1.57 ± 0.25 | 0.41 | Se 54%, O 30% |
| 139.10 | A | 139.81 | 139.18 | 0.76 ± 0.96 | 0.19 | O 62%, Se 35% |
| 151.59 | A | 152.94 | 150.40 | 3.07 ± 0.20 | 0.70 | Se 53%, O 43% |
| 154.13 | A | 154.58 | 153.86 | 0.87 ± 0.23 | 0.19 | Se 59%, O 35% |
| 178.66 | A | 179.82 | 177.58 | 2.71 ± 0.10 | 0.52 | Se 65%, O 32% |
| 204.74 | A | 205.77 | 203.89 | 2.28 ± 0.23 | 0.38 | O 74%, Ti 19% |
| 213.65 | A | 214.46 | 212.95 | 1.82 ± 0.15 | 0.29 | O 43%, Ti 27%, Se 27% |
| 230.94 | A | 231.68 | 230.34 | 1.62 ± 0.17 | 0.24 | O 77%, Se 18% |
| 250.51 | A | 252.98 | 248.19 | 5.80 ± 0.19 | 0.80 | O 73% |
| 256.47 | A | 257.61 | 255.46 | 2.60 ± 0.17 | 0.35 | O 74% |
| 266.52 | A | 266.03 | 267.11 | -1.30 ± 0.13 | -0.17 | O 73%, Se 16% |
| 267.48 | A | 268.27 | 266.80 | 1.77 ± 0.15 | 0.23 | O 61%, Se 24% |
| 294.24 | A | 295.75 | 292.84 | 3.51 ± 0.15 | 0.41 | O 88% |
| 315.27 | A | 316.75 | 313.87 | 3.48 ± 0.12 | 0.38 | O 75% |
| 327.50 | A | 329.65 | 325.45 | 5.07 ± 0.12 | 0.53 | O 81%, Se 16% |
| 341.93 | A | 344.50 | 339.52 | 6.02 ± 0.22 | 0.61 | O 70%, Ti 19% |
| 355.75 | A | 355.85 | 355.76 | 0.11 ± 0.15 | 0.01 | O 69%, Se 18% |
| 373.63 | A | 376.41 | 370.97 | 6.58 ± 0.15 | 0.61 | O 85% |
| 395.68 | A | 397.63 | 393.77 | 4.67 ± 0.07 | 0.41 | O 76% |
| 423.33 | A | 426.39 | 420.33 | 7.32 ± 0.09 | 0.60 | O 90% |
| 432.84 | A | 434.39 | 431.34 | 3.69 ± 0.06 | 0.29 | O 65%, Be 15% |
| 451.04 | A | 453.42 | 448.63 | 5.80 ± 0.02 | 0.44 | O 75% |
| 459.61 | A | 461.47 | 457.66 | 4.60 ± 0.11 | 0.35 | O 69%, Ti 22% |
| 471.77 | A | 473.59 | 469.92 | 4.44 ± 0.03 | 0.32 | O 82% |
| 486.77 | A | 488.16 | 485.38 | 3.36 ± 0.02 | 0.24 | O 67% |
| 529.80 | A | 530.43 | 528.97 | 1.76 ± 0.23 | 0.11 | O 77% |
| 539.77 | A | 542.19 | 537.34 | 5.86 ± 0.01 | 0.37 | O 68%, Be 27% |
| 592.20 | A | 594.69 | 589.63 | 6.12 ± 0.09 | 0.36 | O 61%, Be 23%; stretches Se–O |
| 605.01 | A | 610.11 | 599.86 | 12.38 ± 0.04 | 0.71 | O 54%, Be 42%; stretches Be–O |
| 651.44 | A | 653.75 | 648.60 | 6.22 ± 0.65 | 0.33 | O 80%, Se 16%; stretches Se–O |
| 665.80 | A | 667.74 | 663.60 | 5.00 ± 0.32 | 0.26 | O 70%, Be 19%; stretches Se–O |
| 693.60 | A | 698.04 | 689.01 | 10.92 ± 0.18 | 0.54 | O 52%, Be 41%; stretches Be–O |
| 698.15 | A | 701.70 | 694.44 | 8.78 ± 0.18 | 0.43 | O 49%, Be 46%; stretches Be–O |
| 732.50 | A | 735.25 | 729.58 | 6.85 ± 0.19 | 0.32 | O 63%, Be 29%; stretches Se–O and Be–O |
| 740.07 | A | 741.48 | 738.39 | 3.74 ± 0.33 | 0.17 | O 54%, Be 38%; stretches Be–O and Se–O |
| 763.46 | A | 766.32 | 760.18 | 7.42 ± 0.49 | 0.34 | O 50%, Be 44%; stretches Be–O |
| 779.72 | A | 782.67 | 776.46 | 7.50 ± 0.36 | 0.33 | Be 48%, O 42% |
| 794.99 | A | 797.46 | 792.16 | 6.40 ± 0.43 | 0.28 | O 68%, Be 23%; stretches Se–O and Be–O |
| 812.49 | A | 813.97 | 810.72 | 3.93 ± 0.35 | 0.17 | O 60%, Be 26% |
| 842.37 | A | 843.73 | 840.80 | 3.53 ± 0.25 | 0.14 | O 85%; stretches Se–O |
| 898.18 | A | 899.99 | 896.18 | 4.61 ± 0.24 | 0.18 | O 72%, Be 22%; stretches Se–O and Be–O |
| 926.37 | A | 927.26 | 924.51 | 3.32 ± 1.17 | 0.12 | O 67%, Be 28%; stretches Be–O and Se–O |
| 947.04 | A | 948.63 | 945.29 | 4.04 ± 0.19 | 0.15 | O 81% |

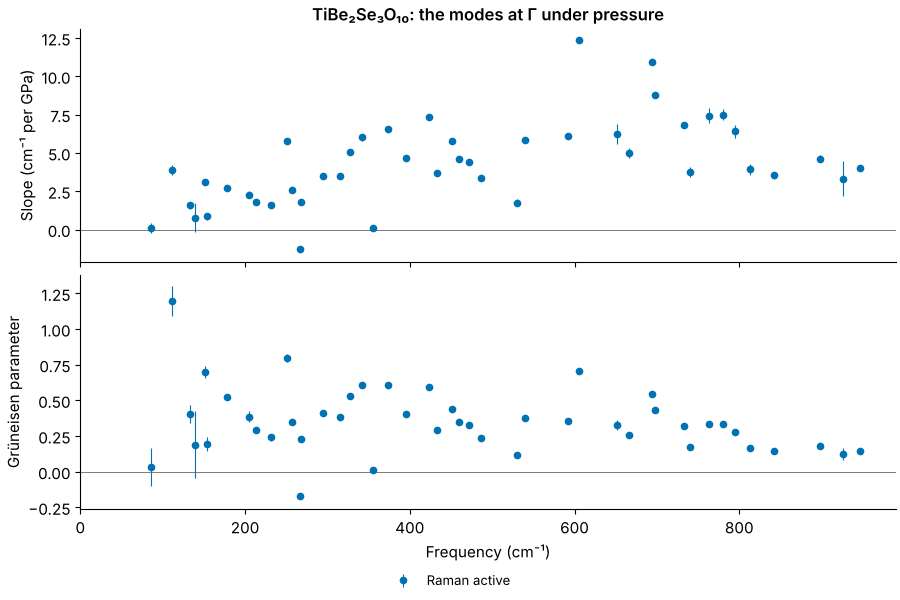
The slope with pressure (top) and the Grüneisen parameter (bottom) of each mode at Γ of polymorph S1 of TiBe2Se3O10. An error bar is half the difference between the slopes from squeezing and from stretching.

The error bars are numerical, and rounded up. They leave out the functional's own error, which is usually the larger, and all effects of temperature.


```
Our DFT code, r²SCAN+rVV10, the forces in the squeezed cell: 16 atoms (P1 at rest), 6×4×4 k-points, 500 eV, 3 s (median of 97 runs) on one NVIDIA H100 GPU
Our DFT code, r²SCAN+rVV10, the forces in the stretched cell: 16 atoms (P1 at rest), 6×4×4 k-points, 500 eV, 3 s (median of 97 runs) on one NVIDIA H100 GPU
```

## Optical properties of TiBe2Se3O10 in polymorph S1

It is one ordered structure, in space group P1.

#### Set-up

The cell has 16 atoms, and these vectors in Å, which fix the axes x, y and z and all fractional coordinates: a₁ = (4.5127, -0.0027, -0.0139); a₂ = (2.0658, 6.7133, -0.0053); a₃ = (1.5776, 2.8432, 6.9926). The ground state is that of r²SCAN+rVV10 in VASP, at 600 eV on a 6×4×4 mesh, with 94 valence electrons.

```
       N       E                     dE             d eps       ncg     rms          rms(c)
DAV:   1    -0.153023958827E+03   -0.15302E+03   -0.31993E+00 10382   0.267E+01    0.325E+00
DAV:   2    -0.152804727775E+03    0.21923E+00   -0.82164E-01 11678   0.185E+01    0.212E+00
DAV:   3    -0.152738317672E+03    0.66410E-01   -0.13468E-01 11382   0.764E+00    0.545E-01
DAV:   4    -0.152737163885E+03    0.11538E-02   -0.32305E-02 11926   0.182E+00    0.222E-01
DAV:   5    -0.152736921147E+03    0.24274E-03   -0.30732E-03 10662   0.696E-01    0.115E-01
DAV:   6    -0.152736907001E+03    0.14145E-04   -0.10882E-03 11892   0.378E-01    0.318E-02
DAV:   7    -0.152736921298E+03   -0.14296E-04   -0.12776E-04 10718   0.114E-01    0.171E-02
DAV:   8    -0.152736933688E+03   -0.12390E-04   -0.32548E-05  9192   0.534E-02    0.777E-03
DAV:   9    -0.152736936011E+03   -0.23228E-05   -0.30290E-06  4856   0.350E-02
   1 F= -.15273694E+03 E0= -.15273694E+03  d E =-.133061E-49
```

Its density was then held while many empty bands were found on other meshes. ε₂ is the sum of the squared dipoles of all the vertical transitions at each energy, integrated by tetrahedra, and ε₁ follows from it by the Kramers–Kronig relation. This treats electrons and holes as independent, so it has no excitons, no local fields and no transitions that need a phonon. These are the optical run's main settings.

```
ENCUT = 600
NBANDS = 122
ISMEAR = -5
SIGMA = 0.03
METAGGA = R2SCAN
LUSE_VDW = True
BPARAM = 11.95
CPARAM = 0.0093
ICHARG = 11
LOPTICS = True
OMEGAMAX = 120
NEDOS = 12001
CSHIFT = 1e-06
```

#### Convergence

On the 5×4×3 mesh VASP's real part begins with the static tensor:

```
  frequency dependent      REAL DIELECTRIC FUNCTION (independent particle, no local field effects) density-density
     E(ev)        X           Y           Z          XY          YZ          ZX
    0.000000    3.677342    3.676113    3.688212    0.043099   -0.014191   -0.151369
```

On the 7×5×4 mesh VASP's real part begins with the static tensor:

```
  frequency dependent      REAL DIELECTRIC FUNCTION (independent particle, no local field effects) density-density
     E(ev)        X           Y           Z          XY          YZ          ZX
    0.000000    3.684358    3.683788    3.696160    0.042687   -0.014946   -0.151165
```

| Mesh | Distinct points | Bands | Complete to (eV) | Least direct gap (eV) | ε₁(0) along x | Along y | Along z | Mean |
| --- | --- | --- | --- | --- | --- | --- | --- | --- |
| 5×4×3 | 31 | 124 | 28.3 | 3.872 | 3.677 | 3.676 | 3.688 | 3.681 |
| 7×5×4 | 71 | 128 | 29.12 | 3.853 | 3.684 | 3.684 | 3.696 | 3.688 |

A run is complete up to its top band's lowest level, measured from the valence top. VASP rounds the number of bands up to suit its processors, so two meshes can have unlike numbers. The finer mesh is the one used from here on. As a check, the static limit was also summed directly from the dipoles at the mesh's points, as ε = 1 + (8π e²/V) Σ w r²/ΔE, where r² is the squared dipole as a mean over x, y and z, with e² = 14.400 eV Å, V = 212.02 Å³ and w each point's weight with its spins. That gives 3.688, against 3.688 from VASP. Up to 26 eV, where both runs are complete, this sum is 3.623 on the coarser mesh and 3.623 on the finer. The table shows how this sum and the oscillator strengths build up with the transitions' energy.

| Up to (eV) | ε₁(0) so far | Electrons' worth of strength |
| --- | --- | --- |
| 4 | 1.005 | 0.01 |
| 5 | 1.213 | 0.69 |
| 6 | 1.576 | 2.39 |
| 7 | 1.959 | 4.88 |
| 8 | 2.262 | 7.48 |
| 9 | 2.491 | 10.02 |
| 10 | 2.646 | 12.16 |
| 11 | 2.785 | 14.51 |
| 12 | 2.912 | 17.10 |
| 14 | 3.114 | 22.34 |
| 16 | 3.260 | 27.37 |
| 18 | 3.392 | 33.22 |
| 20 | 3.484 | 38.26 |
| 22 | 3.548 | 42.65 |
| 24 | 3.594 | 46.33 |
| 26 | 3.623 | 49.07 |
| 28 | 3.643 | 51.36 |
| 30 | 3.658 | 53.23 |
| all | 3.688 | 59.38 |

A complete set of bands would give about the cell's 94 electrons, so 35 are missing, all in transitions above 29.12 eV. One electron's strength at the energy ΔE adds (4π e² ħ²/mV)/ΔE² = 6.50 eV²/ΔE² to the static permittivity. So the permittivity here is too low, by at most 35 × 6.50/29.12² = 0.27, and by less as far as those transitions lie higher.

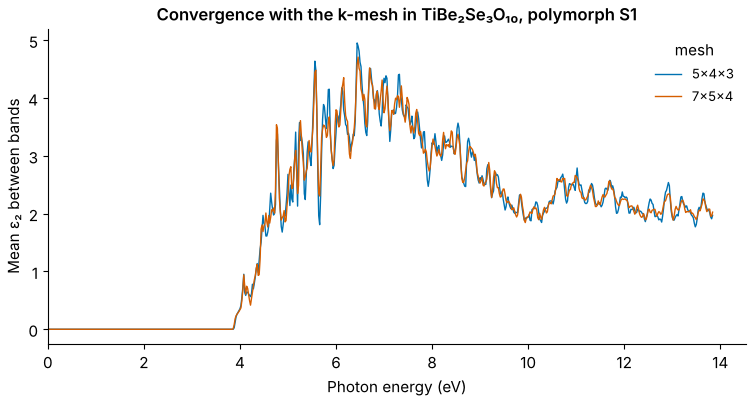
The mean ε₂ of transitions between bands on each k-mesh, as calculated, with no shift and no further smoothing.

#### The gap

The band edges were sought on the finer mesh and in a further run at the held density, at Γ and at the band edges' own points. These are VASP's levels in eV round the gap, where the edges and the least direct gap lie.

```
 k-point     2 :       0.0000   -0.2500    0.2500
  band No.  band energies     occupation
     46       1.0178      2.00000
     47       1.2647      2.00000
     48       5.1190      0.00000
     49       5.4941      0.00000
 k-point     3 :       0.0000    0.0000    0.5000
  band No.  band energies     occupation
     46       0.9816      2.00000
     47       1.2269      2.00000
     48       5.1047      0.00000
     49       5.4810      0.00000
 k-point     1 :       0.0000   -0.2000    0.2500
  band No.  band energies     occupation
     46       0.9942      2.00000
     47       1.2611      2.00000
     48       5.1146      0.00000
     49       5.4940      0.00000
```

So r²SCAN+rVV10 has the valence top at (0, -0.25, 0.25) and the conduction bottom at (0, 0, 0.5), and its gap is 5.1047 − 1.2647 = 3.840 eV. The least direct gap is 3.853 eV, at (0, -0.2, 0.25).

A semilocal functional tends to make gaps too narrow, so the levels were calculated again in the hybrid HSE06. A gap needs fewer k-points than a spectrum does. It was run at 500 eV on a 3×2×2 mesh, with the band edges' own points added at no weight where the mesh lacks them. r²SCAN was run first with the same settings and no rVV10, to give the starting orbitals and a gap to compare with.

```
 k-point     9 :       0.0000   -0.2500    0.2500
  band No.  band energies     occupation
     46       1.0287      2.00000
     47       1.2737      2.00000
     48       5.1339      0.00000
     49       5.5101      0.00000
 k-point     5 :       0.0000    0.0000    0.5000
  band No.  band energies     occupation
     46       0.9926      2.00000
     47       1.2364      2.00000
     48       5.1212      0.00000
     49       5.4957      0.00000
```

Its gap is 5.1212 − 1.2737 = 3.848 eV, and its least direct gap among these few points 3.860 eV. The hybrid then took these settings and cycles.

```
ENCUT = 500
NBANDS = 64
GGA = PE
LHFCALC = True
HFSCREEN = 0.20787
PRECFOCK = Fast
```

```
       N       E                     dE             d eps       ncg     rms          rms(c)
DAV:   1    -0.130269307155E+03   -0.13027E+03   -0.15542E+00  1728   0.150E+01    0.117E+00
DAV:   2    -0.130255504490E+03    0.13803E-01   -0.11710E-01  1904   0.310E+00    0.723E-01
DAV:   3    -0.130248597738E+03    0.69068E-02   -0.24030E-02  1872   0.212E+00    0.541E-01
DAV:   4    -0.130246954103E+03    0.16436E-02   -0.40955E-03  1968   0.639E-01    0.400E-01
DAV:   5    -0.130245437705E+03    0.15164E-02   -0.29708E-03  1952   0.433E-01    0.246E-01
DAV:   6    -0.130245149936E+03    0.28777E-03   -0.57676E-04  1248   0.208E-01    0.172E-01
DAV:   7    -0.130244958080E+03    0.19186E-03   -0.30514E-04  1008   0.186E-01    0.128E-01
DAV:   8    -0.130244887215E+03    0.70865E-04   -0.33499E-04  1232   0.127E-01
   1 F= -.13024489E+03 E0= -.13024489E+03  d E =-.542822E-50
```

These are its levels at every point that was run.

```
 k-point     1 :       0.0000    0.0000    0.0000
  band No.  band energies     occupation
     46       0.2510      2.00000
     47       0.5476      2.00000
     48       5.7281      0.00000
     49       6.2117      0.00000
 k-point     2 :       0.3333    0.0000    0.0000
  band No.  band energies     occupation
     46       0.2571      2.00000
     47       0.4694      2.00000
     48       5.8053      0.00000
     49       6.1570      0.00000
 k-point     3 :       0.0000    0.5000    0.0000
  band No.  band energies     occupation
     46       0.4164      2.00000
     47       0.6262      2.00000
     48       5.7159      0.00000
     49       6.0041      0.00000
 k-point     4 :       0.3333    0.5000    0.0000
  band No.  band energies     occupation
     46       0.1739      2.00000
     47       0.4577      2.00000
     48       5.7388      0.00000
     49       6.1754      0.00000
 k-point     5 :       0.0000    0.0000    0.5000
  band No.  band energies     occupation
     46       0.3409      2.00000
     47       0.5850      2.00000
     48       5.6826      0.00000
     49       5.9947      0.00000
 k-point     6 :       0.3333    0.0000    0.5000
  band No.  band energies     occupation
     46       0.1965      2.00000
     47       0.5219      2.00000
     48       5.7450      0.00000
     49       6.1696      0.00000
 k-point     7 :       0.0000    0.5000    0.5000
  band No.  band energies     occupation
     46       0.4028      2.00000
     47       0.4557      2.00000
     48       5.7829      0.00000
     49       6.2364      0.00000
 k-point     8 :       0.3333    0.5000    0.5000
  band No.  band energies     occupation
     46       0.1825      2.00000
     47       0.4654      2.00000
     48       5.8673      0.00000
     49       6.1863      0.00000
 k-point     9 :       0.0000   -0.2500    0.2500
  band No.  band energies     occupation
     46       0.3174      2.00000
     47       0.6366      2.00000
     48       5.7058      0.00000
     49       6.0118      0.00000
```

The valence top lies at (0, -0.25, 0.25) and the conduction bottom at (0, 0, 0.5), so the gap is 5.6826 − 0.6366 = 5.046 eV. Among these points the least direct gap is 5.069 eV, at (0, -0.25, 0.25). At the same settings the hybrid thus changes the gap by +1.199 eV. Those settings, with no rVV10, a lower cutoff and fewer points, take the gap from r²SCAN+rVV10's 3.840 to 3.848 eV, which no error bar here covers. Against the gap of the spectrum's own bands, HSE06's lies 5.0460 − 3.8400 = 1.2060 eV higher. Moving all their empty levels up by that puts their least direct gap at 3.853 + 1.206 = 5.06 eV.

For an error bar both were run again on a 2×2×2 mesh. First r²SCAN, then HSE06:

```
 k-point     9 :       0.0000   -0.2500    0.2500
  band No.  band energies     occupation
     46       1.0293      2.00000
     47       1.2727      2.00000
     48       5.1321      0.00000
     49       5.5084      0.00000
 k-point     5 :       0.0000    0.0000    0.5000
  band No.  band energies     occupation
     46       0.9927      2.00000
     47       1.2355      2.00000
     48       5.1194      0.00000
     49       5.4941      0.00000
```

```
 k-point     9 :       0.0000   -0.2500    0.2500
  band No.  band energies     occupation
     46       0.3089      2.00000
     47       0.6273      2.00000
     48       5.7073      0.00000
     49       6.0131      0.00000
 k-point     5 :       0.0000    0.0000    0.5000
  band No.  band energies     occupation
     46       0.3388      2.00000
     47       0.5821      2.00000
     48       5.6839      0.00000
     49       5.9970      0.00000
```

Here the gaps are 5.1194 − 1.2727 = 3.847 eV and 5.6839 − 0.6273 = 5.057 eV, so the hybrid's change is +1.210 eV. HSE06's gaps on the two meshes differ by |5.0460 − 5.0566| = 0.0106 eV.

Heavy atoms' orbitals make up part of the band edges, so r²SCAN was also run with spinors and spin–orbit coupling, self-consistently on a 3×2×2 mesh with the band edges' own points added. Without the coupling it gave edges that are already printed above. These are the edges with it, where each level holds one electron.

```
 k-point    13 :       0.0000   -0.2500    0.2500
  band No.  band energies     occupation
     91       1.0272      1.00000
     92       1.0291      1.00000
     93       1.2705      1.00000
     94       1.2758      1.00000
     95       5.1307      0.00000
     96       5.1339      0.00000
     97       5.5001      0.00000
     98       5.5157      0.00000
 k-point     7 :       0.0000    0.0000    0.5000
  band No.  band energies     occupation
     91       0.9921      1.00000
     92       0.9921      1.00000
     93       1.2358      1.00000
     94       1.2358      1.00000
     95       5.1195      0.00000
     96       5.1195      0.00000
     97       5.4931      0.00000
     98       5.4931      0.00000
```

The gap goes from 5.1212 − 1.2737 = 3.848 eV to 5.1195 − 1.2758 = 3.844 eV, a change of -0.004 eV. Added to HSE06's gap, that gives 5.04 eV. The spectrum below leaves the coupling out.

#### Which transitions are allowed

A transition's oscillator strength along an axis is f = ΔE |r|² / (ħ²/2m), with r the dipole between its two states, read from VASP's file WAVEDER. It is added up over degenerate levels, for one spin. ħ²/2m is 3.810 eV Å². Here and below, physical constants are CODATA's. V1 is the highest filled band and C1 the lowest empty one. Here a transition counts as allowed if f reaches 0.05 along some axis, as forbidden if it stays under 0.001, and as weak in between. These are the lowest at the points of the further run, among those from at most the 11 highest filled bands to at most the 7 lowest empty ones, with r²SCAN+rVV10's own energies.

At (0, -0.2, 0.25):

| ΔE (eV) | From | To | r² along x, y, z (Å²) | f along x | f along y | f along z | Kind |
| --- | --- | --- | --- | --- | --- | --- | --- |
| 3.854 | V1 (O p 79% and Se p 10%) | C1 (Ti d 79%) | 0.0273, 0.0070, 0.0443 | 0.0277 | 0.0070 | 0.0448 | weak |
| 4.120 | V2 (O p 87%) | C1 (Ti d 79%) | 0.1340, 0.0061, 0.0029 | 0.1449 | 0.0066 | 0.0032 | allowed |
| 4.233 | V1 (O p 79% and Se p 10%) | C2 (Ti d 69% and O p 15%) | 0.0001, 0.0323, 0.0068 | 0.0001 | 0.0359 | 0.0075 | weak |
| 4.355 | V3 (O p 87%) | C1 (Ti d 79%) | 0.0344, 0.0255, 0.0000 | 0.0394 | 0.0291 | 0.0000 | weak |
| 4.472 | V4 (O p 86%) | C1 (Ti d 79%) | 0.0288, 0.0024, 0.0197 | 0.0338 | 0.0029 | 0.0231 | weak |
| 4.500 | V2 (O p 87%) | C2 (Ti d 69% and O p 15%) | 0.0005, 0.0132, 0.0164 | 0.0006 | 0.0156 | 0.0194 | weak |
| 4.523 | V1 (O p 79% and Se p 10%) | C3 (Ti d 76% and O p 15%) | 0.0362, 0.0642, 0.0270 | 0.0430 | 0.0762 | 0.0320 | allowed |
| 4.676 | V5 (O p 90%) | C1 (Ti d 79%) | 0.0177, 0.0017, 0.0028 | 0.0217 | 0.0021 | 0.0035 | weak |
| 4.732 | V6 (O p 89%) | C1 (Ti d 79%) | 0.0135, 0.0129, 0.0156 | 0.0168 | 0.0160 | 0.0194 | weak |
| 4.735 | V3 (O p 87%) | C2 (Ti d 69% and O p 15%) | 0.0343, 0.0731, 0.0606 | 0.0427 | 0.0909 | 0.0753 | allowed |
| 4.790 | V2 (O p 87%) | C3 (Ti d 76% and O p 15%) | 0.0041, 0.0323, 0.0077 | 0.0052 | 0.0407 | 0.0097 | weak |
| 4.851 | V4 (O p 86%) | C2 (Ti d 69% and O p 15%) | 0.0137, 0.0300, 0.0396 | 0.0175 | 0.0381 | 0.0505 | allowed |

At (0, -0.25, 0.25):

| ΔE (eV) | From | To | r² along x, y, z (Å²) | f along x | f along y | f along z | Kind |
| --- | --- | --- | --- | --- | --- | --- | --- |
| 3.854 | V1 (O p 79% and Se p 10%) | C1 (Ti d 79%) | 0.0294, 0.0043, 0.0438 | 0.0298 | 0.0043 | 0.0443 | weak |
| 4.101 | V2 (O p 87%) | C1 (Ti d 79%) | 0.1150, 0.0053, 0.0033 | 0.1238 | 0.0057 | 0.0035 | allowed |
| 4.229 | V1 (O p 79% and Se p 10%) | C2 (Ti d 69% and O p 15%) | 0.0002, 0.0262, 0.0059 | 0.0003 | 0.0291 | 0.0065 | weak |
| 4.329 | V3 (O p 89%) | C1 (Ti d 79%) | 0.0476, 0.0224, 0.0000 | 0.0541 | 0.0254 | 0.0000 | allowed |
| 4.476 | V2 (O p 87%) | C2 (Ti d 69% and O p 15%) | 0.0006, 0.0111, 0.0170 | 0.0007 | 0.0131 | 0.0199 | weak |
| 4.494 | V4 (O p 85%) | C1 (Ti d 79%) | 0.0304, 0.0016, 0.0189 | 0.0359 | 0.0019 | 0.0223 | weak |
| 4.531 | V1 (O p 79% and Se p 10%) | C3 (Ti d 76% and O p 15%) | 0.0424, 0.0552, 0.0279 | 0.0504 | 0.0657 | 0.0332 | allowed |
| 4.674 | V5 (O p 90%) | C1 (Ti d 79%) | 0.0201, 0.0046, 0.0059 | 0.0247 | 0.0056 | 0.0072 | weak |
| 4.704 | V3 (O p 89%) | C2 (Ti d 69% and O p 15%) | 0.0312, 0.0583, 0.0607 | 0.0386 | 0.0720 | 0.0749 | allowed |
| 4.760 | V6 (O p 90%) | C1 (Ti d 79%) | 0.0119, 0.0088, 0.0105 | 0.0149 | 0.0110 | 0.0131 | weak |
| 4.778 | V2 (O p 87%) | C3 (Ti d 76% and O p 15%) | 0.0034, 0.0534, 0.0054 | 0.0042 | 0.0670 | 0.0067 | allowed |
| 4.869 | V4 (O p 85%) | C2 (Ti d 69% and O p 15%) | 0.0116, 0.0443, 0.0518 | 0.0148 | 0.0566 | 0.0662 | allowed |

At (0, 0, 0.5):

| ΔE (eV) | From | To | r² along x, y, z (Å²) | f along x | f along y | f along z | Kind |
| --- | --- | --- | --- | --- | --- | --- | --- |
| 3.878 | V1 (O p 81%) | C1 (Ti d 78% and O p 10%) | 0.0401, 0.0113, 0.0372 | 0.0408 | 0.0115 | 0.0378 | weak |
| 4.123 | V2 (O p 78% and Se p 12%) | C1 (Ti d 78% and O p 10%) | 0.0837, 0.0377, 0.0125 | 0.0906 | 0.0408 | 0.0135 | allowed |
| 4.254 | V1 (O p 81%) | C2 (Ti d 68% and O p 14%) | 0.0005, 0.0005, 0.0141 | 0.0006 | 0.0006 | 0.0157 | weak |
| 4.336 | V3 (O p 88%) | C1 (Ti d 78% and O p 10%) | 0.1014, 0.0363, 0.0002 | 0.1154 | 0.0413 | 0.0003 | allowed |
| 4.485 | V4 (O p 93%) | C1 (Ti d 78% and O p 10%) | 0.0155, 0.0075, 0.0043 | 0.0183 | 0.0088 | 0.0050 | weak |
| 4.499 | V2 (O p 78% and Se p 12%) | C2 (Ti d 68% and O p 14%) | 0.0005, 0.1173, 0.0021 | 0.0006 | 0.1385 | 0.0025 | allowed |
| 4.527 | V1 (O p 81%) | C3 (Ti d 74% and O p 15%) | 0.0324, 0.0943, 0.0211 | 0.0386 | 0.1120 | 0.0251 | allowed |
| 4.688 | V5 (O p 92%) | C1 (Ti d 78% and O p 10%) | 0.0102, 0.0001, 0.0000 | 0.0126 | 0.0001 | 0.0001 | weak |
| 4.712 | V3 (O p 88%) | C2 (Ti d 68% and O p 14%) | 0.0160, 0.0975, 0.0198 | 0.0198 | 0.1206 | 0.0245 | allowed |
| 4.717 | V6 (O p 90%) | C1 (Ti d 78% and O p 10%) | 0.0316, 0.0130, 0.0042 | 0.0392 | 0.0161 | 0.0053 | weak |
| 4.772 | V2 (O p 78% and Se p 12%) | C3 (Ti d 74% and O p 15%) | 0.0265, 0.0047, 0.0235 | 0.0332 | 0.0059 | 0.0295 | weak |
| 4.809 | V7 (O p 91%) | C1 (Ti d 78% and O p 10%) | 0.0007, 0.0006, 0.0001 | 0.0009 | 0.0007 | 0.0001 | forbidden |

At Γ:

| ΔE (eV) | From | To | r² along x, y, z (Å²) | f along x | f along y | f along z | Kind |
| --- | --- | --- | --- | --- | --- | --- | --- |
| 3.965 | V1 (O p 78% and Se p 11%) | C1 (Ti d 81%) | 0.0000, 0.0065, 0.0109 | 0.0000 | 0.0068 | 0.0113 | weak |
| 4.153 | V2 (O p 92%) | C1 (Ti d 81%) | 0.1882, 0.0008, 0.0075 | 0.2052 | 0.0009 | 0.0082 | allowed |
| 4.423 | V3 (O p 78% and Se p 10%) | C1 (Ti d 81%) | 0.0054, 0.0033, 0.0003 | 0.0063 | 0.0038 | 0.0003 | weak |
| 4.480 | V1 (O p 78% and Se p 11%) | C2 (Ti d 75% and O p 13%) | 0.0003, 0.0641, 0.0013 | 0.0004 | 0.0754 | 0.0015 | allowed |
| 4.545 | V4 (O p 92%) | C1 (Ti d 81%) | 0.0216, 0.0000, 0.0394 | 0.0258 | 0.0001 | 0.0470 | weak |
| 4.586 | V1 (O p 78% and Se p 11%) | C3 (Ti d 73% and O p 17%) | 0.0105, 0.1177, 0.0551 | 0.0126 | 0.1417 | 0.0664 | allowed |
| 4.586 | V5 (O p 93%) | C1 (Ti d 81%) | 0.0108, 0.0012, 0.0024 | 0.0130 | 0.0014 | 0.0029 | weak |
| 4.668 | V2 (O p 92%) | C2 (Ti d 75% and O p 13%) | 0.0007, 0.0069, 0.0592 | 0.0008 | 0.0084 | 0.0725 | allowed |
| 4.768 | V6 (O p 88%) | C1 (Ti d 81%) | 0.0147, 0.0071, 0.0355 | 0.0184 | 0.0089 | 0.0444 | weak |
| 4.774 | V2 (O p 92%) | C3 (Ti d 73% and O p 17%) | 0.0005, 0.0006, 0.0211 | 0.0007 | 0.0008 | 0.0264 | weak |
| 4.905 | V7 (O p 92%) | C1 (Ti d 81%) | 0.0084, 0.0073, 0.0031 | 0.0108 | 0.0093 | 0.0040 | weak |
| 4.938 | V3 (O p 78% and Se p 10%) | C2 (Ti d 75% and O p 13%) | 0.0210, 0.0070, 0.0954 | 0.0272 | 0.0090 | 0.1236 | allowed |

The lowest transition, at (0, -0.2, 0.25), goes from O p 79% and Se p 10% to Ti d 79%. It is weak, with f = 0.045 along z. The lowest allowed one at the points listed lies 0.247 eV higher, at (0, -0.25, 0.25).

#### The spectrum

These are rows of VASP's imaginary part, every 0.1 eV and then every 0.5, on the 7×5×4 mesh, from just under the gap, before any shift.

```
  frequency dependent IMAGINARY DIELECTRIC FUNCTION (independent particle, no local field effects) density-density
     E(ev)      X         Y         Z        XY        YZ        ZX
    3.600000    0.000000    0.000000    0.000000    0.000000    0.000000    0.000000
    3.700000    0.000000    0.000000    0.000000    0.000000    0.000000    0.000000
    3.800000    0.000000    0.000000    0.000000    0.000000    0.000000    0.000000
    3.900000    0.271162    0.037876    0.251414   -0.027522   -0.038902    0.166929
    4.000000    0.482608    0.095685    0.431905   -0.030745   -0.069278    0.018544
    4.100000    1.103615    0.200790    0.656711    0.121407   -0.230988   -0.158725
    4.200000    1.147662    0.173787    0.175486    0.081080   -0.041554    0.064836
    4.300000    1.547168    0.482058    0.501207   -0.250127   -0.102196    0.139341
    4.400000    1.215987    0.780864    0.708003   -0.316371   -0.369408    0.372751
    4.500000    2.178235    1.614244    1.607007   -0.134843   -0.449594   -0.381251
    4.600000    2.029675    2.463984    1.744134    0.720704   -0.812044   -0.955311
    4.700000    1.577603    1.535799    3.112223    0.042408   -0.258079   -0.336991
    4.800000    1.623950    3.103968    3.791642    0.113954   -1.269938    0.299418
    4.900000    1.090783    1.958727    2.777116    0.334046   -1.400321   -0.323512
    5.000000    1.594757    2.429100    2.871705    0.592625   -1.360532   -0.370133
    5.100000    1.844348    2.486894    2.910961    0.558147   -0.836896   -0.733599
    5.200000    2.051102    2.402732    2.477218    0.710007   -0.469522   -0.411580
    5.300000    2.850850    3.446826    2.958941    1.223852   -0.431597   -0.729414
    5.400000    2.130320    3.068189    3.097931    0.432676    0.666496   -0.044358
    5.500000    2.365941    4.115952    3.480192    0.297759    0.462528    0.181421
    5.600000    2.970136    4.510997    3.937725    0.249727    0.542547   -0.046304
    5.700000    3.675420    3.423387    2.962569    0.077918   -0.050155   -0.699551
    5.800000    3.807103    2.979274    3.054665   -0.224023    0.530708   -0.811453
    5.900000    3.385553    3.073942    2.859059    0.159010    0.080240    0.125355
    6.000000    3.841269    3.929479    3.553299    0.249109    0.157624    0.382158
    6.100000    3.444224    4.247856    3.715817    0.289845   -0.032168   -0.090863
    6.200000    3.703953    3.763181    3.506611   -0.117579    0.218816   -0.207137
    6.300000    3.050909    3.033153    2.675057   -0.355552    0.311453   -0.392776
    6.400000    4.049098    3.495403    3.581436   -0.353988    0.909303   -0.818220
    6.500000    5.706820    3.507630    4.329251   -0.354655    0.787819   -1.278303
    6.600000    4.418256    3.791215    3.872521   -0.636682    0.711292   -0.379598
    6.700000    5.068330    4.654777    4.133497   -0.978461    1.144884   -0.681478
    6.800000    3.967942    3.222842    4.330847   -0.737255    0.481499    0.053768
    6.900000    3.915728    3.827200    3.567508   -0.830726    0.654929   -0.342688
    7.000000    3.510720    3.393865    4.186940   -0.747794    0.262720   -0.526590
    7.100000    3.172146    3.215759    4.430884   -0.507322    0.237336   -0.529046
    7.200000    3.930698    3.518612    3.740978   -0.493572    0.193861   -0.284279
    7.300000    4.193833    3.568046    4.386022   -0.880828    0.274973   -0.507007
    7.400000    3.513350    3.699153    3.904630   -0.543217    0.617630   -0.667209
    7.500000    3.805615    3.619361    4.314246   -0.315615    0.245007   -1.117505
    7.600000    3.277944    3.825700    3.518266   -0.275526    0.123609   -0.786450
    7.700000    3.611978    3.706928    3.507360   -0.097977    0.090158   -0.646277
    7.800000    3.582155    3.075475    2.948487    0.024597    0.185048   -0.443946
    7.900000    3.348467    2.659464    2.691461   -0.004927    0.380200   -0.317741
    8.000000    3.495576    2.985003    3.086787    0.292078    0.244738   -0.191259
    8.100000    3.054698    2.944086    2.968851    0.269971    0.042326   -0.215685
    8.200000    3.005798    3.113762    2.921333    0.138608    0.270583    0.093969
    8.300000    3.314487    3.385647    2.953350    0.129432    0.159927   -0.034849
    8.400000    3.031062    4.262452    2.909086    0.168735    0.248797    0.001889
    8.500000    2.877117    4.001477    2.636103    0.266508    0.048702   -0.082820
    8.600000    3.005715    3.353104    2.155108    0.382310    0.026092    0.177290
    8.700000    3.025653    3.253026    1.974237    0.407133    0.168011   -0.089080
    8.800000    3.076185    3.444145    2.982896    0.334247   -0.203696   -0.071374
    8.900000    2.857986    3.005656    3.249319    0.179777    0.230455   -0.350881
    9.000000    2.916832    2.541768    2.125326    0.206433    0.051544   -0.366243
    9.100000    2.790562    2.739971    2.065813   -0.013794    0.133816   -0.450035
    9.200000    2.903783    2.858409    2.506689    0.001719    0.238033   -0.483230
    9.300000    2.714322    2.834014    2.702892   -0.049910    0.184551   -0.374824
    9.400000    2.154097    2.340481    2.511653    0.089049    0.157172   -0.029658
    9.500000    2.104606    2.798635    2.397210    0.058359    0.105635    0.109039
    9.600000    2.042033    2.439133    2.087068    0.016319   -0.028268   -0.081383
    9.700000    2.253948    2.213170    1.836924    0.319995    0.062142   -0.307255
    9.800000    2.346821    2.039215    1.933087    0.095453    0.017114   -0.035549
    9.900000    2.138964    2.211978    1.763883    0.169613    0.174113   -0.094376
   10.000000    2.020322    1.914789    1.875365    0.211057    0.074167    0.130586
   10.100000    2.182615    1.827260    2.202621    0.271647   -0.041922    0.113627
   10.200000    1.707914    2.123205    1.878932    0.305406   -0.013493    0.054577
   10.300000    1.980294    1.876309    2.092680    0.065816   -0.040177   -0.038346
   10.400000    1.808752    2.014118    2.286796   -0.046988   -0.182465   -0.083326
   10.500000    2.029818    2.147538    2.574991    0.110349   -0.368927    0.051244
   10.600000    2.560548    2.599293    2.730111    0.190278   -0.179939   -0.138496
   10.700000    2.431447    2.602954    2.635509   -0.193820   -0.253261   -0.165742
   10.800000    2.357425    2.307394    2.343226    0.019845   -0.217885   -0.192243
   10.900000    2.644103    2.423146    2.467050   -0.106131   -0.195721   -0.006354
   11.000000    3.042026    2.320754    2.616261   -0.085673   -0.117533   -0.052883
   11.100000    2.552931    2.175508    2.393508   -0.022904   -0.037920    0.106169
   11.200000    2.359375    2.092169    2.285942    0.171407   -0.011574    0.115639
   11.300000    2.615773    2.232050    2.639097    0.108113   -0.213815    0.124968
   11.400000    2.032887    2.051757    2.240285    0.108558   -0.113234   -0.007862
   11.500000    2.126219    1.977010    2.341905    0.206603   -0.179395   -0.032287
   11.600000    2.146633    2.175257    2.521971    0.282832   -0.168544    0.037175
   11.700000    2.727465    2.159759    2.869378    0.292585   -0.411089    0.251007
   11.800000    2.290494    1.934976    2.605178    0.198586   -0.372526    0.134032
   11.900000    2.149561    1.968734    2.284366    0.231440   -0.205369    0.154507
   12.000000    2.208888    2.072939    2.472125    0.327266   -0.233009    0.013857
   12.100000    2.107641    1.856688    2.305956    0.221896   -0.083580    0.014519
   12.200000    2.127432    1.880583    2.092765    0.229672   -0.090978   -0.074931
   12.300000    2.265429    1.911934    2.073545    0.208960   -0.057427    0.117404
   12.400000    2.274275    1.917103    1.834001    0.257917    0.059525    0.099690
   12.500000    2.244349    2.028967    1.996172    0.233924    0.108529    0.311266
   12.600000    2.293211    1.907211    2.024432    0.244559   -0.029594    0.292514
   12.700000    2.426494    1.832476    1.763527    0.103229   -0.066931   -0.002262
   12.800000    2.521235    1.867092    1.808625    0.125572   -0.004309    0.079451
   12.900000    2.822346    1.989024    2.187988   -0.178829   -0.203877    0.263718
   13.000000    2.509784    1.663673    1.758380   -0.295412   -0.104466    0.246241
   13.100000    2.398056    1.895321    1.959545   -0.280921    0.064350   -0.009852
   13.200000    2.458899    1.921324    2.308577   -0.280469   -0.085168    0.160765
   13.300000    2.255678    1.690640    2.189432   -0.085069   -0.024950    0.062666
   13.400000    2.062862    1.771765    2.149563   -0.064428   -0.055071   -0.041133
   13.500000    1.983550    1.798854    1.902830   -0.150578   -0.101995    0.071207
   13.600000    2.279487    1.964486    2.128729    0.001231   -0.143020    0.019325
   13.700000    2.193891    2.061565    2.013922    0.124241   -0.153559   -0.105656
   13.800000    1.875723    1.903948    2.055814    0.131933   -0.150393    0.017652
   14.000000    1.745348    1.803495    1.697172    0.397983   -0.012832    0.032885
   14.500000    1.595155    1.818579    1.740460    0.075983   -0.013998   -0.094024
   15.000000    1.630465    1.674079    1.364820   -0.013635   -0.080230    0.000529
   15.500000    1.556866    1.568804    1.450125    0.033786   -0.045090   -0.035807
   16.000000    1.687816    1.771589    1.653141   -0.031278    0.178158   -0.054721
   16.500000    1.803016    1.969633    2.058774    0.114304    0.134168   -0.036137
   17.000000    1.706321    1.845479    1.685626    0.139256    0.111314   -0.095684
   17.500000    1.791480    1.765719    1.635301    0.078702    0.051405    0.035230
   18.000000    1.526224    1.567085    1.562018    0.017860    0.057923   -0.057973
   18.500000    1.407565    1.511177    1.410420    0.059482    0.080981   -0.002965
   19.000000    1.234410    1.455437    1.332854   -0.006836    0.053679    0.039388
   19.500000    1.216424    1.433709    1.347572   -0.048355   -0.004885    0.011438
   20.000000    0.979828    1.109303    1.114714   -0.031728    0.009691    0.000421
   20.500000    0.992584    1.016654    1.139303    0.011315   -0.001006    0.023911
   21.000000    0.958192    0.943620    1.014802   -0.005775   -0.064295    0.017721
   21.500000    1.202135    1.097345    1.190736   -0.187787    0.051374   -0.002953
   22.000000    1.000095    0.949872    1.008510   -0.040832    0.025971    0.035969
   22.500000    0.912433    0.851142    0.971882   -0.024746    0.024348    0.016829
   23.000000    0.836799    0.781398    0.833843   -0.009298    0.053797    0.021362
   23.500000    0.721629    0.691167    0.740693   -0.009282   -0.015253   -0.002117
```

Every transition under 30 eV was moved up by the 1.206 eV that brings the gap to HSE06's, with its dipole kept, and ε₁ was found again. That takes the mean static permittivity from 3.69 to 3.35, with principal values from 3.22 to 3.49.

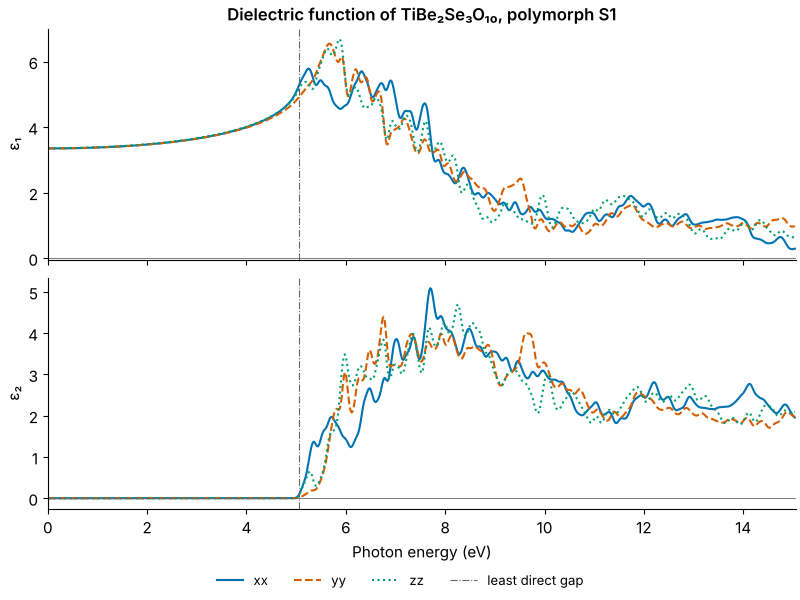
The real (top) and imaginary (bottom) diagonal parts of the dielectric tensor from independent transitions in r²SCAN+rVV10, moved up by 1.21 eV to HSE06's gap, smoothed by 0.05 eV.

The table gives the tensor that results, in the axes above, each value as a mean over 0.02 eV. The complex index is n + ik = √ε, the absorption coefficient is α = 4πk/λ, and the reflectance face on is |(√ε − 1)/(√ε + 1)|². In the table n, k and α are those of the mean of the tensor's diagonal, and R is the mean over its three principal polarisations.

| Energy (eV) | ε₁ xx | ε₁ yy | ε₁ zz | ε₁ xy | ε₁ xz | ε₁ yz | ε₂ xx | ε₂ yy | ε₂ zz | ε₂ xy | ε₂ xz | ε₂ yz | n | k | α (1/µm) | R (%) |
| --- | --- | --- | --- | --- | --- | --- | --- | --- | --- | --- | --- | --- | --- | --- | --- | --- |
| 0.0 | 3.35 | 3.35 | 3.36 | 0.04 | -0.13 | -0.01 | 0.00 | 0.00 | 0.00 | 0.00 | 0.00 | 0.00 | 1.831 | 0.000 | 0.00 | 8.6 |
| 0.5 | 3.36 | 3.36 | 3.37 | 0.04 | -0.13 | -0.01 | 0.00 | 0.00 | 0.00 | 0.00 | 0.00 | 0.00 | 1.833 | 0.000 | 0.00 | 8.6 |
| 1.0 | 3.38 | 3.38 | 3.39 | 0.04 | -0.13 | -0.01 | 0.00 | 0.00 | 0.00 | 0.00 | 0.00 | 0.00 | 1.839 | 0.000 | 0.00 | 8.7 |
| 1.5 | 3.42 | 3.41 | 3.42 | 0.04 | -0.13 | -0.01 | 0.00 | 0.00 | 0.00 | 0.00 | 0.00 | 0.00 | 1.849 | 0.000 | 0.00 | 8.9 |
| 2.0 | 3.47 | 3.47 | 3.48 | 0.04 | -0.14 | -0.01 | 0.00 | 0.00 | 0.00 | 0.00 | 0.00 | 0.00 | 1.864 | 0.000 | 0.00 | 9.1 |
| 2.5 | 3.55 | 3.54 | 3.56 | 0.04 | -0.14 | -0.02 | 0.00 | 0.00 | 0.00 | 0.00 | 0.00 | 0.00 | 1.884 | 0.000 | 0.00 | 9.4 |
| 3.0 | 3.65 | 3.65 | 3.66 | 0.04 | -0.15 | -0.02 | 0.00 | 0.00 | 0.00 | 0.00 | 0.00 | 0.00 | 1.912 | 0.000 | 0.00 | 9.8 |
| 3.5 | 3.79 | 3.79 | 3.81 | 0.05 | -0.16 | -0.03 | 0.00 | 0.00 | 0.00 | 0.00 | 0.00 | 0.00 | 1.949 | 0.000 | 0.00 | 10.3 |
| 4.0 | 4.00 | 3.98 | 4.02 | 0.06 | -0.18 | -0.05 | 0.00 | 0.00 | 0.00 | 0.00 | 0.00 | 0.00 | 2.000 | 0.000 | 0.00 | 11.1 |
| 4.1 | 4.05 | 4.03 | 4.07 | 0.06 | -0.18 | -0.05 | 0.00 | 0.00 | 0.00 | 0.00 | 0.00 | 0.00 | 2.013 | 0.000 | 0.00 | 11.3 |
| 4.2 | 4.11 | 4.09 | 4.12 | 0.06 | -0.19 | -0.06 | 0.00 | 0.00 | 0.00 | 0.00 | 0.00 | 0.00 | 2.026 | 0.000 | 0.00 | 11.5 |
| 4.3 | 4.17 | 4.15 | 4.19 | 0.06 | -0.19 | -0.07 | 0.00 | 0.00 | 0.00 | 0.00 | 0.00 | 0.00 | 2.041 | 0.000 | 0.00 | 11.7 |
| 4.4 | 4.24 | 4.21 | 4.25 | 0.06 | -0.20 | -0.07 | 0.00 | 0.00 | 0.00 | 0.00 | 0.00 | 0.00 | 2.058 | 0.000 | 0.00 | 12.0 |
| 4.5 | 4.32 | 4.28 | 4.33 | 0.07 | -0.20 | -0.08 | 0.00 | 0.00 | 0.00 | 0.00 | 0.00 | 0.00 | 2.076 | 0.000 | 0.00 | 12.2 |
| 4.6 | 4.41 | 4.36 | 4.42 | 0.07 | -0.21 | -0.09 | 0.00 | 0.00 | 0.00 | 0.00 | 0.00 | 0.00 | 2.097 | 0.000 | 0.00 | 12.5 |
| 4.7 | 4.52 | 4.45 | 4.52 | 0.07 | -0.22 | -0.11 | 0.00 | 0.00 | 0.00 | 0.00 | 0.00 | 0.00 | 2.120 | 0.000 | 0.00 | 12.9 |
| 4.8 | 4.65 | 4.55 | 4.63 | 0.08 | -0.22 | -0.12 | 0.00 | 0.00 | 0.00 | 0.00 | 0.00 | 0.00 | 2.147 | 0.000 | 0.00 | 13.3 |
| 4.9 | 4.81 | 4.66 | 4.78 | 0.08 | -0.23 | -0.15 | 0.00 | 0.00 | 0.00 | 0.00 | 0.00 | 0.00 | 2.180 | 0.000 | 0.00 | 13.8 |
| 5.0 | 5.04 | 4.81 | 4.98 | 0.08 | -0.22 | -0.18 | 0.00 | 0.00 | 0.00 | 0.00 | 0.00 | 0.00 | 2.223 | 0.000 | 0.00 | 14.4 |
| 5.1 | 5.49 | 5.00 | 5.35 | 0.07 | -0.19 | -0.25 | 0.22 | 0.03 | 0.21 | -0.02 | 0.14 | -0.03 | 2.299 | 0.033 | 1.71 | 15.5 |
| 5.2 | 5.68 | 5.18 | 5.38 | 0.14 | -0.45 | -0.26 | 0.47 | 0.09 | 0.42 | -0.03 | 0.03 | -0.07 | 2.328 | 0.070 | 3.71 | 15.9 |
| 5.3 | 5.66 | 5.32 | 4.94 | 0.15 | -0.08 | -0.20 | 1.27 | 0.24 | 0.91 | 0.13 | -0.31 | -0.27 | 2.310 | 0.174 | 9.35 | 16.0 |
| 5.4 | 4.91 | 5.62 | 5.46 | 0.00 | -0.28 | -0.25 | 1.24 | 0.18 | 0.18 | 0.09 | 0.08 | -0.04 | 2.311 | 0.115 | 6.28 | 15.9 |
| 5.5 | 5.60 | 6.04 | 5.95 | -0.19 | -0.15 | -0.47 | 1.53 | 0.46 | 0.49 | -0.22 | 0.11 | -0.09 | 2.427 | 0.170 | 9.50 | 17.6 |
| 5.6 | 5.16 | 6.45 | 6.47 | 0.33 | -0.43 | -0.70 | 1.32 | 0.78 | 0.73 | -0.35 | 0.38 | -0.36 | 2.463 | 0.191 | 10.84 | 18.1 |
| 5.7 | 4.97 | 6.61 | 6.06 | 0.80 | -1.21 | -0.08 | 2.11 | 1.57 | 1.60 | -0.14 | -0.30 | -0.51 | 2.452 | 0.359 | 20.73 | 18.5 |
| 5.8 | 4.68 | 6.11 | 6.29 | 0.40 | -0.39 | -0.24 | 1.82 | 2.32 | 1.59 | 0.66 | -0.77 | -0.76 | 2.419 | 0.395 | 23.20 | 18.3 |
| 5.9 | 4.32 | 5.92 | 6.97 | 0.24 | -0.03 | -0.44 | 1.64 | 1.61 | 3.00 | 0.03 | -0.36 | -0.25 | 2.433 | 0.428 | 25.60 | 18.4 |
| 6.0 | 4.61 | 4.32 | 4.80 | 0.37 | -0.60 | -0.25 | 1.61 | 3.50 | 4.00 | 0.13 | 0.35 | -1.32 | 2.245 | 0.677 | 41.15 | 18.5 |
| 6.1 | 4.94 | 5.27 | 5.11 | 0.44 | -0.57 | -0.02 | 1.12 | 1.95 | 2.78 | 0.33 | -0.34 | -1.38 | 2.299 | 0.424 | 26.22 | 17.2 |
| 6.2 | 5.37 | 6.23 | 5.45 | 0.43 | -0.50 | 0.13 | 1.60 | 2.37 | 2.83 | 0.60 | -0.38 | -1.33 | 2.429 | 0.467 | 29.35 | 19.1 |
| 6.3 | 5.98 | 5.05 | 4.75 | 0.29 | -0.72 | 1.55 | 1.74 | 2.58 | 3.02 | 0.50 | -0.65 | -0.95 | 2.352 | 0.520 | 33.20 | 19.0 |
| 6.4 | 5.19 | 5.46 | 4.38 | 0.27 | -0.11 | 1.09 | 2.28 | 2.54 | 2.58 | 0.82 | -0.49 | -0.57 | 2.302 | 0.536 | 34.78 | 17.9 |
| 6.5 | 4.80 | 4.46 | 4.42 | -0.58 | 0.25 | 1.62 | 2.87 | 3.58 | 2.95 | 1.26 | -0.75 | -0.45 | 2.246 | 0.698 | 45.98 | 19.7 |
| 6.6 | 5.15 | 5.03 | 5.08 | -0.69 | 0.48 | 1.46 | 2.15 | 3.09 | 3.07 | 0.48 | -0.11 | 0.59 | 2.333 | 0.594 | 39.75 | 18.7 |
| 6.7 | 5.36 | 5.37 | 4.71 | -0.78 | -0.19 | 0.85 | 2.34 | 3.89 | 3.42 | 0.30 | 0.16 | 0.47 | 2.369 | 0.680 | 46.15 | 19.8 |
| 6.8 | 4.57 | 2.82 | 3.03 | -0.56 | -0.44 | 0.12 | 3.18 | 4.73 | 4.11 | 0.26 | -0.06 | 0.58 | 2.094 | 0.956 | 65.90 | 20.7 |
| 6.9 | 5.82 | 4.25 | 4.60 | -0.69 | -0.64 | 0.60 | 3.45 | 3.24 | 2.78 | 0.12 | -0.64 | -0.07 | 2.314 | 0.682 | 47.68 | 19.1 |
| 7.0 | 4.87 | 3.93 | 3.84 | -0.20 | 0.15 | 0.41 | 3.89 | 3.03 | 3.18 | -0.28 | -0.86 | 0.56 | 2.192 | 0.768 | 54.50 | 18.5 |
| 7.1 | 3.90 | 3.94 | 3.60 | -0.39 | 0.70 | 0.32 | 3.49 | 3.09 | 3.02 | 0.16 | 0.02 | 0.08 | 2.097 | 0.763 | 54.93 | 17.7 |
| 7.2 | 4.74 | 4.40 | 4.56 | -0.17 | -0.23 | 0.40 | 3.75 | 3.92 | 3.48 | 0.21 | 0.38 | 0.16 | 2.286 | 0.813 | 59.29 | 20.3 |
| 7.3 | 4.76 | 3.97 | 4.48 | -0.51 | -0.73 | 0.44 | 3.38 | 4.11 | 3.65 | 0.27 | -0.05 | -0.02 | 2.255 | 0.824 | 60.95 | 20.2 |
| 7.4 | 3.58 | 3.29 | 3.13 | -0.78 | -0.32 | 0.96 | 3.85 | 3.80 | 3.67 | -0.06 | -0.25 | 0.16 | 2.046 | 0.923 | 69.20 | 19.6 |
| 7.5 | 4.57 | 3.26 | 3.22 | -0.66 | -0.51 | 0.86 | 3.05 | 3.08 | 2.81 | -0.33 | -0.38 | 0.31 | 2.051 | 0.726 | 55.18 | 16.6 |
| 7.6 | 4.90 | 3.80 | 4.63 | -0.70 | -0.68 | 0.86 | 3.99 | 3.49 | 3.48 | -0.33 | -0.76 | 0.88 | 2.258 | 0.809 | 62.31 | 19.5 |
| 7.7 | 3.77 | 2.92 | 3.18 | -0.38 | -0.04 | 0.20 | 5.55 | 3.60 | 4.31 | -0.37 | -1.22 | 0.81 | 2.104 | 1.066 | 83.16 | 21.4 |
| 7.8 | 2.67 | 3.07 | 3.27 | -0.58 | 0.29 | 0.34 | 4.47 | 3.77 | 3.78 | -0.60 | -0.37 | 0.72 | 2.001 | 1.001 | 79.13 | 19.9 |
| 7.9 | 3.11 | 3.44 | 3.67 | -0.61 | 0.28 | 0.00 | 4.82 | 4.43 | 3.99 | -0.85 | -0.61 | 1.12 | 2.119 | 1.041 | 83.36 | 21.4 |
| 8.0 | 2.53 | 2.73 | 2.87 | -0.23 | -0.24 | 0.06 | 3.98 | 3.32 | 4.36 | -0.76 | 0.11 | 0.47 | 1.929 | 1.007 | 81.62 | 19.4 |
| 8.1 | 2.50 | 2.85 | 2.96 | 0.12 | -0.20 | -0.45 | 3.96 | 3.87 | 3.62 | -0.86 | -0.36 | 0.69 | 1.935 | 0.987 | 81.03 | 19.4 |
| 8.2 | 2.09 | 2.13 | 3.10 | 0.15 | -0.30 | -0.39 | 3.68 | 3.53 | 4.23 | -0.79 | -0.55 | 0.31 | 1.867 | 1.022 | 84.96 | 19.3 |
| 8.3 | 2.53 | 2.25 | 1.55 | 0.17 | 0.00 | 0.05 | 3.26 | 3.34 | 4.64 | -0.51 | -0.58 | 0.19 | 1.790 | 1.046 | 87.97 | 19.4 |
| 8.4 | 2.75 | 2.75 | 2.15 | 0.20 | 0.01 | -0.01 | 3.93 | 3.53 | 3.75 | -0.54 | -0.34 | 0.24 | 1.881 | 0.993 | 84.57 | 19.0 |
| 8.5 | 2.16 | 2.33 | 2.22 | 0.25 | -0.29 | 0.17 | 4.19 | 3.57 | 4.34 | -0.87 | -0.52 | 0.27 | 1.850 | 1.090 | 93.87 | 20.4 |
| 8.6 | 1.71 | 2.21 | 1.52 | 0.78 | 0.00 | -0.31 | 3.64 | 3.74 | 4.08 | -0.61 | -0.76 | 0.66 | 1.738 | 1.099 | 95.82 | 20.4 |
| 8.7 | 2.03 | 2.12 | 1.40 | 0.61 | 0.11 | -0.25 | 3.88 | 3.69 | 4.38 | -0.36 | -1.11 | 0.26 | 1.767 | 1.127 | 99.36 | 20.8 |
| 8.8 | 1.81 | 2.14 | 1.32 | 0.73 | 0.34 | -0.39 | 3.32 | 3.73 | 3.45 | -0.33 | -0.75 | 0.16 | 1.684 | 1.038 | 92.60 | 19.1 |
| 8.9 | 1.91 | 1.55 | 1.00 | 0.79 | 0.63 | 0.04 | 3.64 | 3.80 | 3.56 | -0.09 | -0.68 | 0.05 | 1.649 | 1.112 | 100.28 | 20.8 |
| 9.0 | 1.80 | 1.28 | 1.08 | 0.61 | 0.53 | -0.13 | 3.58 | 3.14 | 2.99 | 0.04 | -0.45 | 0.20 | 1.566 | 1.033 | 94.24 | 18.6 |
| 9.1 | 1.50 | 1.80 | 1.16 | 0.59 | 0.59 | -0.07 | 3.42 | 2.69 | 2.78 | 0.01 | -0.31 | 0.38 | 1.549 | 0.955 | 88.13 | 17.0 |
| 9.2 | 1.89 | 2.28 | 1.88 | 0.61 | 0.46 | -0.29 | 3.44 | 2.92 | 2.99 | 0.26 | -0.20 | 0.26 | 1.692 | 0.921 | 85.89 | 16.9 |
| 9.3 | 1.33 | 2.12 | 1.63 | 0.28 | 0.54 | -0.26 | 3.11 | 2.97 | 2.99 | 0.29 | -0.22 | 0.06 | 1.606 | 0.941 | 88.65 | 16.8 |
| 9.4 | 1.95 | 2.27 | 1.47 | 0.27 | 0.51 | 0.10 | 2.99 | 3.13 | 2.95 | 0.12 | 0.09 | 0.25 | 1.653 | 0.915 | 87.13 | 16.4 |
| 9.5 | 1.29 | 2.58 | 1.14 | 0.35 | 0.29 | -0.39 | 3.31 | 3.28 | 2.93 | 0.12 | 0.01 | 0.19 | 1.621 | 0.979 | 94.26 | 17.9 |
| 9.6 | 1.39 | 2.16 | 1.31 | 0.36 | 0.19 | -0.08 | 3.04 | 4.26 | 2.87 | 0.16 | 0.02 | 0.20 | 1.639 | 1.035 | 100.66 | 18.4 |
| 9.7 | 1.72 | 1.73 | 1.14 | 0.48 | 0.19 | -0.40 | 2.83 | 3.93 | 2.60 | 0.24 | -0.07 | 0.08 | 1.582 | 0.986 | 96.95 | 17.3 |
| 9.8 | 1.22 | 0.53 | 0.94 | 0.10 | 0.24 | -0.24 | 3.09 | 3.52 | 2.24 | 0.43 | 0.16 | 0.01 | 1.411 | 1.045 | 103.82 | 18.1 |
| 9.9 | 1.62 | 1.29 | 1.86 | 0.01 | -0.12 | -0.06 | 3.01 | 3.20 | 1.95 | 0.39 | -0.07 | 0.14 | 1.540 | 0.883 | 88.56 | 14.8 |
| 10.0 | 1.16 | 1.05 | 1.92 | 0.02 | -0.04 | -0.29 | 3.12 | 3.41 | 2.95 | 0.34 | -0.07 | -0.16 | 1.553 | 1.017 | 103.08 | 17.9 |
| 10.1 | 1.21 | 0.83 | 1.03 | -0.04 | -0.11 | 0.11 | 2.86 | 3.00 | 3.20 | 0.18 | -0.31 | 0.14 | 1.451 | 1.040 | 106.47 | 18.1 |
| 10.2 | 1.21 | 0.95 | 1.04 | -0.04 | -0.02 | -0.11 | 2.90 | 2.57 | 2.15 | 0.20 | -0.34 | 0.05 | 1.382 | 0.920 | 95.08 | 15.1 |
| 10.3 | 1.09 | 1.17 | 1.46 | -0.09 | 0.11 | 0.02 | 2.77 | 2.72 | 2.05 | 0.01 | -0.44 | 0.12 | 1.421 | 0.884 | 92.34 | 14.4 |
| 10.4 | 0.68 | 0.80 | 1.45 | 0.04 | 0.27 | -0.04 | 2.96 | 2.89 | 2.52 | -0.01 | -0.49 | 0.24 | 1.403 | 0.995 | 104.90 | 17.2 |
| 10.5 | 0.96 | 1.13 | 1.54 | 0.11 | 0.55 | -0.16 | 2.67 | 2.78 | 2.67 | -0.04 | -0.39 | 0.18 | 1.445 | 0.937 | 99.68 | 16.2 |
| 10.6 | 0.79 | 0.98 | 1.12 | 0.16 | 0.56 | -0.19 | 2.19 | 2.39 | 2.56 | 0.09 | -0.05 | 0.16 | 1.329 | 0.895 | 96.17 | 15.2 |
| 10.7 | 1.08 | 0.99 | 1.06 | -0.03 | 0.30 | -0.41 | 2.09 | 2.78 | 2.40 | 0.10 | 0.10 | 0.14 | 1.357 | 0.894 | 96.97 | 14.8 |
| 10.8 | 1.36 | 0.71 | 1.12 | 0.22 | 0.21 | -0.22 | 2.03 | 2.49 | 2.10 | 0.00 | -0.09 | -0.01 | 1.325 | 0.834 | 91.25 | 13.5 |
| 10.9 | 1.42 | 0.81 | 1.18 | 0.23 | 0.24 | -0.19 | 2.23 | 2.21 | 1.85 | 0.28 | -0.30 | 0.06 | 1.327 | 0.789 | 87.17 | 12.5 |
| 11.0 | 1.48 | 1.14 | 1.68 | 0.10 | 0.43 | -0.19 | 2.30 | 2.02 | 1.89 | 0.10 | -0.05 | 0.02 | 1.405 | 0.737 | 82.17 | 11.6 |
| 11.1 | 0.97 | 0.92 | 1.30 | 0.11 | 0.32 | -0.19 | 2.19 | 2.22 | 1.81 | 0.17 | -0.09 | 0.16 | 1.303 | 0.795 | 89.46 | 12.6 |
| 11.2 | 1.34 | 1.03 | 1.83 | 0.15 | 0.38 | -0.38 | 2.02 | 1.93 | 1.88 | 0.20 | 0.11 | 0.09 | 1.378 | 0.705 | 80.06 | 11.2 |
| 11.3 | 1.39 | 1.38 | 1.68 | 0.05 | 0.17 | -0.29 | 2.14 | 1.81 | 2.23 | 0.25 | 0.15 | -0.04 | 1.419 | 0.725 | 83.08 | 11.1 |
| 11.4 | 1.14 | 1.31 | 1.63 | -0.11 | 0.16 | -0.32 | 1.79 | 2.17 | 1.94 | 0.30 | 0.06 | -0.01 | 1.370 | 0.719 | 83.10 | 10.9 |
| 11.5 | 1.71 | 1.31 | 1.91 | -0.12 | -0.03 | -0.34 | 1.93 | 1.88 | 2.07 | 0.08 | -0.02 | -0.05 | 1.449 | 0.677 | 78.86 | 10.5 |
| 11.6 | 1.61 | 1.56 | 1.95 | -0.11 | 0.33 | -0.44 | 1.83 | 1.98 | 2.27 | -0.01 | -0.11 | -0.16 | 1.476 | 0.687 | 80.74 | 10.8 |
| 11.7 | 1.93 | 1.57 | 1.83 | 0.06 | 0.10 | -0.25 | 2.01 | 2.13 | 2.51 | 0.10 | 0.05 | -0.33 | 1.519 | 0.729 | 86.49 | 11.7 |
| 11.8 | 1.83 | 1.72 | 1.73 | -0.11 | 0.10 | -0.20 | 2.49 | 2.52 | 2.69 | 0.19 | -0.13 | -0.16 | 1.561 | 0.823 | 98.39 | 13.7 |
| 11.9 | 1.77 | 1.32 | 1.37 | -0.10 | 0.17 | -0.17 | 2.42 | 2.58 | 2.65 | -0.17 | -0.17 | -0.23 | 1.490 | 0.856 | 103.23 | 14.1 |
| 12.0 | 1.44 | 1.10 | 1.18 | 0.06 | 0.33 | -0.10 | 2.37 | 2.37 | 2.34 | 0.01 | -0.17 | -0.22 | 1.397 | 0.844 | 102.69 | 13.7 |
| 12.1 | 1.74 | 1.05 | 1.56 | 0.06 | 0.21 | 0.03 | 2.60 | 2.42 | 2.42 | -0.09 | 0.00 | -0.21 | 1.470 | 0.842 | 103.29 | 13.8 |
| 12.2 | 1.44 | 0.89 | 1.42 | 0.13 | 0.33 | 0.00 | 2.98 | 2.37 | 2.61 | -0.07 | -0.07 | -0.12 | 1.446 | 0.917 | 113.40 | 15.4 |
| 12.3 | 0.99 | 1.00 | 1.16 | 0.19 | 0.33 | 0.01 | 2.54 | 2.17 | 2.40 | 0.00 | 0.09 | -0.05 | 1.350 | 0.879 | 109.63 | 14.4 |
| 12.4 | 1.23 | 1.05 | 1.31 | 0.20 | 0.22 | -0.07 | 2.31 | 2.11 | 2.29 | 0.16 | 0.14 | -0.02 | 1.366 | 0.819 | 102.90 | 13.0 |
| 12.5 | 1.10 | 1.08 | 1.36 | 0.09 | 0.07 | -0.21 | 2.58 | 2.23 | 2.62 | 0.11 | 0.15 | -0.18 | 1.401 | 0.884 | 112.04 | 14.5 |
| 12.6 | 0.95 | 0.94 | 1.18 | 0.15 | 0.18 | -0.12 | 2.08 | 2.08 | 2.29 | 0.12 | -0.02 | -0.14 | 1.305 | 0.824 | 105.18 | 13.0 |
| 12.7 | 1.23 | 1.06 | 1.37 | 0.22 | 0.13 | -0.07 | 2.13 | 1.98 | 2.36 | 0.20 | -0.02 | -0.19 | 1.360 | 0.794 | 102.18 | 12.4 |
| 12.8 | 1.29 | 1.15 | 1.24 | 0.14 | 0.27 | -0.16 | 2.16 | 2.17 | 2.54 | 0.28 | 0.03 | -0.16 | 1.382 | 0.828 | 107.46 | 13.2 |
| 12.9 | 1.28 | 0.91 | 1.10 | 0.03 | 0.22 | -0.15 | 2.67 | 2.18 | 2.85 | 0.29 | 0.22 | -0.40 | 1.394 | 0.920 | 120.25 | 15.2 |
| 13.0 | 1.01 | 0.90 | 0.67 | -0.01 | 0.13 | 0.16 | 2.32 | 1.98 | 2.65 | 0.22 | 0.13 | -0.40 | 1.291 | 0.897 | 118.14 | 14.6 |
| 13.1 | 1.02 | 1.04 | 0.92 | 0.03 | 0.07 | 0.13 | 2.18 | 1.97 | 2.27 | 0.24 | 0.15 | -0.21 | 1.295 | 0.827 | 109.84 | 12.9 |
| 13.2 | 1.10 | 0.89 | 0.89 | 0.00 | 0.03 | 0.16 | 2.21 | 2.07 | 2.47 | 0.32 | 0.02 | -0.24 | 1.305 | 0.862 | 115.32 | 13.8 |
| 13.3 | 1.10 | 0.92 | 0.55 | -0.14 | 0.11 | 0.23 | 2.14 | 1.89 | 2.36 | 0.24 | 0.01 | -0.11 | 1.255 | 0.848 | 114.28 | 13.7 |
| 13.4 | 1.09 | 0.87 | 0.61 | -0.05 | 0.20 | 0.13 | 2.16 | 1.91 | 2.11 | 0.23 | -0.07 | -0.09 | 1.242 | 0.829 | 112.56 | 13.2 |
| 13.5 | 1.16 | 0.92 | 0.50 | -0.16 | 0.24 | 0.23 | 2.26 | 1.91 | 2.12 | 0.22 | 0.12 | -0.08 | 1.251 | 0.838 | 114.72 | 13.7 |
| 13.6 | 1.19 | 1.04 | 0.69 | -0.06 | 0.24 | 0.15 | 2.25 | 1.88 | 1.83 | 0.24 | 0.11 | 0.05 | 1.263 | 0.786 | 108.41 | 12.3 |
| 13.7 | 1.21 | 1.13 | 0.98 | -0.14 | 0.17 | 0.08 | 2.22 | 1.98 | 1.92 | 0.22 | 0.30 | 0.09 | 1.308 | 0.780 | 108.28 | 11.9 |
| 13.8 | 1.26 | 1.00 | 0.86 | -0.25 | -0.05 | -0.06 | 2.29 | 1.90 | 2.01 | 0.25 | 0.30 | -0.02 | 1.295 | 0.797 | 111.49 | 12.3 |
| 13.9 | 1.32 | 0.95 | 0.89 | -0.26 | -0.04 | 0.06 | 2.38 | 1.83 | 1.76 | 0.10 | 0.01 | -0.08 | 1.285 | 0.774 | 109.05 | 11.8 |
| 14.0 | 1.19 | 1.18 | 1.14 | -0.35 | 0.15 | 0.02 | 2.50 | 1.84 | 1.80 | 0.13 | 0.07 | 0.00 | 1.328 | 0.771 | 109.34 | 11.7 |
| 14.1 | 1.08 | 0.96 | 1.07 | -0.38 | 0.15 | -0.02 | 2.80 | 1.99 | 2.16 | -0.17 | 0.24 | -0.18 | 1.336 | 0.866 | 123.83 | 14.0 |
| 14.2 | 0.50 | 0.88 | 0.76 | -0.22 | -0.17 | 0.17 | 2.55 | 1.68 | 1.79 | -0.28 | 0.26 | -0.11 | 1.193 | 0.841 | 121.10 | 13.5 |
| 14.3 | 0.52 | 1.09 | 1.15 | -0.10 | -0.09 | 0.05 | 2.47 | 1.89 | 1.94 | -0.27 | -0.01 | 0.07 | 1.267 | 0.828 | 120.02 | 13.1 |
| 14.4 | 0.55 | 1.02 | 1.17 | 0.07 | -0.04 | -0.02 | 2.45 | 1.92 | 2.28 | -0.29 | 0.16 | -0.08 | 1.287 | 0.861 | 125.67 | 13.8 |
| 14.5 | 0.48 | 1.00 | 0.88 | 0.15 | -0.10 | 0.05 | 2.23 | 1.68 | 2.19 | -0.09 | 0.06 | -0.02 | 1.217 | 0.835 | 122.65 | 13.4 |
| 14.6 | 0.47 | 1.21 | 0.65 | 0.10 | -0.07 | -0.01 | 2.09 | 1.78 | 2.19 | -0.06 | -0.04 | -0.05 | 1.212 | 0.834 | 123.37 | 13.6 |
| 14.7 | 0.63 | 1.16 | 0.76 | 0.16 | 0.01 | 0.04 | 2.00 | 1.80 | 1.92 | -0.15 | 0.06 | -0.11 | 1.212 | 0.787 | 117.27 | 12.3 |
| 14.8 | 0.64 | 1.26 | 0.88 | 0.28 | -0.15 | -0.01 | 2.24 | 1.94 | 2.10 | -0.02 | 0.04 | -0.12 | 1.268 | 0.825 | 123.72 | 13.3 |
| 14.9 | 0.28 | 0.98 | 0.60 | 0.30 | 0.00 | 0.11 | 2.23 | 2.10 | 2.07 | 0.10 | -0.11 | -0.15 | 1.191 | 0.895 | 135.18 | 15.4 |
| 15.0 | 0.21 | 0.90 | 0.64 | 0.13 | -0.07 | 0.29 | 1.96 | 1.95 | 2.07 | 0.18 | 0.03 | -0.17 | 1.154 | 0.864 | 131.40 | 14.8 |
| 15.5 | 0.49 | 1.06 | 0.78 | -0.20 | 0.07 | 0.11 | 1.73 | 2.25 | 2.01 | 0.25 | -0.06 | 0.29 | 1.208 | 0.827 | 129.94 | 13.2 |
| 16.0 | 0.79 | 0.78 | 0.66 | -0.11 | -0.01 | -0.08 | 1.53 | 1.84 | 1.47 | 0.01 | 0.06 | 0.06 | 1.123 | 0.718 | 116.42 | 10.6 |
| 16.5 | 0.71 | 0.83 | 0.92 | -0.07 | -0.01 | 0.18 | 1.71 | 1.83 | 1.71 | -0.05 | -0.11 | -0.02 | 1.174 | 0.746 | 124.76 | 11.2 |
| 17.0 | 0.77 | 0.89 | 0.79 | -0.03 | 0.01 | 0.11 | 1.68 | 1.65 | 1.64 | -0.07 | -0.07 | 0.16 | 1.154 | 0.718 | 123.70 | 10.5 |
| 17.5 | 0.63 | 0.52 | 0.54 | 0.06 | 0.02 | -0.01 | 1.68 | 1.93 | 1.95 | 0.05 | -0.06 | 0.07 | 1.118 | 0.829 | 146.98 | 13.5 |
| 18.0 | 0.72 | 0.47 | 0.44 | 0.09 | 0.06 | -0.01 | 1.88 | 1.74 | 1.79 | 0.10 | 0.00 | 0.02 | 1.102 | 0.817 | 149.11 | 13.5 |
| 18.5 | 0.33 | 0.42 | 0.38 | 0.03 | 0.20 | -0.03 | 1.70 | 1.79 | 1.55 | 0.12 | 0.00 | 0.11 | 1.025 | 0.820 | 153.84 | 14.3 |
| 19.0 | 0.23 | 0.31 | 0.33 | -0.12 | 0.03 | -0.01 | 1.85 | 1.71 | 1.66 | -0.03 | 0.00 | 0.03 | 1.014 | 0.859 | 165.36 | 15.4 |
| 19.5 | -0.01 | 0.12 | 0.20 | -0.03 | 0.12 | -0.04 | 1.46 | 1.45 | 1.37 | 0.02 | -0.07 | 0.05 | 0.875 | 0.815 | 161.05 | 16.3 |
| 20.0 | 0.12 | 0.29 | 0.36 | -0.09 | 0.09 | -0.06 | 1.39 | 1.49 | 1.37 | 0.06 | 0.02 | -0.01 | 0.921 | 0.770 | 156.05 | 14.1 |
| 20.5 | 0.05 | -0.01 | 0.16 | -0.11 | 0.00 | -0.09 | 1.23 | 1.41 | 1.30 | 0.00 | 0.02 | -0.02 | 0.831 | 0.790 | 164.14 | 16.5 |
| 21.0 | 0.20 | 0.08 | 0.25 | -0.04 | 0.04 | 0.02 | 1.12 | 1.28 | 1.26 | -0.01 | 0.02 | -0.05 | 0.840 | 0.727 | 154.63 | 14.2 |
| 21.5 | 0.24 | 0.12 | 0.27 | -0.03 | 0.10 | -0.01 | 1.19 | 1.17 | 1.36 | 0.00 | 0.04 | -0.03 | 0.856 | 0.723 | 157.61 | 13.9 |
| 22.0 | 0.28 | 0.20 | 0.18 | -0.09 | 0.04 | -0.06 | 0.94 | 1.06 | 1.07 | -0.03 | -0.02 | -0.05 | 0.795 | 0.644 | 143.53 | 12.6 |
| 22.5 | 0.48 | 0.21 | 0.45 | -0.03 | 0.09 | 0.06 | 1.22 | 1.04 | 1.46 | -0.09 | 0.16 | 0.00 | 0.917 | 0.677 | 154.48 | 11.6 |
| 23.0 | 0.09 | 0.05 | 0.08 | -0.01 | 0.02 | 0.00 | 1.01 | 0.94 | 0.98 | -0.01 | 0.02 | 0.01 | 0.725 | 0.673 | 156.80 | 15.4 |
| 23.5 | 0.08 | 0.14 | 0.16 | -0.01 | 0.03 | 0.03 | 1.01 | 0.82 | 1.04 | -0.04 | 0.03 | 0.04 | 0.739 | 0.648 | 154.42 | 14.3 |
| 24.0 | 0.07 | 0.06 | 0.06 | 0.02 | 0.06 | -0.01 | 0.84 | 0.85 | 0.84 | 0.00 | 0.00 | 0.02 | 0.676 | 0.626 | 152.25 | 15.6 |
| 24.5 | 0.12 | 0.11 | 0.07 | -0.01 | -0.01 | -0.03 | 0.80 | 0.70 | 0.81 | -0.02 | 0.02 | 0.01 | 0.663 | 0.581 | 144.35 | 14.6 |
| 25.0 | 0.08 | 0.12 | 0.04 | -0.01 | 0.03 | -0.01 | 0.66 | 0.65 | 0.68 | 0.01 | 0.05 | -0.01 | 0.612 | 0.543 | 137.60 | 15.5 |

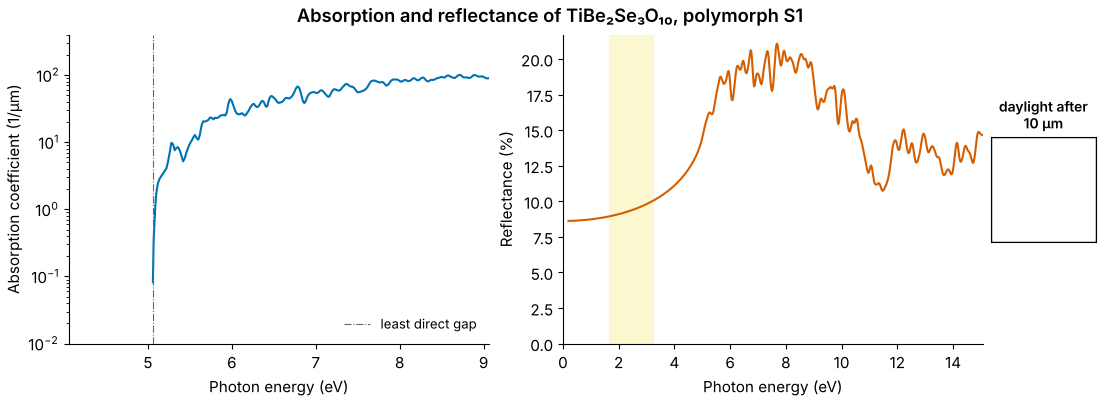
The absorption coefficient of the mean permittivity (left), and the reflectance face on as a mean over polarisations, smoothed by 0.05 eV (middle), moved up by 1.21 eV to HSE06's gap. Yellow marks the visible range. The square is the colour of daylight after 10 µm of the crystal, with no loss to reflection.

Daylight that has passed 10 µm of the crystal has the CIELAB coordinates L* 100, a* 0, b* 0, which is colourless. With no shift it has L* 100, a* 0, b* 0, which is colourless. Daylight and the eye are the CIE's standards, D65 and the observer of 1931.

These are the most prominent peaks of the mean ε₂ between bands below 15 eV, after smoothing by 0.1 eV. The shares are those of the transitions within 0.25 eV of each, by the shells on which they start and end.

| Energy (eV) | ε₂ | Largest shares |
| --- | --- | --- |
| 7.74 | 4.08 | O p → Ti d 27%, O p → Se p 23% and O p → O p 21% |
| 11.92 | 2.50 | O p → O p 21%, O p → Se p 20% and O p → Ti d 14% |

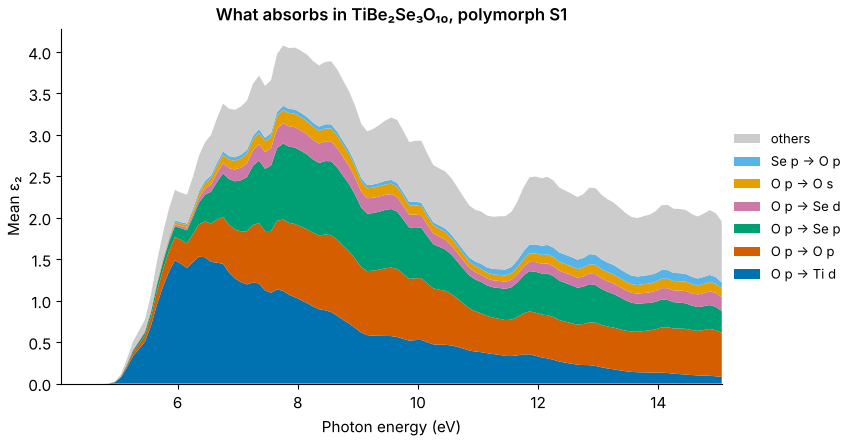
The mean ε₂, moved up by 1.21 eV to HSE06's gap, smoothed by 0.1 eV and split by the shells on which its transitions start and end. The shares are those at the coarser mesh's points, by the states' weights in the atoms' spheres.

#### Energy loss and films

A fast electron loses energy in proportion to −Im(1/ε), which peaks at a plasmon, where ε₁ passes through zero. A peak at which ε₁ stays far from zero comes from transitions between bands, and the main plasmon can lie above the range shown. Local fields, which are left out, move such peaks, and transitions above 30 eV count here only by their static part. The curve is highest near the end of its range, and isn't reliable there, since local fields can damp such a rise strongly and the calculated bands are running out.

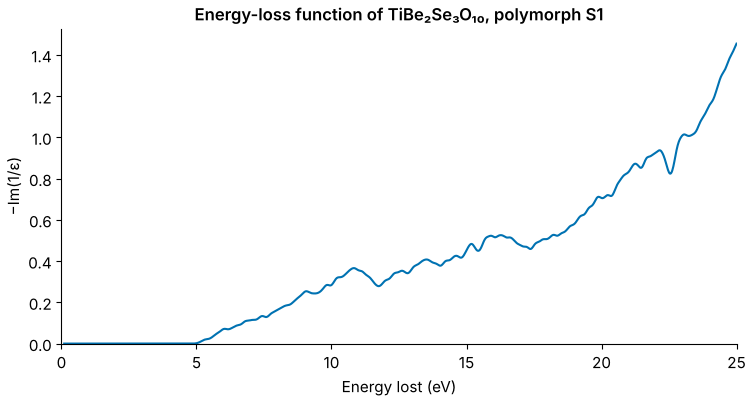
The loss function of the mean permittivity, as fast electrons would see it at small angles, moved up by 1.21 eV to HSE06's gap, smoothed by 0.1 eV.

A free-standing film of thickness d passes the share |(1 − r²) e^(iδ) / (1 − r² e^(2iδ))|² of the light, with r = (√ε − 1)/(√ε + 1) and δ = 2π √ε d/λ. The table gives it in %, for the mean permittivity.

| Wavelength (nm) | 50 nm | 200 nm | 1000 nm |
| --- | --- | --- | --- |
| 193 | 11.6 | 0.1 | 0.0 |
| 248 | 92.6 | 57.8 | 96.0 |
| 355 | 66.6 | 85.5 | 99.7 |
| 405 | 67.5 | 94.9 | 67.7 |
| 486 | 71.2 | 69.1 | 82.6 |
| 589 | 76.2 | 80.2 | 74.5 |
| 656 | 79.1 | 93.2 | 75.6 |
| 1064 | 89.9 | 77.8 | 70.6 |
| 1550 | 94.8 | 70.7 | 74.1 |
| 2500 | 97.9 | 79.2 | 70.9 |

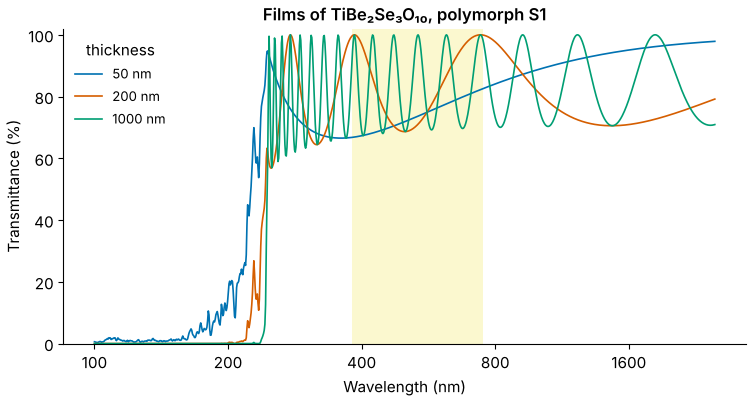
The transmittance of free-standing films of fine grains, with their interference fringes, moved up by 1.21 eV to HSE06's gap. Yellow marks the visible range.

#### Refractive index

Under the gap the principal indices are the roots of the tensor's eigenvalues, and the birefringence is the greatest less the least. The lattice's part, which lowers the index in the infrared, is left out.

| Wavelength (nm) | Least | Middle | Greatest | Mean | Birefringence |
| --- | --- | --- | --- | --- | --- |
| 355 | 1.906 | 1.942 | 1.995 | 1.948 | 0.089 |
| 405 | 1.875 | 1.911 | 1.959 | 1.915 | 0.084 |
| 486 | 1.848 | 1.883 | 1.928 | 1.886 | 0.080 |
| 589 | 1.830 | 1.865 | 1.907 | 1.867 | 0.077 |
| 656 | 1.823 | 1.857 | 1.899 | 1.860 | 0.076 |
| 1064 | 1.806 | 1.840 | 1.879 | 1.841 | 0.073 |
| 1550 | 1.800 | 1.834 | 1.873 | 1.836 | 0.073 |
| 2500 | 1.797 | 1.831 | 1.870 | 1.833 | 0.072 |
| 5000 | 1.796 | 1.830 | 1.868 | 1.831 | 0.072 |

The Abbe number is (n₅₈₉ − 1)/(n₄₈₆ − n₆₅₆) = 0.8671/0.02654 = 33. Infrared phonons and excitons, which are missing, would both lower it.

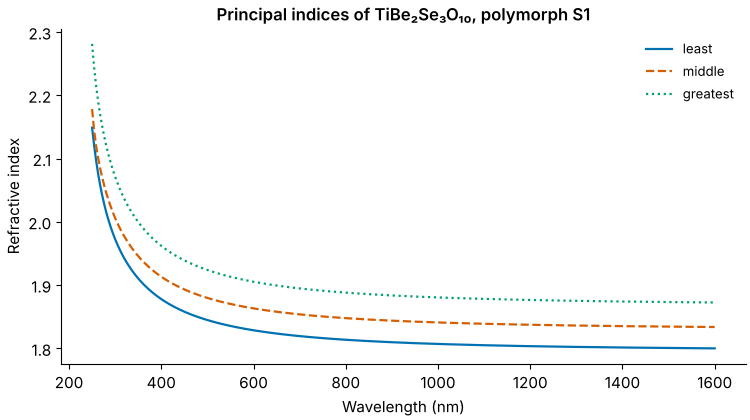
The three principal refractive indices where the crystal doesn't absorb by direct transitions, moved up by 1.21 eV to HSE06's gap. The lattice's part is left out.

Up to 3.79 eV the mean permittivity fits Sellmeier's form n² = 1.9518 + 1.4013 λ²/(λ² − 0.03021), with λ in µm, and misses by 3.2e-04 as a root mean square. From it come the group index, n − λ dn/dλ, and the dispersion of the group velocity, λ³/(2πc²) d²n/dλ². The lattice's part, which turns the dispersion negative in the infrared, is left out.

| Wavelength (nm) | Index | Group index | Dispersion (fs²/mm) |
| --- | --- | --- | --- |
| 355 | 1.948 | 2.246 | 770 |
| 405 | 1.916 | 2.118 | 551 |
| 486 | 1.886 | 2.011 | 379 |
| 589 | 1.867 | 1.946 | 273 |
| 656 | 1.860 | 1.921 | 232 |
| 1064 | 1.842 | 1.863 | 125 |
| 1550 | 1.836 | 1.846 | 82 |
| 2500 | 1.833 | 1.837 | 50 |

#### Excitons

The gap is indirect, so this is the exciton between the two band edges, and not the one that light makes directly. The band structure's run gave the edges' curvatures along x, y and z, as inverse masses in units of the free electron's: 0.252, 0.257, 0.425 for holes and 0.105, 0.220, 0.210 for electrons. Their means are 0.311 and 0.178, so the reduced mass is μ = 1/(0.311 + 0.178) = 2.042. With the electronic permittivity ε = 3.35, the hydrogen model binds an exciton by 13.606 eV × μ/ε² = 2472 meV, at a radius of 0.529 Å × ε/μ = 0.9 Å. That radius is under 8 Å, the least at which the model is trusted here, so the number only says that the exciton is tightly bound.

#### Error bars

Each value was found again from the coarser mesh's spectrum, and with the gap raised by its own error bar. Its error bar is the root of the sum of the two changes' squares. That covers the sampling of the Brillouin zone alone. The last column has each value with r²SCAN+rVV10's own gap, and so shows how much it hangs on the functional. Neither covers excitons, local fields or the lattice's motion.

|  | Finer mesh | Coarser mesh | Gap raised by its error bar | ± | With no shift |
| --- | --- | --- | --- | --- | --- |
| Mean electronic permittivity after the shift | 3.353 | 3.352 | 3.350 | 0.003 | 3.688 |
| Least principal permittivity | 3.224 | 3.224 | 3.222 | 0.003 | 3.536 |
| Greatest principal permittivity | 3.488 | 3.487 | 3.485 | 0.003 | 3.851 |
| Mean index at 589 nm | 1.8671 | 1.8668 | 1.8663 | 0.0009 | 1.9813 |
| Birefringence at 589 nm without local fields | 0.0769 | 0.0768 | 0.0768 | 0.0001 | 0.0910 |
| Abbe number | 32.7 | 32.7 | 32.8 | 0.1 | 20.4 |
| Energy at which absorption first reaches 1 per µm (eV) | 5.086 | 5.099 | 5.098 | 0.017 | 3.887 |
| Absorption 0.5 eV above the least direct gap (1/µm) | 12.81 | 12.81 | 12.57 | 0.24 | 9.93 |
| Absorption 1 eV above the least direct gap (1/µm) | 26.68 | 26.22 | 26.94 | 0.53 | 21.11 |
| Reflectance at 589 nm (%) | 9.15 | 9.14 | 9.13 | 0.01 | 10.83 |

The error bar of HSE06's gaps is the 0.0106 eV between its two meshes, and covers the mesh alone.

#### Limits

The shift rests on HSE06. Another hybrid can give another gap, which the error bars don't cover.

The exciton's radius is too small for the hydrogen model, so its binding is only a rough size.

Local fields differ between the axes, so they can change the birefringence by far more than its error bar here. A self-consistent response to a field includes them, and this spectrum doesn't.



Further known sources of error: the limited number of empty bands.

## The gap against temperature of TiBe2Se3O10 in polymorph S1

Structure: S1 (P1), 16 atoms

Atoms move even at 0 K, and that moves the band edges. The shift is found here by freezing the motion. In a supercell every phonon is given its root mean square amplitude at a temperature, with a random sign, and DFT gives the levels of that one arrangement. Each pattern of signs is calculated forward and reversed, which cancels every term that is odd in the displacements, and several patterns show how much is left of the cross terms between modes. The same signs serve at every temperature. Freezing the atoms is sound between levels that lie far more than a phonon's energy apart, and is rough for closer ones.

The levels are from VASP with r²SCAN+rVV10 at a cutoff of 500 eV. The density is summed at the one wave vector (¼, ¼, ¼) of the supercell, which can split degenerate levels a little, and the wave vectors of the band edges are added with no weight. The weighted point alone sets the Fermi level, so the occupations that VASP prints at the others mean nothing, and the edges are found by counting bands. Only differences from the same supercell at rest are used. A single edge's shift is measured from the cell's mean electrostatic potential, and only the gap's is free of that reference.

### The supercells and their phonons

A displaced supercell samples only the phonons whose waves fit it, so it should be wide in every direction. Among the multiples of the cell of its size, the roundest was taken, and a smaller one to show how much the size matters.

| Supercell | Atoms | Rows, in the cell's vectors | Lengths (Å) | Volume (Å³) |
| --- | --- | --- | --- | --- |
| Main | 96 | −2 0 1; −2 1 −1; 0 −1 −1 | 10.62, 11.68, 12.39 | 1272 |
| Small | 48 | −1 0 1; −1 1 −1; −1 −1 0 | 8.11, 8.94, 9.40 | 636 |

The phonons come from PET-MAD, a potential learned from r²SCAN, which is the one meant here unless another is named, by displacements of 0.02 Å at DFT's lattice. Its atoms were first relaxed, and moved by at most 0.033 Å. The modes are then laid on DFT's own positions. The main supercell has 285 modes besides the translations, all real. Their frequencies in THz are:

```
1.67 1.67 1.92 1.92 2.31 2.31 2.43 2.43 2.46 2.56 2.60 2.64 2.64 2.86 2.99 2.99
2.99 2.99 3.24 3.24 3.30 3.31 3.42 3.42 3.46 3.46 3.60 3.79 3.79 3.93 3.96 3.96
4.00 4.03 4.06 4.06 4.26 4.26 4.29 4.46 4.53 4.53 4.54 4.61 4.67 4.67 4.72 4.72
4.79 4.79 5.01 5.17 5.17 5.26 5.39 5.39 5.50 5.87 5.87 5.94 5.99 5.99 6.02 6.26
6.26 6.27 6.32 6.46 6.46 6.51 6.67 6.67 6.69 6.69 6.86 7.06 7.06 7.19 7.19 7.20
7.34 7.42 7.46 7.46 7.56 7.56 7.57 7.65 7.65 7.73 7.78 7.78 7.87 7.94 8.00 8.00
8.07 8.28 8.28 8.63 8.65 8.65 8.68 8.85 8.85 9.01 9.01 9.04 9.15 9.15 9.24 9.38
9.44 9.44 9.62 9.64 9.64 9.67 9.67 9.76 9.90 9.90 10.03 10.34 10.38 10.42 10.42 10.44
10.44 10.73 10.73 10.89 10.92 11.03 11.03 11.37 11.37 11.43 11.46 11.46 11.59 11.89 11.89 11.91
12.16 12.21 12.21 12.29 12.29 12.38 12.70 12.70 12.78 12.84 13.07 13.07 13.18 13.18 13.30 13.40
13.50 13.52 13.52 13.62 13.62 13.78 13.78 13.78 14.05 14.05 14.12 14.36 14.56 15.10 15.10 15.22
15.22 15.69 15.84 15.84 15.96 15.97 15.97 16.25 16.25 16.42 16.53 16.82 16.82 17.57 17.75 17.75
17.92 18.00 18.00 18.00 18.40 18.40 18.42 18.42 18.52 19.33 19.41 19.41 19.53 19.53 19.80 19.84
19.87 19.87 20.21 20.21 20.37 20.44 20.48 20.48 20.54 20.63 20.63 20.83 20.99 20.99 21.18 21.18
21.36 21.53 21.53 21.64 21.64 21.72 21.80 21.90 22.02 22.02 22.12 22.12 22.26 22.61 22.69 22.81
22.81 22.89 22.89 22.89 23.06 23.30 23.30 23.56 23.56 23.62 23.81 23.81 23.81 23.86 24.13 24.13
24.76 24.76 24.93 24.93 24.98 25.24 25.68 25.85 25.85 26.60 26.60 26.86 26.86 26.86 26.91 26.91
27.05 27.19 27.48 27.48 27.58 27.70 27.85 27.85 28.36 28.36 28.68 28.83 28.83
```

A mode of angular frequency ω has the mean square amplitude σ² = (ħ/2ω) coth(ħω/2kT), in coordinates weighted by the square root of the mass. Summed over the modes, that gives each element's root mean square displacement along one axis, in pm:

| T (K) | Be | O | Ti | Se |
| --- | --- | --- | --- | --- |
| 0 | 6.0 | 5.8 | 3.9 | 3.6 |
| 75 | 6.2 | 6.1 | 4.2 | 4.1 |
| 150 | 6.7 | 7.0 | 5.1 | 5.2 |
| 300 | 8.0 | 8.9 | 6.6 | 7.1 |
| 600 | 10.4 | 12.1 | 9.2 | 9.9 |

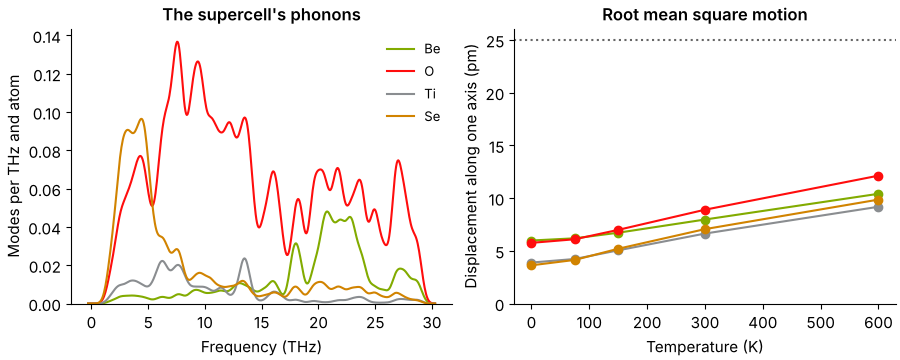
The phonons from which the supercell of 96 atoms is displaced, divided among the elements by their shares of each mode's kinetic energy (left), and each element's harmonic motion (right). Temperatures at which any element passes the dotted line aren't used.

Harmonic motion is taken as a guide only up to 25 pm, and the supercells are displaced as at 0, 300 and 600 K.

### The main supercell, of 96 atoms

At rest its 564 electrons fill 282 bands. VASP's settings, its cycles and its levels round the gap were:

```
ENCUT = 500
EDIFF = 2.88e-05
NBANDS = 369
ISMEAR = 0
SIGMA = 0.02
METAGGA = R2SCAN
LUSE_VDW = True
BPARAM = 11.95
CPARAM = 0.0093
ISYM = -1
```

```
       N       E                     dE             d eps       ncg     rms          rms(c)
DAV:   1    -0.917275288715E+03   -0.91728E+03   -0.15120E+01  3870   0.209E+01    0.614E+00
DAV:   2    -0.916584342420E+03    0.69095E+00   -0.24174E+00  4095   0.137E+01    0.396E+00
DAV:   3    -0.916350761803E+03    0.23358E+00   -0.40131E-01  4140   0.554E+00    0.128E+00
DAV:   4    -0.916352814078E+03   -0.20523E-02   -0.18960E-01  4230   0.174E+00    0.567E-01
DAV:   5    -0.916347379036E+03    0.54350E-02   -0.22470E-02  4050   0.930E-01    0.309E-01
DAV:   6    -0.916347788519E+03   -0.40948E-03   -0.12531E-02  4140   0.410E-01    0.117E-01
DAV:   7    -0.916347654848E+03    0.13367E-03   -0.10646E-03  3900   0.178E-01    0.430E-02
DAV:   8    -0.916347680750E+03   -0.25901E-04   -0.45384E-04  3915   0.701E-02    0.286E-02
DAV:   9    -0.916347695309E+03   -0.14559E-04   -0.16556E-05  1725   0.331E-02    0.191E-02
DAV:  10    -0.916347684441E+03    0.10868E-04   -0.13712E-05  1575   0.341E-02    0.718E-03
DAV:  11    -0.916347679009E+03    0.54327E-05   -0.13038E-05  1530   0.235E-02    0.233E-03
DAV:  12    -0.916347676576E+03    0.24328E-05   -0.96043E-06  1485   0.233E-02
   1 F= -.91634768E+03 E0= -.91634768E+03  d E =-.158108E-14
```

```
 k-point     2 :       0.2500   -0.5000    0.0000
  band No.  band energies     occupation
    277       1.0582      2.00000
    278       1.0938      2.00000
    279       1.1300      2.00000
    280       1.1312      2.00000
    281       1.1833      2.00000
    282       1.2667      1.96279
    283       5.1212      0.00000
    284       5.1667      0.00000
    285       5.1672      0.00000
    286       5.2033      0.00000
    287       5.2099      0.00000
    288       5.2428      0.00000
 k-point     3 :      -0.5000   -0.5000   -0.5000
  band No.  band energies     occupation
    277       1.0819      2.00000
    278       1.0820      2.00000
    279       1.1406      2.00000
    280       1.1460      2.00000
    281       1.1460      2.00000
    282       1.2288      2.00000
    283       5.1068      0.00000
    284       5.1883      0.00000
    285       5.1954      0.00000
    286       5.1955      0.00000
    287       5.2196      0.00000
    288       5.2196      0.00000
```
The first 12 valence levels, from the gap outwards: 1.2667 1.1833 1.1312 1.1300 1.0938 1.0582 1.0200 0.9694 0.9500 0.9421 0.9245 0.9172

In the supercell's zone the valence edge lies at (0.25, −0.5, 0), and the conduction edge at (−0.5, −0.5, −0.5). The gap at rest is 5.1068 − 1.2667 = 3.8401 eV, the energy is −916.3477 eV, and the root mean square force 0.008 eV/Å.

Vibrations mix levels that are closer than a phonon's energy, which here reaches 119 meV. So each edge is followed as the mean of a group of levels, cut off at the widest spacing that starts within 100 meV of the edge and ends beyond 35 meV. That is one level for the valence edge, at 1.2667 eV, and one level for the conduction edge, at 5.1068 eV. Their separation at rest is 3.8401 eV, and its change is taken as the gap's shift.

#### Main supercell at 0 K

Pattern 1, forward: 12 cycles, energy −912.2485 eV, root mean square force 0.968 eV/Å.

```
 k-point     2 :       0.2500   -0.5000    0.0000
  band No.  band energies     occupation
    277       1.1545      2.00000
    278       1.1991      2.00000
    279       1.2382      2.00000
    280       1.2835      2.00000
    281       1.3412      2.00000
    282       1.4114      2.00000
    283       4.9860      0.00000
    284       4.9979      0.00000
    285       5.0719      0.00000
    286       5.1606      0.00000
    287       5.2314      0.00000
    288       5.3099      0.00000
 k-point     3 :      -0.5000   -0.5000   -0.5000
  band No.  band energies     occupation
    277       1.1957      2.00000
    278       1.2089      2.00000
    279       1.2384      2.00000
    280       1.2776      2.00000
    281       1.3461      2.00000
    282       1.3740      2.00000
    283       4.9735      0.00000
    284       5.0060      0.00000
    285       5.0748      0.00000
    286       5.1729      0.00000
    287       5.2300      0.00000
    288       5.3139      0.00000
```
The first 12 valence levels, from the gap outwards: 1.4114 1.3412 1.2835 1.2382 1.1991 1.1545 1.1193 1.0784 1.0449 1.0350 1.0092 0.9894

Pattern 1, reversed: 12 cycles, energy −912.4353 eV, root mean square force 0.866 eV/Å.

```
 k-point     2 :       0.2500   -0.5000    0.0000
  band No.  band energies     occupation
    277       1.1044      2.00000
    278       1.1670      2.00000
    279       1.1824      2.00000
    280       1.1978      2.00000
    281       1.2716      2.00000
    282       1.4932      2.00000
    283       4.9781      0.00000
    284       5.0363      0.00000
    285       5.1882      0.00000
    286       5.2481      0.00000
    287       5.2842      0.00000
    288       5.3227      0.00000
 k-point     3 :      -0.5000   -0.5000   -0.5000
  band No.  band energies     occupation
    277       1.1333      2.00000
    278       1.1624      2.00000
    279       1.1825      2.00000
    280       1.2208      2.00000
    281       1.2644      2.00000
    282       1.4834      2.00000
    283       4.9736      0.00000
    284       5.0270      0.00000
    285       5.1931      0.00000
    286       5.2618      0.00000
    287       5.2863      0.00000
    288       5.3237      0.00000
```
The first 12 valence levels, from the gap outwards: 1.4932 1.2716 1.1978 1.1824 1.1670 1.1044 1.0932 1.0602 1.0408 1.0274 0.9808 0.9433

Pattern 2, forward: 12 cycles, energy −912.3198 eV, root mean square force 0.934 eV/Å.

```
 k-point     2 :       0.2500   -0.5000    0.0000
  band No.  band energies     occupation
    277       1.1287      2.00000
    278       1.1640      2.00000
    279       1.2176      2.00000
    280       1.2789      2.00000
    281       1.3512      2.00000
    282       1.4326      2.00000
    283       4.9728      0.00000
    284       5.0349      0.00000
    285       5.0754      0.00000
    286       5.2240      0.00000
    287       5.2729      0.00000
    288       5.3047      0.00000
 k-point     3 :      -0.5000   -0.5000   -0.5000
  band No.  band energies     occupation
    277       1.1586      2.00000
    278       1.1665      2.00000
    279       1.1856      2.00000
    280       1.2781      2.00000
    281       1.3224      2.00000
    282       1.4470      2.00000
    283       4.9691      0.00000
    284       5.0449      0.00000
    285       5.0810      0.00000
    286       5.2217      0.00000
    287       5.2727      0.00000
    288       5.2988      0.00000
```
The first 12 valence levels, from the gap outwards: 1.4326 1.3512 1.2789 1.2176 1.1640 1.1287 1.0962 1.0768 1.0153 0.9969 0.9641 0.9407

Pattern 2, reversed: 12 cycles, energy −912.3697 eV, root mean square force 0.921 eV/Å.

```
 k-point     2 :       0.2500   -0.5000    0.0000
  band No.  band energies     occupation
    277       1.1580      2.00000
    278       1.1957      2.00000
    279       1.2188      2.00000
    280       1.2769      2.00000
    281       1.3108      2.00000
    282       1.4042      2.00000
    283       5.0058      0.00000
    284       5.0226      0.00000
    285       5.0929      0.00000
    286       5.2266      0.00000
    287       5.3254      0.00000
    288       5.3370      0.00000
 k-point     3 :      -0.5000   -0.5000   -0.5000
  band No.  band energies     occupation
    277       1.1728      2.00000
    278       1.1965      2.00000
    279       1.2178      2.00000
    280       1.2874      2.00000
    281       1.3125      2.00000
    282       1.3822      2.00000
    283       5.0016      0.00000
    284       5.0341      0.00000
    285       5.0956      0.00000
    286       5.2261      0.00000
    287       5.3116      0.00000
    288       5.3411      0.00000
```
The first 12 valence levels, from the gap outwards: 1.4042 1.3108 1.2769 1.2188 1.1957 1.1580 1.0930 1.0574 1.0424 1.0328 0.9577 0.9142

Pattern 3, forward: 12 cycles, energy −912.3373 eV, root mean square force 0.965 eV/Å.

```
 k-point     2 :       0.2500   -0.5000    0.0000
  band No.  band energies     occupation
    277       1.1477      2.00000
    278       1.1782      2.00000
    279       1.2502      2.00000
    280       1.3070      2.00000
    281       1.3286      2.00000
    282       1.4214      2.00000
    283       4.8948      0.00000
    284       4.9730      0.00000
    285       5.0956      0.00000
    286       5.1833      0.00000
    287       5.2693      0.00000
    288       5.2896      0.00000
 k-point     3 :      -0.5000   -0.5000   -0.5000
  band No.  band energies     occupation
    277       1.1561      2.00000
    278       1.2069      2.00000
    279       1.2806      2.00000
    280       1.3146      2.00000
    281       1.3328      2.00000
    282       1.3884      2.00000
    283       4.9005      0.00000
    284       4.9774      0.00000
    285       5.0928      0.00000
    286       5.1915      0.00000
    287       5.2778      0.00000
    288       5.2870      0.00000
```
The first 12 valence levels, from the gap outwards: 1.4214 1.3286 1.3070 1.2502 1.1782 1.1477 1.1097 1.0948 1.0388 1.0002 0.9859 0.9647

Pattern 3, reversed: 12 cycles, energy −912.3326 eV, root mean square force 0.930 eV/Å.

```
 k-point     2 :       0.2500   -0.5000    0.0000
  band No.  band energies     occupation
    277       1.1293      2.00000
    278       1.1515      2.00000
    279       1.1817      2.00000
    280       1.2673      2.00000
    281       1.3289      2.00000
    282       1.3725      2.00000
    283       5.0005      0.00000
    284       5.0855      0.00000
    285       5.1302      0.00000
    286       5.3117      0.00000
    287       5.3551      0.00000
    288       5.3976      0.00000
 k-point     3 :      -0.5000   -0.5000   -0.5000
  band No.  band energies     occupation
    277       1.1296      2.00000
    278       1.1710      2.00000
    279       1.2158      2.00000
    280       1.2679      2.00000
    281       1.3247      2.00000
    282       1.3690      2.00000
    283       4.9951      0.00000
    284       5.0835      0.00000
    285       5.1365      0.00000
    286       5.3034      0.00000
    287       5.3436      0.00000
    288       5.4005      0.00000
```
The first 12 valence levels, from the gap outwards: 1.3725 1.3289 1.2673 1.1817 1.1515 1.1293 1.1058 1.0756 1.0618 1.0055 0.9793 0.9261

| Pattern | Separation, forward (eV) | Reversed (eV) | Their mean (eV) | Less that at rest (meV) | Valence edge's shift (meV) | Conduction edge's shift (meV) |
| --- | --- | --- | --- | --- | --- | --- |
| 1 | 3.5621 | 3.4804 | 3.5213 | −318.8 | +185.6 | −133.3 |
| 2 | 3.5365 | 3.5974 | 3.5670 | −273.1 | +151.7 | −121.4 |
| 3 | 3.4791 | 3.6226 | 3.5508 | −289.2 | +130.2 | −159.0 |

The mean shift of the gap is −293.7 meV, with a standard error of 13.4 meV over the 3 patterns.

#### Main supercell at 300 K

Pattern 1, forward: 12 cycles, energy −910.8968 eV, root mean square force 1.006 eV/Å.

```
 k-point     2 :       0.2500   -0.5000    0.0000
  band No.  band energies     occupation
    277       1.1804      2.00000
    278       1.2199      2.00000
    279       1.2712      2.00000
    280       1.3271      2.00000
    281       1.3720      2.00000
    282       1.4460      2.00000
    283       4.9079      0.00000
    284       5.0058      0.00000
    285       5.0365      0.00000
    286       5.1653      0.00000
    287       5.2509      0.00000
    288       5.2683      0.00000
 k-point     3 :      -0.5000   -0.5000   -0.5000
  band No.  band energies     occupation
    277       1.2215      2.00000
    278       1.2323      2.00000
    279       1.2656      2.00000
    280       1.3259      2.00000
    281       1.3870      2.00000
    282       1.4019      2.00000
    283       4.9004      0.00000
    284       5.0091      0.00000
    285       5.0377      0.00000
    286       5.1808      0.00000
    287       5.2495      0.00000
    288       5.2686      0.00000
```
The first 12 valence levels, from the gap outwards: 1.4460 1.3720 1.3271 1.2712 1.2199 1.1804 1.1443 1.1140 1.0947 1.0723 1.0382 1.0169

Pattern 1, reversed: 12 cycles, energy −910.9603 eV, root mean square force 0.916 eV/Å.

```
 k-point     2 :       0.2500   -0.5000    0.0000
  band No.  band energies     occupation
    277       1.1432      2.00000
    278       1.1955      2.00000
    279       1.2102      2.00000
    280       1.2388      2.00000
    281       1.3640      2.00000
    282       1.5466      2.00000
    283       4.9574      0.00000
    284       4.9897      0.00000
    285       5.1496      0.00000
    286       5.2401      0.00000
    287       5.2822      0.00000
    288       5.3037      0.00000
 k-point     3 :      -0.5000   -0.5000   -0.5000
  band No.  band energies     occupation
    277       1.1706      2.00000
    278       1.2086      2.00000
    279       1.2162      2.00000
    280       1.2551      2.00000
    281       1.3545      2.00000
    282       1.5394      2.00000
    283       4.9369      0.00000
    284       4.9947      0.00000
    285       5.1573      0.00000
    286       5.2530      0.00000
    287       5.2811      0.00000
    288       5.3087      0.00000
```
The first 12 valence levels, from the gap outwards: 1.5466 1.3640 1.2388 1.2102 1.1955 1.1432 1.1218 1.1092 1.0786 1.0427 1.0016 0.9749

Pattern 2, forward: 12 cycles, energy −910.9418 eV, root mean square force 0.978 eV/Å.

```
 k-point     2 :       0.2500   -0.5000    0.0000
  band No.  band energies     occupation
    277       1.1618      2.00000
    278       1.1973      2.00000
    279       1.2515      2.00000
    280       1.2987      2.00000
    281       1.3982      2.00000
    282       1.4908      2.00000
    283       4.9229      0.00000
    284       5.0104      0.00000
    285       5.0513      0.00000
    286       5.2323      0.00000
    287       5.2428      0.00000
    288       5.3114      0.00000
 k-point     3 :      -0.5000   -0.5000   -0.5000
  band No.  band energies     occupation
    277       1.1785      2.00000
    278       1.2045      2.00000
    279       1.2263      2.00000
    280       1.2966      2.00000
    281       1.3763      2.00000
    282       1.5015      2.00000
    283       4.9181      0.00000
    284       5.0203      0.00000
    285       5.0584      0.00000
    286       5.2208      0.00000
    287       5.2423      0.00000
    288       5.3055      0.00000
```
The first 12 valence levels, from the gap outwards: 1.4908 1.3982 1.2987 1.2515 1.1973 1.1618 1.1378 1.1159 1.0548 1.0175 0.9976 0.9756

Pattern 2, reversed: 12 cycles, energy −910.9888 eV, root mean square force 0.963 eV/Å.

```
 k-point     2 :       0.2500   -0.5000    0.0000
  band No.  band energies     occupation
    277       1.1976      2.00000
    278       1.2286      2.00000
    279       1.2644      2.00000
    280       1.3150      2.00000
    281       1.3666      2.00000
    282       1.4531      2.00000
    283       4.9136      0.00000
    284       5.0081      0.00000
    285       5.0992      0.00000
    286       5.2015      0.00000
    287       5.2909      0.00000
    288       5.3393      0.00000
 k-point     3 :      -0.5000   -0.5000   -0.5000
  band No.  band energies     occupation
    277       1.2160      2.00000
    278       1.2176      2.00000
    279       1.2601      2.00000
    280       1.3465      2.00000
    281       1.3514      2.00000
    282       1.4385      2.00000
    283       4.9147      0.00000
    284       5.0178      0.00000
    285       5.0959      0.00000
    286       5.2017      0.00000
    287       5.2768      0.00000
    288       5.3468      0.00000
```
The first 12 valence levels, from the gap outwards: 1.4531 1.3666 1.3150 1.2644 1.2286 1.1976 1.1281 1.0912 1.0572 1.0323 0.9654 0.9553

Pattern 3, forward: 12 cycles, energy −910.9699 eV, root mean square force 0.998 eV/Å.

```
 k-point     2 :       0.2500   -0.5000    0.0000
  band No.  band energies     occupation
    277       1.1888      2.00000
    278       1.2072      2.00000
    279       1.2579      2.00000
    280       1.3131      2.00000
    281       1.3476      2.00000
    282       1.4483      2.00000
    283       4.8716      0.00000
    284       4.9869      0.00000
    285       5.0936      0.00000
    286       5.1610      0.00000
    287       5.2501      0.00000
    288       5.2742      0.00000
 k-point     3 :      -0.5000   -0.5000   -0.5000
  band No.  band energies     occupation
    277       1.1897      2.00000
    278       1.2205      2.00000
    279       1.3001      2.00000
    280       1.3217      2.00000
    281       1.3521      2.00000
    282       1.4186      2.00000
    283       4.8785      0.00000
    284       4.9928      0.00000
    285       5.0871      0.00000
    286       5.1712      0.00000
    287       5.2533      0.00000
    288       5.2748      0.00000
```
The first 12 valence levels, from the gap outwards: 1.4483 1.3476 1.3131 1.2579 1.2072 1.1888 1.1339 1.1207 1.0716 1.0380 1.0149 0.9999

Pattern 3, reversed: 12 cycles, energy −910.8912 eV, root mean square force 0.987 eV/Å.

```
 k-point     2 :       0.2500   -0.5000    0.0000
  band No.  band energies     occupation
    277       1.1527      2.00000
    278       1.1890      2.00000
    279       1.2074      2.00000
    280       1.2804      2.00000
    281       1.3708      2.00000
    282       1.4209      2.00000
    283       4.9334      0.00000
    284       5.0991      0.00000
    285       5.1190      0.00000
    286       5.3104      0.00000
    287       5.3352      0.00000
    288       5.3824      0.00000
 k-point     3 :      -0.5000   -0.5000   -0.5000
  band No.  band energies     occupation
    277       1.1570      2.00000
    278       1.1940      2.00000
    279       1.2249      2.00000
    280       1.2937      2.00000
    281       1.3654      2.00000
    282       1.4229      2.00000
    283       4.9292      0.00000
    284       5.0953      0.00000
    285       5.1257      0.00000
    286       5.2917      0.00000
    287       5.3231      0.00000
    288       5.3967      0.00000
```
The first 12 valence levels, from the gap outwards: 1.4209 1.3708 1.2804 1.2074 1.1890 1.1527 1.1213 1.0851 1.0766 1.0156 1.0024 0.9593

| Pattern | Separation, forward (eV) | Reversed (eV) | Their mean (eV) | Less that at rest (meV) | Valence edge's shift (meV) | Conduction edge's shift (meV) |
| --- | --- | --- | --- | --- | --- | --- |
| 1 | 3.4544 | 3.3903 | 3.4224 | −417.7 | +229.6 | −188.2 |
| 2 | 3.4273 | 3.4616 | 3.4444 | −395.6 | +205.3 | −190.4 |
| 3 | 3.4302 | 3.5083 | 3.4692 | −370.8 | +167.9 | −202.9 |

The mean shift of the gap is −394.7 meV, with a standard error of 13.5 meV over the 3 patterns.

#### Main supercell at 600 K

Pattern 1, forward: 12 cycles, energy −907.8007 eV, root mean square force 1.185 eV/Å.

```
 k-point     2 :       0.2500   -0.5000    0.0000
  band No.  band energies     occupation
    277       1.2526      2.00000
    278       1.2909      2.00000
    279       1.3412      2.00000
    280       1.3984      2.00000
    281       1.4383      2.00000
    282       1.5123      2.00000
    283       4.7629      0.00000
    284       4.9925      0.00000
    285       5.0142      0.00000
    286       5.1238      0.00000
    287       5.2207      0.00000
    288       5.2479      0.00000
 k-point     3 :      -0.5000   -0.5000   -0.5000
  band No.  band energies     occupation
    277       1.2922      2.00000
    278       1.2980      2.00000
    279       1.3255      2.00000
    280       1.4045      2.00000
    281       1.4452      2.00000
    282       1.4770      2.00000
    283       4.7578      0.00000
    284       4.9920      0.00000
    285       5.0146      0.00000
    286       5.1375      0.00000
    287       5.2194      0.00000
    288       5.2480      0.00000
```
The first 12 valence levels, from the gap outwards: 1.5123 1.4383 1.3984 1.3412 1.2909 1.2526 1.2111 1.1966 1.1692 1.1396 1.1009 1.0690

Pattern 1, reversed: 12 cycles, energy −907.7466 eV, root mean square force 1.086 eV/Å.

```
 k-point     2 :       0.2500   -0.5000    0.0000
  band No.  band energies     occupation
    277       1.2362      2.00000
    278       1.2622      2.00000
    279       1.2799      2.00000
    280       1.3315      2.00000
    281       1.5718      2.00000
    282       1.6671      2.00000
    283       4.8291      0.00000
    284       4.9536      0.00000
    285       5.0959      0.00000
    286       5.1817      0.00000
    287       5.2282      0.00000
    288       5.2997      0.00000
 k-point     3 :      -0.5000   -0.5000   -0.5000
  band No.  band energies     occupation
    277       1.2539      2.00000
    278       1.2702      2.00000
    279       1.3141      2.00000
    280       1.3461      2.00000
    281       1.5617      2.00000
    282       1.6626      2.00000
    283       4.8088      0.00000
    284       4.9544      0.00000
    285       5.1100      0.00000
    286       5.1949      0.00000
    287       5.2207      0.00000
    288       5.3129      0.00000
```
The first 12 valence levels, from the gap outwards: 1.6671 1.5718 1.3315 1.2799 1.2622 1.2362 1.2092 1.1633 1.1524 1.0796 1.0696 1.0547

Pattern 2, forward: 12 cycles, energy −907.8696 eV, root mean square force 1.152 eV/Å.

```
 k-point     2 :       0.2500   -0.5000    0.0000
  band No.  band energies     occupation
    277       1.2287      2.00000
    278       1.2740      2.00000
    279       1.3258      2.00000
    280       1.3592      2.00000
    281       1.4836      2.00000
    282       1.6016      2.00000
    283       4.8501      0.00000
    284       4.9530      0.00000
    285       5.0259      0.00000
    286       5.1482      0.00000
    287       5.1777      0.00000
    288       5.2737      0.00000
 k-point     3 :      -0.5000   -0.5000   -0.5000
  band No.  band energies     occupation
    277       1.2472      2.00000
    278       1.2668      2.00000
    279       1.3226      2.00000
    280       1.3480      2.00000
    281       1.4642      2.00000
    282       1.6098      2.00000
    283       4.8438      0.00000
    284       4.9601      0.00000
    285       5.0392      0.00000
    286       5.1386      0.00000
    287       5.1683      0.00000
    288       5.2837      0.00000
```
The first 12 valence levels, from the gap outwards: 1.6016 1.4836 1.3592 1.3258 1.2740 1.2287 1.2096 1.1842 1.1289 1.0884 1.0767 1.0346

Pattern 2, reversed: 12 cycles, energy −907.9279 eV, root mean square force 1.131 eV/Å.

```
 k-point     2 :       0.2500   -0.5000    0.0000
  band No.  band energies     occupation
    277       1.2642      2.00000
    278       1.2884      2.00000
    279       1.3441      2.00000
    280       1.3976      2.00000
    281       1.5064      2.00000
    282       1.5758      2.00000
    283       4.8011      0.00000
    284       4.9255      0.00000
    285       5.1265      0.00000
    286       5.1726      0.00000
    287       5.1957      0.00000
    288       5.2984      0.00000
 k-point     3 :      -0.5000   -0.5000   -0.5000
  band No.  band energies     occupation
    277       1.2687      2.00000
    278       1.2903      2.00000
    279       1.3392      2.00000
    280       1.4217      2.00000
    281       1.4844      2.00000
    282       1.5783      2.00000
    283       4.8019      0.00000
    284       4.9317      0.00000
    285       5.1214      0.00000
    286       5.1750      0.00000
    287       5.1925      0.00000
    288       5.2814      0.00000
```
The first 12 valence levels, from the gap outwards: 1.5758 1.5064 1.3976 1.3441 1.2884 1.2642 1.1960 1.1564 1.0921 1.0789 1.0132 0.9845

Pattern 3, forward: 12 cycles, energy −907.8807 eV, root mean square force 1.169 eV/Å.

```
 k-point     2 :       0.2500   -0.5000    0.0000
  band No.  band energies     occupation
    277       1.2580      2.00000
    278       1.2768      2.00000
    279       1.3197      2.00000
    280       1.3700      2.00000
    281       1.4123      2.00000
    282       1.5044      2.00000
    283       4.8117      0.00000
    284       4.9643      0.00000
    285       5.0927      0.00000
    286       5.1314      0.00000
    287       5.2383      0.00000
    288       5.2523      0.00000
 k-point     3 :      -0.5000   -0.5000   -0.5000
  band No.  band energies     occupation
    277       1.2539      2.00000
    278       1.2842      2.00000
    279       1.3590      2.00000
    280       1.3917      2.00000
    281       1.3999      2.00000
    282       1.4880      2.00000
    283       4.8187      0.00000
    284       4.9725      0.00000
    285       5.0817      0.00000
    286       5.1427      0.00000
    287       5.2369      0.00000
    288       5.2531      0.00000
```
The first 12 valence levels, from the gap outwards: 1.5044 1.4123 1.3700 1.3197 1.2768 1.2580 1.2143 1.1899 1.1521 1.1226 1.0841 1.0557

Pattern 3, reversed: 12 cycles, energy −907.7165 eV, root mean square force 1.178 eV/Å.

```
 k-point     2 :       0.2500   -0.5000    0.0000
  band No.  band energies     occupation
    277       1.2074      2.00000
    278       1.2546      2.00000
    279       1.2743      2.00000
    280       1.3491      2.00000
    281       1.4698      2.00000
    282       1.5144      2.00000
    283       4.8367      0.00000
    284       5.0569      0.00000
    285       5.1182      0.00000
    286       5.2743      0.00000
    287       5.2830      0.00000
    288       5.3669      0.00000
 k-point     3 :      -0.5000   -0.5000   -0.5000
  band No.  band energies     occupation
    277       1.2171      2.00000
    278       1.2449      2.00000
    279       1.2764      2.00000
    280       1.3725      2.00000
    281       1.4694      2.00000
    282       1.5183      2.00000
    283       4.8329      0.00000
    284       5.0567      0.00000
    285       5.1175      0.00000
    286       5.2438      0.00000
    287       5.2781      0.00000
    288       5.3928      0.00000
```
The first 12 valence levels, from the gap outwards: 1.5144 1.4698 1.3491 1.2743 1.2546 1.2074 1.1751 1.1314 1.1143 1.0696 1.0579 1.0356

| Pattern | Separation, forward (eV) | Reversed (eV) | Their mean (eV) | Less that at rest (meV) | Valence edge's shift (meV) | Conduction edge's shift (meV) |
| --- | --- | --- | --- | --- | --- | --- |
| 1 | 3.2455 | 3.1417 | 3.1936 | −646.5 | +323.0 | −323.5 |
| 2 | 3.2422 | 3.2261 | 3.2341 | −606.0 | +322.0 | −283.9 |
| 3 | 3.3143 | 3.3185 | 3.3164 | −523.7 | +242.7 | −281.0 |

The mean shift of the gap is −592.0 meV, with a standard error of 36.1 meV over the 3 patterns.

### The small supercell, of 48 atoms

At rest its 282 electrons fill 141 bands. VASP's settings, its cycles and its levels round the gap were:

```
ENCUT = 500
EDIFF = 1.44e-05
NBANDS = 185
ISMEAR = 0
SIGMA = 0.02
METAGGA = R2SCAN
LUSE_VDW = True
BPARAM = 11.95
CPARAM = 0.0093
ISYM = -1
```

```
       N       E                     dE             d eps       ncg     rms          rms(c)
DAV:   1    -0.458569524365E+03   -0.45857E+03   -0.76505E+00  1785   0.183E+01    0.401E+00
DAV:   2    -0.458308722132E+03    0.26080E+00   -0.13102E+00  2115   0.120E+01    0.272E+00
DAV:   3    -0.458200421107E+03    0.10830E+00   -0.26916E-01  2145   0.484E+00    0.880E-01
DAV:   4    -0.458200101933E+03    0.31917E-03   -0.62778E-02  2115   0.120E+00    0.325E-01
DAV:   5    -0.458198871411E+03    0.12305E-02   -0.78715E-03  2085   0.765E-01    0.149E-01
DAV:   6    -0.458199146446E+03   -0.27503E-03   -0.17646E-03  1770   0.167E-01    0.419E-02
DAV:   7    -0.458199169059E+03   -0.22614E-04   -0.16062E-04  1815   0.106E-01    0.202E-02
DAV:   8    -0.458199201643E+03   -0.32583E-04   -0.35630E-05  1005   0.318E-02    0.105E-02
DAV:   9    -0.458199212285E+03   -0.10642E-04   -0.12886E-05   855   0.433E-02    0.491E-03
DAV:  10    -0.458199215606E+03   -0.33212E-05   -0.59852E-06   795   0.227E-02    0.172E-03
DAV:  11    -0.458199217877E+03   -0.22707E-05   -0.32674E-06   720   0.204E-02    0.101E-03
DAV:  12    -0.458199219234E+03   -0.13569E-05   -0.21109E-06   720   0.126E-02
   1 F= -.45819922E+03 E0= -.45819922E+03  d E =-.348071E-52
```

```
 k-point     2 :       0.2500   -0.5000    0.2500
  band No.  band energies     occupation
    136       0.8408      2.00000
    137       0.9212      2.00000
    138       1.0188      2.00000
    139       1.1076      2.00000
    140       1.1448      2.00000
    141       1.2656      2.00000
    142       5.1228      0.00000
    143       5.1916      0.00000
    144       5.2354      0.00000
    145       5.4981      0.00000
    146       5.6297      0.00000
    147       5.6509      0.00000
 k-point     3 :      -0.5000   -0.5000    0.0000
  band No.  band energies     occupation
    136       0.9553      2.00000
    137       0.9553      2.00000
    138       0.9829      2.00000
    139       1.1237      2.00000
    140       1.1237      2.00000
    141       1.2278      2.00000
    142       5.1083      0.00000
    143       5.2105      0.00000
    144       5.2106      0.00000
    145       5.4846      0.00000
    146       5.6486      0.00000
    147       5.6487      0.00000
```

In the supercell's zone the valence edge lies at (0.25, −0.5, 0.25), and the conduction edge at (−0.5, −0.5, 0). The gap at rest is 5.1083 − 1.2656 = 3.8427 eV, the energy is −458.1992 eV, and the root mean square force 0.011 eV/Å.

Vibrations mix levels that are closer than a phonon's energy, which here reaches 117 meV. So each edge is followed as the mean of a group of levels, cut off at the widest spacing that starts within 100 meV of the edge and ends beyond 35 meV. That is one level for the valence edge, at 1.2656 eV, and one level for the conduction edge, at 5.1083 eV. Their separation at rest is 3.8427 eV, and its change is taken as the gap's shift.

#### Small supercell at 300 K

Pattern 1, forward: 12 cycles, energy −455.4933 eV, root mean square force 0.909 eV/Å.

```
 k-point     2 :       0.2500   -0.5000    0.2500
  band No.  band energies     occupation
    136       0.9550      2.00000
    137       1.0241      2.00000
    138       1.0663      2.00000
    139       1.1972      2.00000
    140       1.2730      2.00000
    141       1.4846      2.00000
    142       5.0368      0.00000
    143       5.1936      0.00000
    144       5.3222      0.00000
    145       5.3979      0.00000
    146       5.4739      0.00000
    147       5.5954      0.00000
 k-point     3 :      -0.5000   -0.5000    0.0000
  band No.  band energies     occupation
    136       0.9819      2.00000
    137       1.0459      2.00000
    138       1.0979      2.00000
    139       1.2097      2.00000
    140       1.2471      2.00000
    141       1.4853      2.00000
    142       5.0347      0.00000
    143       5.1697      0.00000
    144       5.3317      0.00000
    145       5.3865      0.00000
    146       5.4980      0.00000
    147       5.5822      0.00000
```

Pattern 1, reversed: 12 cycles, energy −455.5985 eV, root mean square force 0.961 eV/Å.

```
 k-point     2 :       0.2500   -0.5000    0.2500
  band No.  band energies     occupation
    136       0.9593      2.00000
    137       1.0478      2.00000
    138       1.0978      2.00000
    139       1.1438      2.00000
    140       1.2219      2.00000
    141       1.5115      2.00000
    142       4.8992      0.00000
    143       5.1254      0.00000
    144       5.2550      0.00000
    145       5.3595      0.00000
    146       5.5119      0.00000
    147       5.6686      0.00000
 k-point     3 :      -0.5000   -0.5000    0.0000
  band No.  band energies     occupation
    136       1.0228      2.00000
    137       1.0273      2.00000
    138       1.0315      2.00000
    139       1.1721      2.00000
    140       1.2111      2.00000
    141       1.5158      2.00000
    142       4.8903      0.00000
    143       5.1215      0.00000
    144       5.2402      0.00000
    145       5.3725      0.00000
    146       5.5126      0.00000
    147       5.6770      0.00000
```

Pattern 2, forward: 12 cycles, energy −455.5446 eV, root mean square force 1.006 eV/Å.

```
 k-point     2 :       0.2500   -0.5000    0.2500
  band No.  band energies     occupation
    136       1.0367      2.00000
    137       1.0996      2.00000
    138       1.1585      2.00000
    139       1.2045      2.00000
    140       1.2688      2.00000
    141       1.3213      2.00000
    142       5.0684      0.00000
    143       5.1973      0.00000
    144       5.3318      0.00000
    145       5.3692      0.00000
    146       5.4897      0.00000
    147       5.5704      0.00000
 k-point     3 :      -0.5000   -0.5000    0.0000
  band No.  band energies     occupation
    136       1.0466      2.00000
    137       1.1055      2.00000
    138       1.1677      2.00000
    139       1.2077      2.00000
    140       1.2452      2.00000
    141       1.2913      2.00000
    142       5.0299      0.00000
    143       5.2126      0.00000
    144       5.3365      0.00000
    145       5.3751      0.00000
    146       5.4976      0.00000
    147       5.5404      0.00000
```

Pattern 2, reversed: 12 cycles, energy −455.4902 eV, root mean square force 1.032 eV/Å.

```
 k-point     2 :       0.2500   -0.5000    0.2500
  band No.  band energies     occupation
    136       1.0265      2.00000
    137       1.0826      2.00000
    138       1.1464      2.00000
    139       1.1978      2.00000
    140       1.2877      2.00000
    141       1.4059      2.00000
    142       4.7521      0.00000
    143       5.0681      0.00000
    144       5.1150      0.00000
    145       5.1929      0.00000
    146       5.2923      0.00000
    147       5.6758      0.00000
 k-point     3 :      -0.5000   -0.5000    0.0000
  band No.  band energies     occupation
    136       1.0903      2.00000
    137       1.1095      2.00000
    138       1.1581      2.00000
    139       1.2150      2.00000
    140       1.2878      2.00000
    141       1.3639      2.00000
    142       4.7532      0.00000
    143       5.0862      0.00000
    144       5.0992      0.00000
    145       5.1834      0.00000
    146       5.2763      0.00000
    147       5.6623      0.00000
```

| Pattern | Separation, forward (eV) | Reversed (eV) | Their mean (eV) | Less that at rest (meV) | Valence edge's shift (meV) | Conduction edge's shift (meV) |
| --- | --- | --- | --- | --- | --- | --- |
| 1 | 3.5501 | 3.3788 | 3.4645 | −378.2 | +232.5 | −145.8 |
| 2 | 3.7086 | 3.3473 | 3.5279 | −314.8 | +98.0 | −216.8 |

The mean shift of the gap is −346.5 meV, with a standard error of 31.7 meV over the 2 patterns.

### Wider groups of levels

Displacements also make the edge's levels repel those a little further out. That narrows the gap in the real crystal too, but a supercell holds only a few of those levels, and one that happens to lie close can push far too hard. In a flat band the outermost level is also just that of the site which the displacements favour most. The mean of a wider group, cut off at the widest spacing between 0.15 and 0.35 eV from the edge, has none of these effects among its own levels, real or not, though it keeps those with deeper ones, and may take in other bands that move differently. Its difference from the edge's own shift is counted as an error. In the main supercell the wide groups have 12 and 6 of the valence and conduction levels, whose means lie 4.1387 eV apart at rest. In the small supercell the wide groups have 4 and 3 of the valence and conduction levels, whose means lie 4.0423 eV apart at rest.

| Supercell | T (K) | Pattern | Separation, forward (eV) | Reversed (eV) | Their mean less that at rest (meV) |
| --- | --- | --- | --- | --- | --- |
| Main | 0 | 1 | 3.9698 | 4.0474 | −130.0 |
| Main | 0 | 2 | 4.0095 | 4.0299 | −119.0 |
| Main | 0 | 3 | 3.9689 | 4.0783 | −115.1 |
| Main | 300 | 1 | 3.9163 | 3.9864 | −187.4 |
| Main | 300 | 2 | 3.9528 | 3.9711 | −176.8 |
| Main | 300 | 3 | 3.9311 | 4.0368 | −154.7 |
| Main | 600 | 1 | 3.8015 | 3.8438 | −316.0 |
| Main | 600 | 2 | 3.8227 | 3.8425 | −306.1 |
| Main | 600 | 3 | 3.8376 | 3.9325 | −253.6 |
| Small | 300 | 1 | 3.9234 | 3.8403 | −160.4 |
| Small | 300 | 2 | 3.9547 | 3.7201 | −204.9 |

### The amplitudes against DFT's forces

The displaced supercells also test the amplitudes. DFT's forces F do the work W = −F·u against the displacements u, which for harmonic motion is twice the energy E above rest. So 2E − W/2 is the quadratic part of DFT's energy, which should equal the potential's harmonic energy, and W/2 − E is the quartic part.

| T (K) | Pattern | Potential's harmonic energy (eV) | E, mean of the pair (eV) | W, mean of the pair (eV) | Quadratic part (eV) | Quartic part (eV) |
| --- | --- | --- | --- | --- | --- | --- |
| 0 | 1 | 3.919 | 4.006 | 8.029 | 3.997 | 0.009 |
| 0 | 2 | 3.919 | 4.003 | 8.019 | 3.996 | 0.007 |
| 0 | 3 | 3.919 | 4.013 | 8.048 | 4.002 | 0.011 |
| 300 | 1 | 5.270 | 5.419 | 10.879 | 5.399 | 0.020 |
| 300 | 2 | 5.270 | 5.382 | 10.750 | 5.390 | −0.007 |
| 300 | 3 | 5.270 | 5.417 | 10.867 | 5.401 | 0.016 |
| 600 | 1 | 8.257 | 8.574 | 17.327 | 8.485 | 0.089 |
| 600 | 2 | 8.257 | 8.449 | 16.878 | 8.459 | −0.010 |
| 600 | 3 | 8.257 | 8.549 | 17.227 | 8.485 | 0.065 |

The mean work over twice the potential's mean harmonic energy is r = 1.025 at 0 K, r = 1.028 at 300 K and r = 1.038 at 600 K. A ratio above 1, from either part, means that DFT's own amplitudes would be smaller. Their squares, and with them the shift, go as 1/√r at 0 K and nearer to 1/r when warm.

### Polar waves longer than the supercell

A periodic supercell holds no wave longer than itself, and so misses the long-range field of those longitudinal optical phonons, which binds a free electron and a free hole. That part is added by Fröhlich's model, to lowest order, over a sphere of wave vectors with the volume of the supercell's zone. Its radius is q = (6π²/1272)^(1/3) = 0.3597 Å⁻¹. A phonon of energy ħω and strength s moves an edge of mass m into the gap by s (e²k/π) [(n + 1) arctan(q/k) + (n/2) ln|(q − k)/(q + k)|], where k = √(2mω/ħ), n is its Bose occupation and e² = 14.400 eV Å. The second term, for absorption, works against the first, so this part need not grow on warming. Its singularity at q = k is rounded off over a tenth of k.

The phonons and strengths are the poles of the inverse of the direction-averaged permittivity, from this structure's Born charges, modes at Γ and electronic permittivity, ε∞ = 3.335. Those three are taken from the calculation of the permittivity and Born charges, by perturbation theory and finite displacements. The strengths add up to 0.1571, which is 1/ε∞ less the inverse of the static permittivity. The bands' curvatures are second differences of VASP's r²SCAN levels in the relaxed structure, at each edge and 0.05 Å⁻¹ to either side of it:

| Inverse mass (1/mₑ) | Along x | Along y | Along z |
| --- | --- | --- | --- |
| Holes | 0.252 | 0.257 | 0.425 |
| Electrons | 0.105 | 0.220 | 0.210 |

The masses are the inverses of these. The formula is averaged over 400 directions d, along each of which the inverse mass is the sum of d²/m over x, y and z.

| Phonon (meV) | Strength s | Hole at 0 K (meV) | Electron at 0 K (meV) | Hole at 300 K (meV) | Electron at 300 K (meV) | Hole at 600 K (meV) | Electron at 600 K (meV) |
| --- | --- | --- | --- | --- | --- | --- | --- |
| 10.78 | 0.0018 | 1.1 | 1.3 | 2.7 | 3.1 | 4.7 | 5.3 |
| 13.88 | 0.0003 | 0.2 | 0.2 | 0.4 | 0.4 | 0.6 | 0.7 |
| 16.70 | 0.0016 | 1.1 | 1.3 | 1.9 | 2.2 | 3.1 | 3.3 |
| 17.34 | 0.0016 | 1.1 | 1.4 | 2.0 | 2.2 | 3.2 | 3.4 |
| 18.82 | 0.0003 | 0.2 | 0.3 | 0.4 | 0.4 | 0.6 | 0.6 |
| 19.17 | 0.0010 | 0.7 | 0.9 | 1.2 | 1.4 | 1.9 | 2.0 |
| 22.19 | 0.0004 | 0.3 | 0.4 | 0.5 | 0.6 | 0.8 | 0.8 |
| 25.60 | 0.0021 | 1.7 | 2.1 | 2.3 | 2.6 | 3.4 | 3.4 |
| 26.53 | 0.0005 | 0.4 | 0.5 | 0.5 | 0.6 | 0.7 | 0.7 |
| 28.65 | 0.0002 | 0.1 | 0.2 | 0.2 | 0.2 | 0.2 | 0.2 |
| 31.08 | 0.0001 | 0.1 | 0.1 | 0.1 | 0.1 | 0.2 | 0.1 |
| 31.96 | 0.0010 | 0.9 | 1.1 | 1.1 | 1.2 | 1.5 | 1.4 |
| 33.13 | 0.0001 | 0.1 | 0.1 | 0.1 | 0.1 | 0.2 | 0.2 |
| 33.30 | 0.0016 | 1.4 | 1.7 | 1.7 | 1.9 | 2.3 | 2.2 |
| 36.92 | 0.0027 | 2.5 | 2.9 | 2.9 | 3.1 | 3.7 | 3.5 |
| 39.19 | 0.0005 | 0.5 | 0.5 | 0.5 | 0.6 | 0.7 | 0.6 |
| 41.10 | 0.0022 | 2.1 | 2.4 | 2.3 | 2.5 | 2.9 | 2.6 |
| 43.28 | 0.0057 | 5.4 | 6.4 | 6.0 | 6.4 | 7.3 | 6.6 |
| 44.40 | 0.0039 | 3.8 | 4.4 | 4.1 | 4.4 | 4.9 | 4.5 |
| 46.35 | 0.0002 | 0.2 | 0.3 | 0.2 | 0.3 | 0.3 | 0.2 |
| 52.58 | 0.0004 | 0.4 | 0.4 | 0.4 | 0.4 | 0.5 | 0.4 |
| 53.77 | 0.0004 | 0.4 | 0.5 | 0.4 | 0.5 | 0.5 | 0.4 |
| 56.37 | 0.0009 | 1.0 | 1.1 | 1.0 | 1.1 | 1.1 | 1.0 |
| 57.65 | 0.0027 | 2.8 | 3.2 | 2.9 | 3.1 | 3.2 | 2.7 |
| 59.07 | 0.0043 | 4.5 | 5.2 | 4.7 | 5.0 | 5.1 | 4.4 |
| 60.43 | 0.0006 | 0.7 | 0.8 | 0.7 | 0.7 | 0.7 | 0.7 |
| 66.34 | 0.0014 | 1.5 | 1.7 | 1.5 | 1.7 | 1.6 | 1.4 |
| 67.58 | 0.0041 | 4.4 | 5.1 | 4.5 | 4.9 | 4.7 | 4.2 |
| 73.66 | 0.0004 | 0.5 | 0.5 | 0.5 | 0.5 | 0.5 | 0.4 |
| 76.83 | 0.0059 | 6.5 | 7.4 | 6.6 | 7.2 | 6.6 | 6.0 |
| 81.62 | 0.0017 | 1.9 | 2.1 | 1.9 | 2.1 | 1.9 | 1.8 |
| 83.48 | 0.0037 | 4.2 | 4.7 | 4.2 | 4.6 | 4.1 | 3.9 |
| 88.27 | 0.0055 | 6.3 | 7.1 | 6.3 | 6.9 | 6.2 | 5.9 |
| 91.05 | 0.0004 | 0.5 | 0.5 | 0.5 | 0.5 | 0.5 | 0.5 |
| 92.87 | 0.0029 | 3.4 | 3.8 | 3.4 | 3.7 | 3.3 | 3.2 |
| 95.94 | 0.0021 | 2.5 | 2.8 | 2.5 | 2.7 | 2.4 | 2.4 |
| 97.53 | 0.0024 | 2.8 | 3.2 | 2.8 | 3.1 | 2.7 | 2.7 |
| 100.21 | 0.0029 | 3.4 | 3.8 | 3.4 | 3.8 | 3.3 | 3.3 |
| 102.18 | 0.0090 | 10.7 | 11.9 | 10.6 | 11.7 | 10.2 | 10.4 |
| 108.22 | 0.0275 | 33.3 | 36.9 | 33.1 | 36.5 | 31.4 | 33.1 |
| 111.67 | 0.0030 | 3.6 | 4.0 | 3.6 | 4.0 | 3.4 | 3.6 |
| 116.05 | 0.0045 | 5.6 | 6.1 | 5.5 | 6.1 | 5.2 | 5.6 |
| 120.89 | 0.0424 | 52.5 | 58.0 | 52.3 | 57.6 | 49.3 | 53.9 |
| Sum | 0.1571 | 177.3 | 199.5 | 184.4 | 202.5 | 191.5 | 194.3 |

Both edges move into the gap, so its shift is minus their sum. A band isn't parabolic over the whole sphere, so the sum is repeated with every mass halved and doubled, and the larger change is its error bar.

| T (K) | Shift of the gap (meV) | With the masses halved | Doubled | Error bar |
| --- | --- | --- | --- | --- |
| 0 | −376.8 | −318.9 | −425.7 | 58.0 |
| 300 | −386.9 | −334.8 | −423.7 | 52.1 |
| 600 | −385.8 | −364.6 | −396.4 | 21.2 |

Fröhlich's coupling constant, the sum of s e²k/2ħω averaged over directions, is 3.84 for holes and 5.10 for electrons with these masses. The carriers' calculation uses its own bands' thermally averaged masses and one effective phonon, so its constants differ.

### Thermal expansion

The supercells keep the static lattice. In the calculation of compression and biaxial strain, VASP's relaxations under pressure changed this polymorph's gap by dE/d ln V = −0.83 eV. The calculation of thermal expansion and heat capacity works to first order in the phonons' Grüneisen tensors, in the structure search's learned potential, which isn't PET-MAD. It gave the volume's expansion coefficient, in 10⁻⁶/K, as 8.8 at 100 K, 17.2 at 200 K, 22.4 at 300 K, 25.5 at 400 K and 28.5 at 600 K. That is joined by straight lines from zero at 0 K and integrated. This leaves out the expansion by zero-point motion, and takes the cell to swell in the shape in which it shrinks under pressure.

| T (K) | ΔV/V | Shift of the gap (meV) |
| --- | --- | --- |
| 300 | 0.00372 | −0.83 eV × 0.00372 = −3.1 |
| 600 | 0.01151 | −0.83 eV × 0.01151 = −9.6 |

### Error bars and the sum

The sampling error is the standard error over the patterns. The error from the choice of levels is the difference from the wide groups' mean shifts, of −121.4 meV at 0 K, −172.9 meV at 300 K and −291.9 meV at 600 K. The error from the size is the difference between the two supercells' wide groups at 300 K, |−172.9 − (−182.6)| = 9.7 meV, or that difference's standard error of 24.2 meV if it is more. It includes the smaller supercell's sampling noise and its coarser sum over the electrons' wave vectors, and tests no direction in which the two are equally long. At another temperature it is multiplied by the ratio of the wide groups' shifts, capped at 2. The error from the amplitudes is the shift times |1/√r − 1| at 0 K, and times |1/r − 1| above.

| T (K) | Sampling (meV) | Choice of levels (meV) | Supercell's size, by the wider groups (meV) | Amplitudes (meV) | In quadrature (meV) | DFT's restoring work over the harmonic one |
| --- | --- | --- | --- | --- | --- | --- |
| 0 | 13.4 | 172.4 | 17.0 | 3.6 | 173.8 | 1.02 |
| 300 | 13.5 | 221.8 | 24.2 | 10.7 | 223.8 | 1.03 |
| 600 | 36.1 | 300.2 | 40.9 | 21.8 | 305.9 | 1.04 |

The parts add up as follows, and their bars in quadrature.

| T (K) | In the supercell (meV) | By longer polar waves (meV) | By expansion (meV) | In all (meV) |
| --- | --- | --- | --- | --- |
| 0 | −294 ± 174 | −377 ± 58 | 0 | −671 ± 183 |
| 300 | −395 ± 224 | −387 ± 52 | −3 | −785 ± 230 |
| 600 | −592 ± 306 | −386 ± 21 | −10 | −988 ± 307 |

Between 300 and 600 K the slope is (−988 − (−785))/300 = −0.677 meV/K. The patterns' own slopes in the supercell are −0.763, −0.701 and −0.509 meV/K, with a standard error of 0.076. The errors from the levels, the size and the amplitudes change between those temperatures by 0.261, 0.056 and 0.037 meV/K, and all four in quadrature give ±0.280 meV/K.

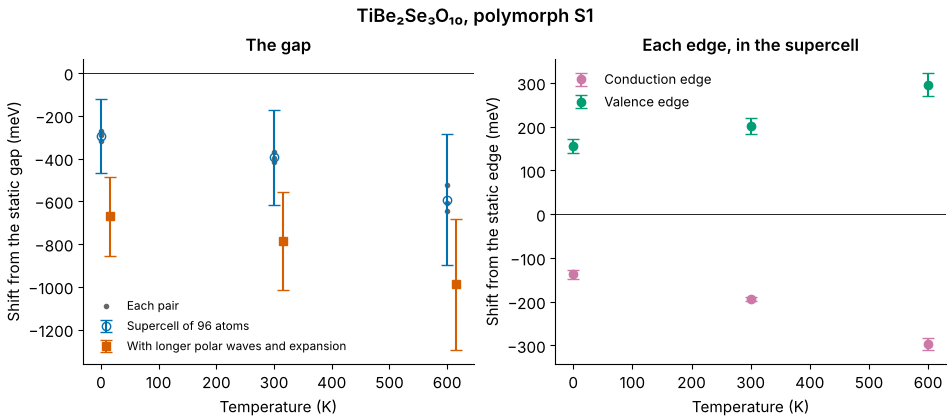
The gap's shift from its value with the atoms at rest, with its error bars (left), and each edge's shift in the main supercell, with its standard error (right). Points of one temperature are set a little apart.

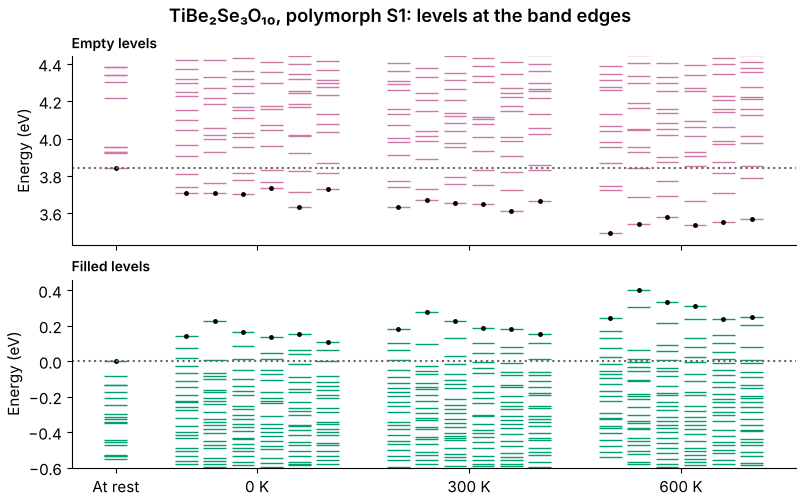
The levels at each band edge's wave vector in the main supercell, at rest and in each displaced arrangement that is used, measured from the highest filled level at rest. Black dots are the means that stand for the edges, and the dotted lines are those at rest.

### Limits

No bar covers the functional's error in the coupling, or the error of the expansion's part. Self-trapping and spin–orbit coupling are left out. Each edge is followed at one wave vector, and another may pass it.

The valence edge lies among many close levels, so its outermost ones pick out whichever sites the displacements favour. Reversal doesn't cancel that, and it grows with the supercell. Its wider group moves by +93, +125 and +197 meV, which that edge's standard errors don't cover, and the error from the choice of levels is one-sided, towards a smaller shift.

The conduction edge lies among many close levels, so its outermost ones pick out whichever sites the displacements favour. Reversal doesn't cancel that, and it grows with the supercell. Its wider group moves by −29, −48 and −95 meV, which that edge's standard errors don't cover, and the error from the choice of levels is one-sided, towards a smaller shift.

Fröhlich's coupling constant is 3.8 for holes and 5.1 for electrons, from the masses at the very edges and summed over all polar phonons (thermally averaged masses and one effective phonon, as used for mobility, give other values). The longer polar waves are taken only to lowest order, which no bar covers.

The longer polar waves' part is for a free electron and a free hole, and would be smaller for a bound pair. Its bar is from halving and doubling the masses.

The expansion by zero-point motion is left out.

### Wall time and hardware

Phonons by finite displacements in PET-MAD, supercells of 96 and 48 atoms: 90 s of wall time on 16 virtual x86-64 CPUs (Intel(R) Xeon(R) Processor @ 2.80GHz), loading included

## Molecular dynamics of TiBe2Se3O10, polymorph S1

Classical molecular dynamics in a learned interatomic potential, by velocity Verlet with stochastic rescaling of the velocities and of the cell, which sample the constant-temperature, constant-pressure ensemble. It asks whether the structure survives heat, where it melts, and how its atoms move. The nuclei are classical, which overstates the heat capacity and the expansion of light or stiffly bound atoms near room temperature, and understates their motion. The potential has no explicit electrons. The runs last tens of picoseconds in small boxes, so surviving them shows that nothing happens quickly, and says nothing of slow decomposition.

### The box

Relaxed again in the learned potential, the cell has 16 atoms, with a = 4.497, b = 7.012 and c = 7.741 Å, α = 65.7°, β = 78.1° and γ = 72.9°. Its volume is 13.227 Å³ per atom, 0.2% less than in r²SCAN+rVV10. This is the smallest cell with its shortest edges, and all directions below refer to it.

| Atom | Element | x | y | z |
| --- | --- | --- | --- | --- |
| 1 | Be | 0.8267 | 0.7084 | 0.6193 |
| 2 | Be | 0.7845 | 0.1450 | 0.5828 |
| 3 | O | 0.4780 | 0.9900 | 0.9603 |
| 4 | O | 0.0235 | 0.1089 | 0.7391 |
| 5 | O | 0.5157 | 0.3359 | 0.6355 |
| 6 | O | 0.7540 | 0.6779 | 0.4380 |
| 7 | O | 0.6198 | 0.9408 | 0.6399 |
| 8 | O | 0.8701 | 0.1016 | 0.1152 |
| 9 | O | 0.9016 | 0.2514 | 0.3656 |
| 10 | O | 0.7488 | 0.5155 | 0.8117 |
| 11 | O | 0.1835 | 0.7237 | 0.5809 |
| 12 | O | 0.2645 | 0.3464 | 0.0494 |
| 13 | Ti | 0.6500 | 0.2748 | 0.8973 |
| 14 | Se | 0.4416 | 0.5899 | 0.4529 |
| 15 | Se | 0.1390 | 0.1319 | 0.2224 |
| 16 | Se | 0.3346 | 0.9003 | 0.8358 |

It was repeated 3×3×2 times, which gives 288 atoms and a box 12.8 Å wide at its narrowest. The time step was 2 fs, set by the lightest atom.

### Heating until it flows

Three independent runs began at 100 K and were heated at 20 K/ps at zero pressure, with the cell free to change size and shape. The first run's table has every element. Each row is a mean over 2 ps. An element's order is the projection of its 20 strongest Bragg amplitudes on those of the crystal at rest, Re Σ F(hkl) F₀(hkl)* / Σ |F₀(hkl)|². Vibration lowers it gently, and melting takes it to 0. Its move is the mean squared shift, in Å², of its atoms' mean positions since two rows before. The order counts as lost from where its mean over the atoms stays under 0.25, which sliding layers or turning groups can bring about too. The box flows from where every element's move stays over 1.5 Å².

| T (K) | Enthalpy (meV/atom) | V (Å³/atom) | Be order | O order | Ti order | Se order | Mean order | Be move | O move | Ti move | Se move |
| --- | --- | --- | --- | --- | --- | --- | --- | --- | --- | --- | --- |
| 120 | 0.0 | 13.234 | 0.99 | 0.99 | 1.00 | 0.99 | 0.99 | 0.00 | 0.00 | 0.00 | 0.00 |
| 160 | 10.8 | 13.277 | 0.99 | 0.98 | 1.00 | 0.99 | 0.99 | 0.00 | 0.00 | 0.00 | 0.00 |
| 200 | 21.4 | 13.334 | 0.99 | 0.98 | 1.00 | 0.99 | 0.98 | 0.00 | 0.00 | 0.00 | 0.00 |
| 240 | 28.8 | 13.276 | 0.99 | 0.98 | 0.99 | 0.98 | 0.98 | 0.00 | 0.00 | 0.00 | 0.00 |
| 280 | 41.2 | 13.306 | 0.99 | 0.97 | 0.99 | 0.98 | 0.98 | 0.00 | 0.00 | 0.00 | 0.00 |
| 320 | 50.5 | 13.393 | 0.98 | 0.96 | 0.99 | 0.98 | 0.97 | 0.00 | 0.00 | 0.00 | 0.00 |
| 360 | 66.2 | 13.427 | 0.98 | 0.96 | 0.99 | 0.97 | 0.97 | 0.00 | 0.00 | 0.00 | 0.00 |
| 400 | 76.1 | 13.387 | 0.98 | 0.95 | 0.99 | 0.97 | 0.96 | 0.00 | 0.00 | 0.00 | 0.00 |
| 440 | 85.6 | 13.416 | 0.98 | 0.95 | 0.99 | 0.97 | 0.96 | 0.00 | 0.00 | 0.00 | 0.00 |
| 480 | 97.6 | 13.448 | 0.98 | 0.95 | 0.99 | 0.96 | 0.96 | 0.00 | 0.00 | 0.00 | 0.00 |
| 520 | 102.5 | 13.509 | 0.97 | 0.94 | 0.99 | 0.96 | 0.95 | 0.00 | 0.00 | 0.00 | 0.00 |
| 560 | 118.1 | 13.397 | 0.97 | 0.94 | 0.98 | 0.95 | 0.95 | 0.00 | 0.00 | 0.00 | 0.00 |
| 600 | 133.6 | 13.640 | 0.97 | 0.93 | 0.98 | 0.95 | 0.94 | 0.00 | 0.00 | 0.00 | 0.00 |
| 640 | 144.9 | 13.374 | 0.97 | 0.93 | 0.98 | 0.96 | 0.94 | 0.00 | 0.00 | 0.00 | 0.00 |
| 680 | 151.5 | 13.518 | 0.97 | 0.92 | 0.98 | 0.95 | 0.93 | 0.00 | 0.00 | 0.00 | 0.00 |
| 720 | 159.6 | 13.481 | 0.96 | 0.92 | 0.98 | 0.94 | 0.93 | 0.00 | 0.00 | 0.00 | 0.00 |
| 760 | 173.2 | 13.510 | 0.96 | 0.91 | 0.98 | 0.94 | 0.93 | 0.00 | 0.00 | 0.00 | 0.00 |
| 800 | 188.1 | 13.642 | 0.95 | 0.89 | 0.97 | 0.93 | 0.91 | 0.00 | 0.00 | 0.00 | 0.00 |
| 840 | 193.4 | 13.634 | 0.95 | 0.88 | 0.97 | 0.92 | 0.90 | 0.00 | 0.00 | 0.00 | 0.00 |
| 880 | 204.3 | 13.621 | 0.95 | 0.89 | 0.97 | 0.94 | 0.91 | 0.00 | 0.00 | 0.00 | 0.00 |
| 920 | 216.2 | 13.701 | 0.94 | 0.88 | 0.97 | 0.92 | 0.90 | 0.00 | 0.00 | 0.00 | 0.00 |
| 960 | 228.3 | 13.698 | 0.95 | 0.89 | 0.97 | 0.92 | 0.91 | 0.00 | 0.00 | 0.00 | 0.00 |
| 1000 | 234.9 | 13.607 | 0.95 | 0.89 | 0.97 | 0.93 | 0.91 | 0.00 | 0.00 | 0.00 | 0.00 |
| 1040 | 247.7 | 13.666 | 0.94 | 0.88 | 0.97 | 0.91 | 0.90 | 0.00 | 0.00 | 0.00 | 0.00 |
| 1080 | 265.8 | 13.679 | 0.93 | 0.86 | 0.96 | 0.92 | 0.89 | 0.00 | 0.00 | 0.00 | 0.00 |
| 1120 | 273.2 | 13.856 | 0.93 | 0.85 | 0.96 | 0.90 | 0.87 | 0.00 | 0.00 | 0.00 | 0.00 |
| 1160 | 273.7 | 13.786 | 0.93 | 0.84 | 0.96 | 0.91 | 0.87 | 0.00 | 0.00 | 0.00 | 0.00 |
| 1200 | 284.3 | 13.634 | 0.93 | 0.85 | 0.96 | 0.90 | 0.87 | 0.00 | 0.00 | 0.00 | 0.00 |
| 1240 | 302.7 | 13.914 | 0.92 | 0.82 | 0.95 | 0.88 | 0.86 | 0.00 | 0.00 | 0.00 | 0.00 |
| 1280 | 324.3 | 14.046 | 0.92 | 0.82 | 0.95 | 0.88 | 0.85 | 0.01 | 0.01 | 0.00 | 0.01 |
| 1320 | 336.9 | 14.156 | 0.90 | 0.81 | 0.96 | 0.89 | 0.85 | 0.01 | 0.00 | 0.00 | 0.01 |
| 1360 | 338.7 | 13.945 | 0.91 | 0.82 | 0.95 | 0.89 | 0.85 | 0.01 | 0.01 | 0.00 | 0.00 |
| 1400 | 340.6 | 14.016 | 0.92 | 0.82 | 0.95 | 0.89 | 0.86 | 0.01 | 0.00 | 0.00 | 0.00 |
| 1440 | 358.0 | 14.048 | 0.92 | 0.82 | 0.95 | 0.89 | 0.85 | 0.01 | 0.00 | 0.00 | 0.00 |
| 1480 | 383.8 | 14.071 | 0.89 | 0.80 | 0.95 | 0.87 | 0.83 | 0.01 | 0.01 | 0.00 | 0.01 |
| 1520 | 381.4 | 14.210 | 0.90 | 0.79 | 0.95 | 0.87 | 0.83 | 0.01 | 0.00 | 0.00 | 0.00 |
| 1560 | 395.9 | 14.174 | 0.88 | 0.78 | 0.94 | 0.86 | 0.82 | 0.01 | 0.01 | 0.00 | 0.01 |
| 1600 | 423.9 | 14.383 | 0.87 | 0.74 | 0.93 | 0.84 | 0.78 | 0.01 | 0.01 | 0.01 | 0.01 |
| 1640 | 447.3 | 14.259 | 0.85 | 0.72 | 0.93 | 0.84 | 0.77 | 0.01 | 0.01 | 0.01 | 0.01 |
| 1680 | 456.4 | 14.518 | 0.86 | 0.71 | 0.92 | 0.82 | 0.76 | 0.01 | 0.01 | 0.01 | 0.01 |
| 1720 | 443.4 | 14.235 | 0.87 | 0.73 | 0.92 | 0.84 | 0.78 | 0.02 | 0.01 | 0.01 | 0.01 |
| 1760 | 461.6 | 14.405 | 0.85 | 0.74 | 0.93 | 0.84 | 0.78 | 0.02 | 0.02 | 0.02 | 0.01 |
| 1800 | 500.3 | 14.701 | 0.74 | 0.61 | 0.89 | 0.76 | 0.67 | 0.08 | 0.07 | 0.05 | 0.04 |
| 1840 | 551.0 | 15.464 | 0.39 | 0.24 | 0.59 | 0.44 | 0.32 | 1.54 | 1.13 | 1.06 | 0.44 |
| 1880 | 580.8 | 16.290 | 0.12 | 0.03 | 0.39 | 0.19 | 0.09 | 4.12 | 2.72 | 2.09 | 1.46 |
| 1920 | 615.8 | 16.844 | 0.07 | 0.01 | 0.21 | 0.09 | 0.05 | 5.80 | 5.35 | 4.24 | 3.71 |
| 1960 | 633.0 | 17.083 | 0.05 | -0.01 | 0.13 | 0.02 | 0.01 | 6.25 | 6.05 | 3.73 | 3.76 |
| 2000 | 637.7 | 17.279 | 0.04 | 0.02 | 0.10 | 0.02 | 0.03 | 4.34 | 6.15 | 5.11 | 3.75 |
| 2040 | 679.2 | 17.578 | 0.09 | 0.00 | -0.01 | 0.06 | 0.02 | 4.20 | 6.54 | 6.16 | 4.63 |
| 2080 | 711.3 | 17.456 | 0.05 | 0.00 | -0.05 | 0.01 | 0.00 | 5.58 | 8.16 | 4.71 | 6.86 |

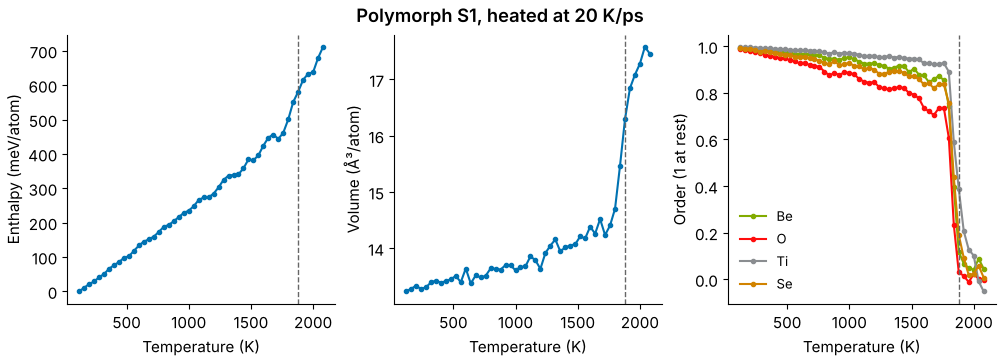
The enthalpy (from the first point), volume and each element's order as polymorph S1 is heated at 20 K/ps in the learned potential. The dashed line, at 1880 K, is where the order's mean over the atoms falls under 0.25 for good.

Heated at 20 K/ps, the crystal lost its order at about 1880 K, and all its atoms flowed from about 1920 K. A perfect crystal with no surface superheats at this rate, so it would melt below where it flowed.

Another run, with the order's mean over the atoms, and the least move among the elements:

| T (K) | Enthalpy (meV/atom) | V (Å³/atom) | Mean order | Move |
| --- | --- | --- | --- | --- |
| 120 | 0.0 | 13.255 | 0.99 | 0.00 |
| 160 | 9.9 | 13.257 | 0.98 | 0.00 |
| 200 | 20.6 | 13.330 | 0.98 | 0.00 |
| 240 | 31.4 | 13.326 | 0.98 | 0.00 |
| 280 | 40.7 | 13.371 | 0.97 | 0.00 |
| 320 | 52.6 | 13.413 | 0.97 | 0.00 |
| 360 | 63.6 | 13.384 | 0.97 | 0.00 |
| 400 | 72.7 | 13.421 | 0.96 | 0.00 |
| 440 | 83.2 | 13.469 | 0.95 | 0.00 |
| 480 | 94.5 | 13.468 | 0.95 | 0.00 |
| 520 | 106.4 | 13.418 | 0.94 | 0.00 |
| 560 | 109.7 | 13.339 | 0.94 | 0.00 |
| 600 | 127.8 | 13.412 | 0.94 | 0.00 |
| 640 | 136.1 | 13.510 | 0.94 | 0.00 |
| 680 | 155.3 | 13.549 | 0.93 | 0.00 |
| 720 | 160.6 | 13.565 | 0.93 | 0.00 |
| 760 | 173.5 | 13.652 | 0.92 | 0.00 |
| 800 | 182.3 | 13.680 | 0.91 | 0.00 |
| 840 | 197.8 | 13.687 | 0.91 | 0.00 |
| 880 | 194.4 | 13.665 | 0.92 | 0.00 |
| 920 | 220.9 | 13.684 | 0.91 | 0.00 |
| 960 | 222.2 | 13.612 | 0.90 | 0.00 |
| 1000 | 226.4 | 13.566 | 0.90 | 0.00 |
| 1040 | 249.0 | 13.743 | 0.89 | 0.00 |
| 1080 | 249.6 | 13.656 | 0.89 | 0.00 |
| 1120 | 266.3 | 13.710 | 0.88 | 0.00 |
| 1160 | 286.7 | 13.739 | 0.88 | 0.00 |
| 1200 | 299.7 | 13.975 | 0.86 | 0.00 |
| 1240 | 308.5 | 14.004 | 0.87 | 0.00 |
| 1280 | 320.3 | 13.913 | 0.86 | 0.00 |
| 1320 | 326.2 | 14.060 | 0.86 | 0.00 |
| 1360 | 336.5 | 14.022 | 0.85 | 0.00 |
| 1400 | 356.7 | 14.082 | 0.83 | 0.00 |
| 1440 | 362.9 | 14.194 | 0.82 | 0.00 |
| 1480 | 363.5 | 14.115 | 0.83 | 0.00 |
| 1520 | 392.6 | 14.314 | 0.80 | 0.01 |
| 1560 | 405.5 | 14.172 | 0.82 | 0.01 |
| 1600 | 403.0 | 14.022 | 0.82 | 0.01 |
| 1640 | 438.3 | 14.327 | 0.78 | 0.01 |
| 1680 | 464.7 | 14.510 | 0.73 | 0.02 |
| 1720 | 475.1 | 14.595 | 0.68 | 0.06 |
| 1760 | 495.0 | 14.924 | 0.64 | 0.06 |
| 1800 | 535.3 | 15.199 | 0.27 | 0.72 |
| 1840 | 569.5 | 15.755 | 0.09 | 1.99 |
| 1880 | 603.2 | 16.697 | 0.03 | 1.64 |
| 1920 | 621.2 | 16.881 | 0.00 | 2.71 |
| 1960 | 635.8 | 17.061 | 0.01 | 3.29 |
| 2000 | 695.2 | 17.995 | 0.00 | 2.18 |
| 2040 | 691.1 | 18.536 | 0.00 | 4.31 |

Another run, with the order's mean over the atoms, and the least move among the elements:

| T (K) | Enthalpy (meV/atom) | V (Å³/atom) | Mean order | Move |
| --- | --- | --- | --- | --- |
| 120 | 0.0 | 13.262 | 0.99 | 0.00 |
| 160 | 9.1 | 13.283 | 0.99 | 0.00 |
| 200 | 19.2 | 13.367 | 0.98 | 0.00 |
| 240 | 30.9 | 13.260 | 0.98 | 0.00 |
| 280 | 41.1 | 13.276 | 0.97 | 0.00 |
| 320 | 50.3 | 13.354 | 0.97 | 0.00 |
| 360 | 61.6 | 13.425 | 0.97 | 0.00 |
| 400 | 73.8 | 13.453 | 0.96 | 0.00 |
| 440 | 84.1 | 13.466 | 0.96 | 0.00 |
| 480 | 92.7 | 13.524 | 0.96 | 0.00 |
| 520 | 102.2 | 13.507 | 0.95 | 0.00 |
| 560 | 117.1 | 13.566 | 0.94 | 0.00 |
| 600 | 128.0 | 13.630 | 0.94 | 0.00 |
| 640 | 139.7 | 13.545 | 0.94 | 0.00 |
| 680 | 153.3 | 13.635 | 0.93 | 0.00 |
| 720 | 161.1 | 13.560 | 0.92 | 0.00 |
| 760 | 168.9 | 13.607 | 0.92 | 0.00 |
| 800 | 182.5 | 13.574 | 0.91 | 0.00 |
| 840 | 200.0 | 13.520 | 0.91 | 0.00 |
| 880 | 207.8 | 13.572 | 0.91 | 0.00 |
| 920 | 217.9 | 13.608 | 0.91 | 0.00 |
| 960 | 218.3 | 13.508 | 0.91 | 0.00 |
| 1000 | 238.3 | 13.801 | 0.89 | 0.00 |
| 1040 | 249.8 | 13.821 | 0.89 | 0.00 |
| 1080 | 257.4 | 13.730 | 0.88 | 0.00 |
| 1120 | 280.6 | 13.729 | 0.87 | 0.00 |
| 1160 | 280.7 | 13.595 | 0.87 | 0.00 |
| 1200 | 303.7 | 13.719 | 0.87 | 0.00 |
| 1240 | 298.8 | 13.927 | 0.87 | 0.00 |
| 1280 | 307.7 | 13.946 | 0.87 | 0.00 |
| 1320 | 318.3 | 13.907 | 0.86 | 0.00 |
| 1360 | 329.9 | 13.855 | 0.85 | 0.00 |
| 1400 | 343.9 | 13.904 | 0.84 | 0.00 |
| 1440 | 350.9 | 13.877 | 0.85 | 0.00 |
| 1480 | 376.5 | 13.994 | 0.84 | 0.00 |
| 1520 | 410.9 | 14.115 | 0.81 | 0.00 |
| 1560 | 396.9 | 14.310 | 0.81 | 0.01 |
| 1600 | 401.4 | 14.136 | 0.82 | 0.01 |
| 1640 | 429.4 | 14.438 | 0.78 | 0.01 |
| 1680 | 450.9 | 14.598 | 0.74 | 0.02 |
| 1720 | 477.2 | 14.573 | 0.72 | 0.03 |
| 1760 | 481.3 | 14.731 | 0.75 | 0.03 |
| 1800 | 490.6 | 14.701 | 0.72 | 0.04 |
| 1840 | 492.7 | 14.637 | 0.72 | 0.02 |
| 1880 | 497.8 | 14.539 | 0.74 | 0.02 |
| 1920 | 516.6 | 14.626 | 0.71 | 0.02 |
| 1960 | 557.8 | 15.114 | 0.47 | 0.26 |
| 2000 | 622.1 | 15.582 | 0.15 | 1.13 |
| 2040 | 646.9 | 16.048 | 0.06 | 1.75 |
| 2080 | 672.7 | 16.614 | 0.05 | 3.40 |
| 2120 | 702.0 | 17.629 | 0.00 | 4.87 |
| 2160 | 727.2 | 19.490 | 0.00 | 6.90 |
| 2200 | 766.0 | 20.444 | 0.00 | 8.15 |
| 2240 | 769.2 | 21.127 | 0.00 | 12.45 |

Read in the same way, the runs give:

| Run | Order lost (K) | Flows (K) |
| --- | --- | --- |
| 1 | 1880 | 1920 |
| 2 | 1840 | 1840 |
| 3 | 2000 | 2040 |

Over 3 independent heating runs the order was lost at 1907 ± 48 K. That error is the runs' scatter, and leaves out the potential's own. It is the standard error of the mean, or half the step between rows if that is larger.

### The crystal beside its own melt

A second copy of the box was melted, and cooled to 1360 K. That melt and the crystal were each followed there for 8 ps at zero pressure. The enthalpy is from the crystal at rest. Errors are from five blocks, and are doubled, since blocks so short are correlated.

|  | Enthalpy (meV/atom) | V (Å³/atom) |
| --- | --- | --- |
| Crystal | 371.7 ± 10.3 | 14.150 ± 0.058 |
| Melt | 496.5 ± 8.8 | 17.929 ± 0.163 |

So the heat of melting at that temperature is 496.5 − 371.7 = 125 ± 14 meV per atom, and the volume changes by 17.929/14.150 − 1 = 27%. A melt that is thick at that temperature may not have had time to settle, which those errors leave out.

A surface takes away the barrier to melting, so such a melt was stacked on a slab of the crystal 26.2 Å thick, cut across the a axis where that leaves the least dipole. That gave 864 atoms, 44.5 Å long, with two interfaces of 306 Å². Copies settled for 4 ps at each temperature and then ran for 40 ps at zero pressure. Melting takes up heat and freezing gives it out, so the enthalpy shows which side grows. The table has it in meV per atom, from the mean of each run's first three values.

| Time (ps) | 1080 K | 1210 K | 1340 K | 1480 K | 1610 K | 1750 K |
| --- | --- | --- | --- | --- | --- | --- |
| 1 | 3.3 | 3.2 | 4.5 | 1.6 | -3.1 | -20.5 |
| 3 | 4.8 | -1.5 | -1.9 | -5.1 | 1.4 | 6.7 |
| 5 | -8.1 | -1.7 | -2.7 | 3.5 | 1.6 | 13.8 |
| 7 | -2.1 | -4.4 | -6.5 | 9.0 | 13.4 | 11.5 |
| 9 | 0.8 | -8.4 | 2.6 | 14.5 | 14.2 | 6.7 |
| 11 | -3.6 | -7.6 | 2.3 | 25.2 | 21.3 | 9.4 |
| 13 | -2.1 | -5.1 | 4.5 | 13.3 | 19.6 | 15.8 |
| 15 | -6.9 | -16.2 | 6.2 | 24.4 | 20.6 | 13.7 |
| 17 | -3.3 | -7.6 | -5.6 | 19.2 | 28.1 | 29.6 |
| 19 | -5.8 | -3.5 | -0.4 | 10.9 | 19.7 | 33.1 |
| 21 | -13.9 | -8.3 | 9.6 | 15.1 | 21.1 | 25.5 |
| 23 | -10.2 | -0.3 | 10.3 | 23.4 | 16.6 | 22.7 |
| 25 | -10.2 | -5.2 | -0.5 | 31.8 | 11.8 | 18.9 |
| 27 | -15.3 | -13.8 | -7.1 | 32.9 | 25.1 | 25.0 |
| 29 | -10.8 | -13.5 | -0.4 | 27.8 | 30.7 | 23.5 |
| 31 | -5.8 | -8.7 | 1.0 | 21.2 | 29.8 | 23.4 |
| 33 | -18.4 | -13.9 | -8.4 | 31.4 | 27.4 | 12.7 |
| 35 | -9.1 | -11.8 | -6.2 | 25.5 | 30.9 | 26.3 |
| 37 | -9.3 | -13.6 | -9.9 | 22.5 | 25.3 | 27.5 |
| 39 | -10.8 | -6.5 | -1.6 | 15.2 | 34.3 | 24.5 |

The mean of the last three values, over the heat of melting of 125 meV per atom, is the run's rise, which is about the share of the box that melted between those times. It misses what melted sooner, so it can be small in a hot run whose slab has gone. Its error is from the scatter between successive values, taken 1.6 times since they are correlated. The table also gives the share of each element's atoms in the slab that ended within 1.5 Å of where they began, and the share of the melt's atoms within 0.7 Å of the crystal's lattice, carried on beyond its faces, at the start and at the end. A run melts if its rise is over 6% and over twice its error. If instead no element kept 30% of its places, its slab counts as gone, by melting while it settled, provided that a colder run melted. Otherwise it has only left its places, as sliding would do too. It grows if half the melt ends on the lattice, or if the enthalpy fell by 6% and the share on the lattice rose by 10 points, since a cold melt also gives out heat by relaxing.

| T (K) | Rise (%) | Be kept (%) | O kept (%) | Ti kept (%) | Se kept (%) | Melt on the lattice (%) | Verdict |
| --- | --- | --- | --- | --- | --- | --- | --- |
| 1080 | -8 ± 4 | 88 | 88 | 81 | 92 | 6 to 8 | steady |
| 1210 | -9 ± 4 | 86 | 86 | 92 | 87 | 2 to 5 | steady |
| 1340 | -5 ± 5 | 71 | 76 | 81 | 77 | 6 to 7 | steady |
| 1480 | 17 ± 6 | 8 | 8 | 14 | 13 | 4 to 4 | melts |
| 1610 | 24 ± 4 | 3 | 3 | 3 | 4 | 5 to 3 | melts |
| 1750 | 21 ± 6 | 3 | 0 | 3 | 2 | 3 to 5 | melts |

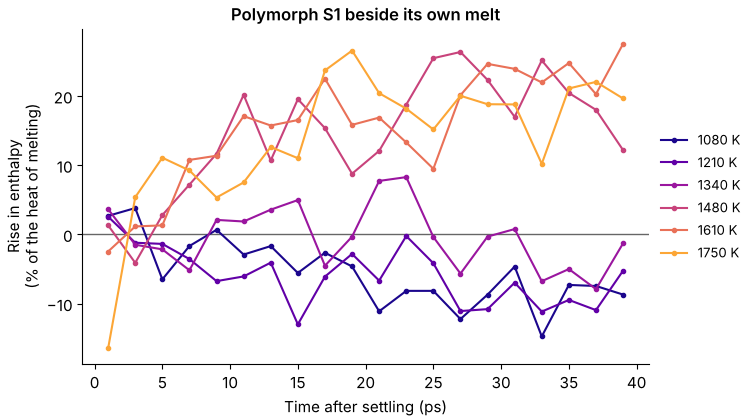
The enthalpy of a box of polymorph S1 and its melt against time, at 6 temperatures, from each run's start and as a share of the heat of melting. A rising line is melting, and a falling one is growth or a relaxing melt. A level line is a slab that neither melts nor grows, or one that has already gone.

Beside its own melt it melted from 1480 K, and at 1340 K did not clearly melt in 40 ps. It was never seen to grow, so the melting point may be well below 1480 K, and below runs in which the slab stood. A complex crystal grows far more slowly than it melts, and a slab this thin can melt a little below the bulk. This is melting to a liquid of the same composition, and a real sample may first split into other compounds, which takes longer than any of these runs.

### Runs at fixed temperatures

Independent runs began from the crystal at rest. Each settled for 10 ps and was measured for 20 ps at zero pressure, and then ran for 20 ps in its mean cell with a weak thermostat, so that the vibrations are undisturbed. The temperatures were chosen from the runs above. The enthalpy is measured from the crystal at rest, and errors are from five blocks.

| T set (K) | T found (K) | Enthalpy (meV/atom) | V (Å³/atom) | a (Å) | b (Å) | c (Å) | α (°) | β (°) | γ (°) |
| --- | --- | --- | --- | --- | --- | --- | --- | --- | --- |
| 300 | 302 | 79.1 ± 0.6 | 13.358 ± 0.014 | 4.512 ± 0.001 | 7.048 ± 0.008 | 7.777 ± 0.012 | 65.49 ± 0.09 | 77.69 ± 0.10 | 72.78 ± 0.05 |
| 550 | 558 | 147.9 ± 0.7 | 13.562 ± 0.017 | 4.530 ± 0.006 | 7.059 ± 0.009 | 7.840 ± 0.007 | 65.64 ± 0.14 | 77.47 ± 0.08 | 72.99 ± 0.12 |
| 825 | 820 | 218.8 ± 1.3 | 13.593 ± 0.032 | 4.552 ± 0.006 | 7.091 ± 0.007 | 7.796 ± 0.017 | 65.32 ± 0.08 | 78.01 ± 0.12 | 72.95 ± 0.09 |
| 1100 | 1108 | 299.7 ± 3.0 | 13.770 ± 0.038 | 4.567 ± 0.006 | 7.130 ± 0.010 | 7.827 ± 0.026 | 65.23 ± 0.11 | 77.82 ± 0.31 | 73.22 ± 0.08 |
| 1350 | 1325 | 365.3 ± 2.8 | 14.056 ± 0.032 | 4.609 ± 0.008 | 7.184 ± 0.019 | 7.894 ± 0.022 | 65.14 ± 0.22 | 76.97 ± 0.37 | 72.81 ± 0.16 |

A run that is still changing shows a drift. These are successive tenths of each measured stretch, as the enthalpy in meV per atom and V in Å³ per atom.

| Tenth | 300 K | 550 K | 825 K | 1100 K | 1350 K |
| --- | --- | --- | --- | --- | --- |
| 1 | 77.0, 13.350 | 147.8, 13.469 | 228.2, 13.663 | 306.5, 13.855 | 374.3, 14.010 |
| 2 | 77.5, 13.333 | 147.2, 13.544 | 213.7, 13.552 | 304.5, 13.790 | 348.7, 14.007 |
| 3 | 79.6, 13.283 | 149.4, 13.584 | 217.2, 13.707 | 292.6, 13.834 | 363.1, 14.112 |
| 4 | 81.6, 13.348 | 150.9, 13.585 | 217.2, 13.711 | 290.1, 13.945 | 356.8, 14.201 |
| 5 | 80.2, 13.388 | 146.8, 13.441 | 224.8, 13.613 | 302.6, 13.739 | 362.8, 14.033 |
| 6 | 80.4, 13.344 | 144.6, 13.644 | 220.2, 13.492 | 290.5, 13.709 | 379.9, 14.180 |
| 7 | 79.6, 13.327 | 146.2, 13.543 | 216.6, 13.630 | 297.1, 13.744 | 376.0, 14.096 |
| 8 | 77.7, 13.413 | 148.7, 13.600 | 218.3, 13.514 | 299.0, 13.709 | 369.8, 13.956 |
| 9 | 78.3, 13.407 | 146.3, 13.664 | 221.9, 13.493 | 306.1, 13.730 | 367.3, 14.002 |
| 10 | 79.2, 13.388 | 150.7, 13.546 | 209.4, 13.554 | 308.5, 13.640 | 354.3, 13.967 |

Straight lines were put through the runs at 300, 550, 825, 1100 and 1350 K. They take the two coldest runs, and further ones for as long as the framework stands, no element diffuses and the relaxed frame stays within 3 meV per atom of the coldest's (below). A line's slope is Σ (T − T̄) y / Σ (T − T̄)², where T is the temperature found and Σ (T − T̄)² = 674903 K². With y = ln V, the volume's expansion is 30.202/674903 = 45 ± 7 × 10⁻⁶/K. The same for a, b and c gives 19 ± 3, 18 ± 3 and 11 ± 5 × 10⁻⁶/K. With y the enthalpy in meV, the heat capacity is 188198/674903 = 0.2789 meV/K per atom, or 3.24 ± 0.04 k. The errors are from the blocks' errors, or from the points' scatter about the line where that is larger. These are means over that range with classical nuclei, and a classical harmonic crystal has exactly 3 k.

### Whether it survives

The last frame of each run was relaxed at 0 K, cell and all. A crystal that only vibrated returns to its starting energy, one that gathered defects ends above it, and an end below it is a lower structure or distortion that this box can hold. The framework counts as standing if the order's mean over the atoms is over 0.2 and some element's is over 0.3.

| T (K) | Be order | O order | Ti order | Se order | Mean order | Relaxed energy (meV/atom) | Relaxed V (Å³/atom) | Atoms off their sites |
| --- | --- | --- | --- | --- | --- | --- | --- | --- |
| 300 | 0.99 | 0.97 | 0.99 | 0.98 | 0.97 | 0.0 | 13.226 | 0 |
| 550 | 0.97 | 0.93 | 0.98 | 0.96 | 0.95 | 0.0 | 13.229 | 0 |
| 825 | 0.96 | 0.91 | 0.98 | 0.94 | 0.92 | 0.0 | 13.229 | 0 |
| 1100 | 0.93 | 0.87 | 0.97 | 0.92 | 0.89 | 0.0 | 13.228 | 0 |
| 1350 | 0.90 | 0.79 | 0.94 | 0.87 | 0.83 | 0.0 | 13.225 | 0 |

The framework stood for 50 ps at 300, 550, 825, 1100 and 1350 K. Relaxed at 0 K, the last frame from 300, 550, 825, 1100 and 1350 K returned to the starting structure. No element's own diffusion was resolved while the framework stood.

### Thermal motion

The atoms' paths were followed over the last 40 ps of each run.

The mean squared displacement of Be, in Å²:

| Time (ps) | 300 K | 550 K | 825 K | 1100 K | 1350 K |
| --- | --- | --- | --- | --- | --- |
| 0.05 | 0.021 | 0.043 | 0.069 | 0.103 | 0.137 |
| 0.10 | 0.034 | 0.067 | 0.104 | 0.155 | 0.208 |
| 0.15 | 0.043 | 0.084 | 0.131 | 0.194 | 0.267 |
| 0.25 | 0.045 | 0.086 | 0.139 | 0.211 | 0.303 |
| 0.45 | 0.042 | 0.073 | 0.125 | 0.187 | 0.273 |
| 0.75 | 0.039 | 0.070 | 0.117 | 0.177 | 0.254 |
| 1.35 | 0.039 | 0.072 | 0.114 | 0.177 | 0.249 |
| 2.30 | 0.040 | 0.079 | 0.112 | 0.172 | 0.239 |
| 4.00 | 0.043 | 0.072 | 0.121 | 0.171 | 0.250 |
| 6.00 | 0.043 | 0.074 | 0.118 | 0.171 | 0.256 |
| 8.00 | 0.039 | 0.079 | 0.120 | 0.174 | 0.254 |
| 10.00 | 0.038 | 0.077 | 0.115 | 0.178 | 0.250 |
| 12.00 | 0.043 | 0.074 | 0.122 | 0.176 | 0.254 |
| 14.00 | 0.035 | 0.076 | 0.121 | 0.173 | 0.254 |
| 16.00 | 0.035 | 0.074 | 0.111 | 0.161 | 0.248 |

The mean squared displacement of O, in Å²:

| Time (ps) | 300 K | 550 K | 825 K | 1100 K | 1350 K |
| --- | --- | --- | --- | --- | --- |
| 0.05 | 0.036 | 0.070 | 0.104 | 0.145 | 0.179 |
| 0.10 | 0.049 | 0.095 | 0.145 | 0.209 | 0.268 |
| 0.15 | 0.056 | 0.108 | 0.166 | 0.240 | 0.316 |
| 0.25 | 0.057 | 0.109 | 0.171 | 0.254 | 0.349 |
| 0.45 | 0.053 | 0.094 | 0.154 | 0.227 | 0.311 |
| 0.75 | 0.052 | 0.095 | 0.152 | 0.218 | 0.295 |
| 1.35 | 0.051 | 0.094 | 0.143 | 0.218 | 0.285 |
| 2.30 | 0.053 | 0.104 | 0.147 | 0.214 | 0.276 |
| 4.00 | 0.055 | 0.093 | 0.155 | 0.212 | 0.294 |
| 6.00 | 0.056 | 0.097 | 0.150 | 0.213 | 0.294 |
| 8.00 | 0.050 | 0.103 | 0.153 | 0.215 | 0.289 |
| 10.00 | 0.050 | 0.098 | 0.148 | 0.209 | 0.290 |
| 12.00 | 0.054 | 0.095 | 0.151 | 0.217 | 0.294 |
| 14.00 | 0.046 | 0.096 | 0.150 | 0.208 | 0.294 |
| 16.00 | 0.046 | 0.093 | 0.141 | 0.207 | 0.296 |

The mean squared displacement of Ti, in Å²:

| Time (ps) | 300 K | 550 K | 825 K | 1100 K | 1350 K |
| --- | --- | --- | --- | --- | --- |
| 0.05 | 0.018 | 0.035 | 0.054 | 0.074 | 0.090 |
| 0.10 | 0.029 | 0.056 | 0.090 | 0.126 | 0.161 |
| 0.15 | 0.034 | 0.064 | 0.105 | 0.150 | 0.199 |
| 0.25 | 0.039 | 0.073 | 0.118 | 0.173 | 0.237 |
| 0.45 | 0.036 | 0.063 | 0.108 | 0.162 | 0.222 |
| 0.75 | 0.033 | 0.059 | 0.098 | 0.142 | 0.191 |
| 1.35 | 0.034 | 0.060 | 0.093 | 0.143 | 0.188 |
| 2.30 | 0.035 | 0.069 | 0.098 | 0.142 | 0.178 |
| 4.00 | 0.036 | 0.059 | 0.100 | 0.135 | 0.194 |
| 6.00 | 0.037 | 0.059 | 0.099 | 0.136 | 0.208 |
| 8.00 | 0.032 | 0.067 | 0.105 | 0.138 | 0.181 |
| 10.00 | 0.033 | 0.061 | 0.100 | 0.136 | 0.195 |
| 12.00 | 0.036 | 0.060 | 0.099 | 0.140 | 0.211 |
| 14.00 | 0.028 | 0.062 | 0.109 | 0.129 | 0.178 |
| 16.00 | 0.028 | 0.055 | 0.098 | 0.138 | 0.187 |

The mean squared displacement of Se, in Å²:

| Time (ps) | 300 K | 550 K | 825 K | 1100 K | 1350 K |
| --- | --- | --- | --- | --- | --- |
| 0.05 | 0.015 | 0.028 | 0.042 | 0.058 | 0.070 |
| 0.10 | 0.036 | 0.067 | 0.102 | 0.142 | 0.174 |
| 0.15 | 0.046 | 0.086 | 0.133 | 0.188 | 0.239 |
| 0.25 | 0.045 | 0.085 | 0.132 | 0.193 | 0.262 |
| 0.45 | 0.040 | 0.067 | 0.111 | 0.162 | 0.221 |
| 0.75 | 0.039 | 0.067 | 0.109 | 0.155 | 0.207 |
| 1.35 | 0.039 | 0.068 | 0.102 | 0.155 | 0.197 |
| 2.30 | 0.041 | 0.078 | 0.106 | 0.151 | 0.189 |
| 4.00 | 0.042 | 0.067 | 0.112 | 0.148 | 0.207 |
| 6.00 | 0.042 | 0.071 | 0.110 | 0.149 | 0.209 |
| 8.00 | 0.037 | 0.077 | 0.111 | 0.150 | 0.206 |
| 10.00 | 0.037 | 0.073 | 0.106 | 0.144 | 0.204 |
| 12.00 | 0.041 | 0.067 | 0.108 | 0.150 | 0.213 |
| 14.00 | 0.033 | 0.074 | 0.104 | 0.147 | 0.205 |
| 16.00 | 0.031 | 0.066 | 0.101 | 0.145 | 0.221 |

U is the variance of an atom's position along one direction, for the atoms that kept to one site, with their mean position over each picosecond within 1 Å of it, and B = 8π²U is the thermal factor that diffraction would measure. Their errors are from the scatter among copies of one site, and from how far the run was off its temperature, and are doubled, since the copies don't move independently. The counts and the furthest move compare an atom's mean position in the last picosecond with that in the first, so they leave out vibration and fast turning. D is a sixth of the slope of the mean squared displacement, between a tenth and four tenths of the run. It is resolved if it's over three times its error, from resampling the atoms, and ten atoms went beyond 2 Å, or if it's over twice its error and five went beyond 6 Å. The element then diffuses if two went beyond 6 Å, and otherwise D is an upper limit. Short of that, it changes place if any atom went beyond 2 Å, and strays if over a quarter of its atoms didn't keep to one site. Otherwise it vibrates, off its site if half its atoms ended over 0.5 Å from any.

| T (K) | Element | Atoms | Kept one site | Median from a site (Å) | U (Å²) | B (Å²) | Over 2 Å | Over 6 Å | Furthest (Å) | D (cm²/s) | Verdict |
| --- | --- | --- | --- | --- | --- | --- | --- | --- | --- | --- | --- |
| 300 | Be | 36 | 36 | 0.02 | 0.0065 ± 0.0001 | 0.51 ± 0.01 | 0 | 0 | 0.1 | not resolved | vibrates |
| 300 | O | 180 | 180 | 0.02 | 0.0085 ± 0.0001 | 0.67 ± 0.01 | 0 | 0 | 0.1 | not resolved | vibrates |
| 300 | Ti | 18 | 18 | 0.01 | 0.0054 ± 0.0001 | 0.43 ± 0.01 | 0 | 0 | 0.0 | not resolved | vibrates |
| 300 | Se | 54 | 54 | 0.01 | 0.0063 ± 0.0001 | 0.50 ± 0.01 | 0 | 0 | 0.0 | not resolved | vibrates |
| 550 | Be | 36 | 36 | 0.03 | 0.0121 ± 0.0005 | 0.96 ± 0.04 | 0 | 0 | 0.1 | not resolved | vibrates |
| 550 | O | 180 | 180 | 0.03 | 0.0158 ± 0.0005 | 1.25 ± 0.04 | 0 | 0 | 0.1 | not resolved | vibrates |
| 550 | Ti | 18 | 18 | 0.02 | 0.0099 ± 0.0005 | 0.78 ± 0.04 | 0 | 0 | 0.0 | not resolved | vibrates |
| 550 | Se | 54 | 54 | 0.03 | 0.0113 ± 0.0004 | 0.90 ± 0.03 | 0 | 0 | 0.1 | not resolved | vibrates |
| 825 | Be | 36 | 36 | 0.05 | 0.0198 ± 0.0004 | 1.56 ± 0.03 | 0 | 0 | 0.1 | not resolved | vibrates |
| 825 | O | 180 | 180 | 0.04 | 0.0249 ± 0.0003 | 1.97 ± 0.03 | 0 | 0 | 0.1 | not resolved | vibrates |
| 825 | Ti | 18 | 18 | 0.03 | 0.0163 ± 0.0004 | 1.29 ± 0.03 | 0 | 0 | 0.1 | not resolved | vibrates |
| 825 | Se | 54 | 54 | 0.03 | 0.0180 ± 0.0003 | 1.42 ± 0.03 | 0 | 0 | 0.1 | not resolved | vibrates |
| 1100 | Be | 36 | 36 | 0.05 | 0.0299 ± 0.0009 | 2.36 ± 0.07 | 0 | 0 | 0.2 | not resolved | vibrates |
| 1100 | O | 180 | 180 | 0.05 | 0.0366 ± 0.0007 | 2.89 ± 0.05 | 0 | 0 | 0.2 | not resolved | vibrates |
| 1100 | Ti | 18 | 18 | 0.04 | 0.0240 ± 0.0011 | 1.89 ± 0.09 | 0 | 0 | 0.1 | not resolved | vibrates |
| 1100 | Se | 54 | 54 | 0.04 | 0.0262 ± 0.0007 | 2.07 ± 0.06 | 0 | 0 | 0.2 | not resolved | vibrates |
| 1350 | Be | 36 | 36 | 0.06 | 0.0429 ± 0.0018 | 3.39 ± 0.14 | 0 | 0 | 0.3 | not resolved | vibrates |
| 1350 | O | 180 | 180 | 0.08 | 0.0497 ± 0.0019 | 3.92 ± 0.15 | 0 | 0 | 0.3 | not resolved | vibrates |
| 1350 | Ti | 18 | 18 | 0.05 | 0.0327 ± 0.0015 | 2.58 ± 0.12 | 0 | 0 | 0.1 | not resolved | vibrates |
| 1350 | Se | 54 | 54 | 0.06 | 0.0351 ± 0.0014 | 2.78 ± 0.11 | 0 | 0 | 0.2 | not resolved | vibrates |

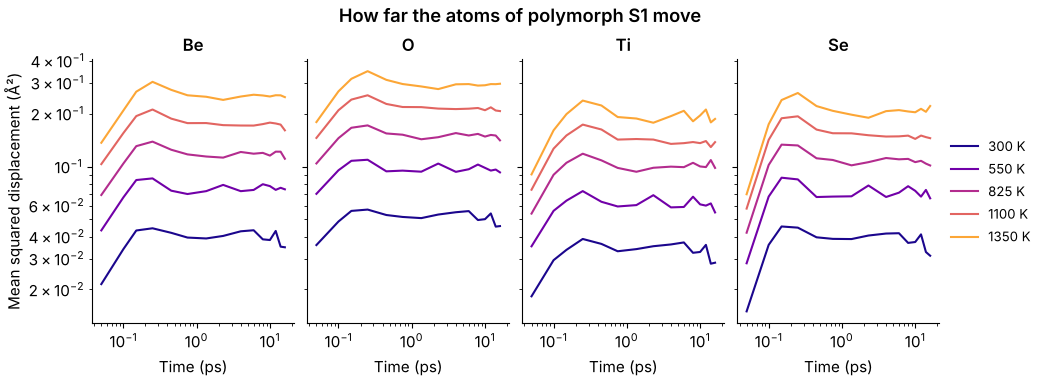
Each element's mean squared displacement against time in polymorph S1, with no defects put in. A level line is bounded motion, such as vibration or a group's turning, and one that keeps rising is hopping, diffusion or the sliding of layers or chains.

### Radial distributions

g(r) is the density of one element's atoms at a distance r from another's, over their mean density. It was gathered in the mean cell in steps of 0.05 Å, and is printed in steps of 0.1 Å from the first that isn't empty.

At 300 K:

| r (Å) | Be–Be | Be–O | Be–Ti | Be–Se | O–O | O–Ti | O–Se | Ti–Ti | Ti–Se | Se–Se |
| --- | --- | --- | --- | --- | --- | --- | --- | --- | --- | --- |
| 1.45 | 0 | 0.14 | 0 | 0 | 0 | 0 | 0 | 0 | 0 | 0 |
| 1.55 | 0 | 7.58 | 0 | 0 | 0 | 0 | 0.07 | 0 | 0 | 0 |
| 1.65 | 0 | 13.58 | 0 | 0 | 0 | 3.14 | 8.78 | 0 | 0 | 0 |
| 1.75 | 0 | 3.74 | 0 | 0 | 0 | 2.80 | 8.30 | 0 | 0 | 0 |
| 1.85 | 0 | 0.31 | 0 | 0 | 0 | 2.87 | 0.43 | 0 | 0 | 0 |
| 1.95 | 0 | 0 | 0 | 0 | 0 | 6.04 | 0 | 0 | 0 | 0 |
| 2.05 | 0 | 0 | 0 | 0 | 0 | 3.46 | 0 | 0 | 0 | 0 |
| 2.15 | 0 | 0 | 0 | 0 | 0 | 4.27 | 0 | 0 | 0 | 0 |
| 2.25 | 0 | 0 | 0 | 0 | 0 | 2.63 | 0 | 0 | 0 | 0 |
| 2.35 | 0 | 0 | 0 | 0 | 0.11 | 0.67 | 0 | 0 | 0 | 0 |
| 2.45 | 0 | 0 | 0 | 0 | 0.71 | 0.13 | 0.05 | 0 | 0 | 0 |
| 2.55 | 0 | 0 | 0 | 0 | 2.94 | 0.01 | 0.22 | 0 | 0 | 0 |
| 2.65 | 0.01 | 0.03 | 0.07 | 0.08 | 4.68 | 0 | 0.42 | 0 | 0 | 0 |
| 2.75 | 0.53 | 0.28 | 2.64 | 2.60 | 3.78 | 0 | 0.49 | 0 | 0 | 0 |
| 2.85 | 3.30 | 0.80 | 5.79 | 9.57 | 2.25 | 0 | 0.76 | 0 | 0 | 0 |
| 2.95 | 4.53 | 1.09 | 1.93 | 7.33 | 1.22 | 0 | 1.06 | 0 | 0.37 | 0 |
| 3.05 | 1.44 | 0.59 | 2.00 | 2.04 | 0.88 | 0 | 1.36 | 0 | 3.13 | 0 |
| 3.15 | 0.14 | 0.33 | 5.50 | 1.38 | 0.72 | 0.01 | 1.23 | 0 | 2.30 | 0 |
| 3.25 | 0 | 0.57 | 1.16 | 0.36 | 0.51 | 0.09 | 0.57 | 0 | 1.48 | 0.13 |
| 3.35 | 0 | 0.92 | 0.04 | 0.03 | 0.35 | 0.55 | 0.20 | 0 | 6.16 | 0.74 |
| 3.45 | 0 | 1.15 | 0 | 0.10 | 0.29 | 1.32 | 0.30 | 0 | 5.06 | 1.26 |
| 3.55 | 0 | 1.17 | 0 | 0.44 | 0.36 | 1.67 | 1.06 | 0 | 4.41 | 0.77 |
| 3.65 | 0 | 1.69 | 0 | 0.95 | 0.52 | 1.57 | 1.67 | 0 | 1.88 | 0.45 |
| 3.75 | 0 | 1.73 | 0 | 0.75 | 0.68 | 1.45 | 1.59 | 0 | 0.18 | 0.98 |
| 3.85 | 0.01 | 1.03 | 0 | 0.71 | 0.76 | 1.46 | 1.27 | 0 | 0.12 | 1.07 |
| 3.95 | 0.20 | 0.87 | 0 | 0.63 | 0.63 | 1.87 | 1.40 | 0 | 0.66 | 0.33 |
| 4.05 | 1.18 | 1.56 | 0.03 | 0.31 | 0.50 | 1.97 | 1.62 | 0 | 1.55 | 0.12 |
| 4.15 | 2.07 | 1.90 | 0.23 | 0.16 | 0.47 | 1.75 | 1.60 | 0 | 0.92 | 0.49 |
| 4.25 | 1.33 | 1.45 | 1.05 | 0.42 | 0.58 | 1.11 | 1.52 | 0.15 | 0.19 | 1.23 |
| 4.35 | 1.20 | 1.28 | 1.64 | 0.88 | 0.97 | 0.74 | 1.24 | 1.53 | 0 | 2.26 |
| 4.45 | 2.74 | 0.95 | 1.15 | 1.49 | 1.51 | 0.55 | 0.88 | 6.05 | 0 | 3.92 |
| 4.55 | 3.19 | 0.50 | 0.33 | 1.48 | 1.63 | 0.33 | 0.63 | 6.52 | 0.07 | 4.14 |
| 4.65 | 1.93 | 0.38 | 0.04 | 0.95 | 1.37 | 0.30 | 0.66 | 2.20 | 0.48 | 2.35 |
| 4.75 | 1.65 | 0.42 | 0 | 0.43 | 1.15 | 0.40 | 0.81 | 0.27 | 1.05 | 0.81 |
| 4.85 | 1.71 | 0.60 | 0.06 | 0.44 | 0.98 | 0.25 | 0.87 | 0 | 0.75 | 0.52 |
| 4.95 | 1.79 | 0.78 | 0.76 | 0.58 | 1.04 | 0.22 | 0.69 | 0 | 0.26 | 0.65 |
| 5.05 | 1.15 | 0.93 | 2.54 | 0.94 | 1.25 | 0.40 | 0.77 | 0 | 0.55 | 0.67 |
| 5.15 | 0.28 | 1.13 | 3.65 | 1.38 | 1.49 | 0.67 | 0.96 | 0 | 0.86 | 1.03 |
| 5.25 | 0.02 | 1.21 | 2.47 | 0.78 | 1.41 | 0.74 | 1.11 | 0 | 0.72 | 1.37 |
| 5.35 | 0 | 1.23 | 1.85 | 0.29 | 1.21 | 0.77 | 1.10 | 0 | 0.66 | 1.18 |
| 5.45 | 0 | 1.30 | 2.14 | 0.55 | 1.01 | 1.00 | 0.91 | 0 | 0.91 | 1.40 |
| 5.55 | 0 | 1.12 | 1.49 | 0.80 | 0.91 | 1.19 | 0.69 | 0 | 0.94 | 2.25 |
| 5.65 | 0.05 | 0.94 | 1.24 | 0.84 | 0.84 | 1.00 | 0.86 | 0 | 1.04 | 2.09 |
| 5.75 | 0.28 | 0.80 | 2.28 | 1.07 | 0.82 | 0.92 | 1.15 | 0 | 0.96 | 1.13 |
| 5.85 | 0.84 | 0.70 | 1.97 | 0.91 | 0.79 | 0.92 | 1.25 | 0 | 1.25 | 0.37 |
| 5.95 | 0.84 | 0.79 | 1.05 | 0.76 | 0.73 | 0.99 | 1.17 | 0 | 0.87 | 0.28 |

At 550 K:

| r (Å) | Be–Be | Be–O | Be–Ti | Be–Se | O–O | O–Ti | O–Se | Ti–Ti | Ti–Se | Se–Se |
| --- | --- | --- | --- | --- | --- | --- | --- | --- | --- | --- |
| 1.45 | 0 | 0.67 | 0 | 0 | 0 | 0 | 0 | 0 | 0 | 0 |
| 1.55 | 0 | 7.82 | 0 | 0 | 0 | 0.02 | 0.29 | 0 | 0 | 0 |
| 1.65 | 0 | 11.24 | 0 | 0 | 0 | 2.92 | 8.27 | 0 | 0 | 0 |
| 1.75 | 0 | 4.76 | 0 | 0 | 0 | 3.09 | 8.06 | 0 | 0 | 0 |
| 1.85 | 0 | 0.87 | 0 | 0 | 0 | 3.30 | 1.12 | 0 | 0 | 0 |
| 1.95 | 0 | 0.15 | 0 | 0 | 0 | 5.27 | 0.02 | 0 | 0 | 0 |
| 2.05 | 0 | 0.03 | 0 | 0 | 0 | 3.97 | 0 | 0 | 0 | 0 |
| 2.15 | 0 | 0 | 0 | 0 | 0 | 3.59 | 0 | 0 | 0 | 0 |
| 2.25 | 0 | 0 | 0 | 0 | 0.02 | 2.38 | 0 | 0 | 0 | 0 |
| 2.35 | 0 | 0 | 0 | 0 | 0.17 | 1.18 | 0.02 | 0 | 0 | 0 |
| 2.45 | 0 | 0 | 0 | 0 | 0.92 | 0.32 | 0.08 | 0 | 0 | 0 |
| 2.55 | 0.01 | 0.02 | 0 | 0.01 | 2.96 | 0.12 | 0.26 | 0 | 0 | 0 |
| 2.65 | 0.28 | 0.08 | 0.22 | 0.37 | 4.24 | 0.03 | 0.38 | 0 | 0 | 0 |
| 2.75 | 0.99 | 0.33 | 2.26 | 3.24 | 3.55 | 0 | 0.52 | 0 | 0 | 0 |
| 2.85 | 3.00 | 0.68 | 4.24 | 7.57 | 2.25 | 0 | 0.72 | 0 | 0.03 | 0 |
| 2.95 | 3.12 | 0.82 | 3.38 | 7.05 | 1.41 | 0 | 0.97 | 0 | 0.66 | 0 |
| 3.05 | 1.96 | 0.74 | 2.87 | 3.29 | 0.95 | 0.01 | 1.15 | 0 | 2.47 | 0 |
| 3.15 | 0.58 | 0.54 | 4.28 | 1.31 | 0.70 | 0.07 | 1.09 | 0 | 2.20 | 0.03 |
| 3.25 | 0.10 | 0.59 | 1.69 | 0.56 | 0.58 | 0.22 | 0.73 | 0 | 2.41 | 0.22 |
| 3.35 | 0.02 | 0.86 | 0.28 | 0.15 | 0.43 | 0.52 | 0.42 | 0 | 4.87 | 0.55 |
| 3.45 | 0 | 1.07 | 0 | 0.15 | 0.35 | 1.14 | 0.52 | 0 | 5.38 | 0.90 |
| 3.55 | 0 | 1.24 | 0 | 0.50 | 0.38 | 1.39 | 0.92 | 0 | 4.14 | 0.84 |
| 3.65 | 0.01 | 1.46 | 0 | 0.72 | 0.46 | 1.60 | 1.40 | 0 | 2.20 | 0.77 |
| 3.75 | 0.02 | 1.49 | 0 | 0.78 | 0.62 | 1.56 | 1.44 | 0 | 0.72 | 0.93 |
| 3.85 | 0.09 | 1.29 | 0.01 | 0.73 | 0.70 | 1.57 | 1.44 | 0 | 0.38 | 0.89 |
| 3.95 | 0.41 | 1.13 | 0.01 | 0.55 | 0.66 | 1.68 | 1.43 | 0 | 0.72 | 0.52 |
| 4.05 | 1.09 | 1.48 | 0.12 | 0.38 | 0.57 | 1.79 | 1.55 | 0.02 | 1.03 | 0.35 |
| 4.15 | 1.58 | 1.70 | 0.38 | 0.29 | 0.56 | 1.75 | 1.63 | 0.07 | 0.90 | 0.60 |
| 4.25 | 1.60 | 1.51 | 0.73 | 0.41 | 0.69 | 1.33 | 1.53 | 0.46 | 0.38 | 1.28 |
| 4.35 | 1.47 | 1.23 | 1.06 | 0.79 | 0.98 | 0.90 | 1.25 | 1.98 | 0.14 | 1.86 |
| 4.45 | 2.33 | 0.90 | 1.18 | 1.14 | 1.30 | 0.53 | 0.93 | 4.45 | 0.04 | 3.18 |
| 4.55 | 2.66 | 0.67 | 0.66 | 1.33 | 1.43 | 0.39 | 0.75 | 5.28 | 0.17 | 3.57 |
| 4.65 | 2.27 | 0.51 | 0.27 | 1.07 | 1.36 | 0.31 | 0.71 | 3.08 | 0.48 | 2.67 |
| 4.75 | 1.74 | 0.50 | 0.09 | 0.74 | 1.17 | 0.35 | 0.73 | 1.26 | 0.80 | 1.55 |
| 4.85 | 1.72 | 0.57 | 0.18 | 0.53 | 1.09 | 0.33 | 0.79 | 0.20 | 0.65 | 0.83 |
| 4.95 | 1.44 | 0.71 | 0.79 | 0.66 | 1.14 | 0.31 | 0.77 | 0.03 | 0.53 | 0.70 |
| 5.05 | 1.18 | 0.89 | 1.94 | 0.92 | 1.29 | 0.40 | 0.80 | 0 | 0.46 | 0.82 |
| 5.15 | 0.72 | 1.04 | 2.94 | 1.04 | 1.34 | 0.51 | 0.95 | 0 | 0.66 | 0.96 |
| 5.25 | 0.23 | 1.16 | 2.74 | 0.88 | 1.36 | 0.66 | 1.04 | 0 | 0.69 | 1.09 |
| 5.35 | 0.03 | 1.21 | 2.12 | 0.58 | 1.19 | 0.83 | 1.03 | 0 | 0.78 | 1.27 |
| 5.45 | 0.01 | 1.20 | 1.86 | 0.53 | 1.07 | 0.99 | 0.89 | 0 | 0.70 | 1.53 |
| 5.55 | 0.04 | 1.16 | 1.74 | 0.69 | 0.93 | 1.03 | 0.83 | 0 | 0.91 | 1.82 |
| 5.65 | 0.13 | 1.00 | 1.72 | 0.86 | 0.87 | 1.02 | 0.88 | 0 | 0.97 | 1.95 |
| 5.75 | 0.32 | 0.88 | 2.12 | 0.90 | 0.83 | 0.97 | 1.08 | 0 | 1.10 | 1.32 |
| 5.85 | 0.55 | 0.76 | 1.97 | 0.88 | 0.78 | 0.96 | 1.17 | 0 | 1.03 | 0.72 |
| 5.95 | 0.68 | 0.83 | 1.25 | 0.99 | 0.71 | 1.04 | 1.20 | 0 | 0.95 | 0.46 |

At 825 K:

| r (Å) | Be–Be | Be–O | Be–Ti | Be–Se | O–O | O–Ti | O–Se | Ti–Ti | Ti–Se | Se–Se |
| --- | --- | --- | --- | --- | --- | --- | --- | --- | --- | --- |
| 1.35 | 0 | 0.01 | 0 | 0 | 0 | 0 | 0 | 0 | 0 | 0 |
| 1.45 | 0 | 1.14 | 0 | 0 | 0 | 0 | 0 | 0 | 0 | 0 |
| 1.55 | 0 | 7.67 | 0 | 0 | 0 | 0.05 | 0.55 | 0 | 0 | 0 |
| 1.65 | 0 | 9.97 | 0 | 0 | 0 | 2.97 | 7.86 | 0 | 0 | 0 |
| 1.75 | 0 | 4.68 | 0 | 0 | 0 | 3.26 | 7.75 | 0 | 0 | 0 |
| 1.85 | 0 | 1.42 | 0 | 0 | 0 | 3.26 | 1.48 | 0 | 0 | 0 |
| 1.95 | 0 | 0.39 | 0 | 0 | 0 | 5.09 | 0.11 | 0 | 0 | 0 |
| 2.05 | 0 | 0.10 | 0 | 0 | 0 | 4.00 | 0.01 | 0 | 0 | 0 |
| 2.15 | 0 | 0.01 | 0 | 0 | 0 | 3.16 | 0 | 0 | 0 | 0 |
| 2.25 | 0 | 0.02 | 0 | 0 | 0.03 | 2.19 | 0 | 0 | 0 | 0 |
| 2.35 | 0 | 0 | 0 | 0 | 0.28 | 1.22 | 0.04 | 0 | 0 | 0 |
| 2.45 | 0 | 0.01 | 0 | 0 | 1.16 | 0.51 | 0.10 | 0 | 0 | 0 |
| 2.55 | 0.07 | 0.05 | 0.01 | 0.05 | 2.80 | 0.23 | 0.22 | 0 | 0 | 0 |
| 2.65 | 0.31 | 0.15 | 0.38 | 0.70 | 3.81 | 0.11 | 0.38 | 0 | 0 | 0 |
| 2.75 | 1.13 | 0.32 | 1.95 | 3.43 | 3.37 | 0.04 | 0.50 | 0 | 0.01 | 0 |
| 2.85 | 2.51 | 0.53 | 3.45 | 6.31 | 2.32 | 0.01 | 0.69 | 0 | 0.14 | 0 |
| 2.95 | 2.63 | 0.72 | 3.73 | 6.60 | 1.48 | 0.02 | 0.89 | 0 | 0.74 | 0.01 |
| 3.05 | 2.02 | 0.72 | 3.67 | 3.76 | 1.01 | 0.05 | 1.11 | 0 | 1.83 | 0.03 |
| 3.15 | 0.87 | 0.65 | 3.51 | 1.64 | 0.73 | 0.12 | 1.00 | 0 | 2.49 | 0.12 |
| 3.25 | 0.35 | 0.70 | 1.91 | 0.69 | 0.58 | 0.30 | 0.80 | 0 | 3.17 | 0.36 |
| 3.35 | 0.04 | 0.84 | 0.42 | 0.30 | 0.51 | 0.66 | 0.64 | 0 | 4.78 | 0.53 |
| 3.45 | 0.02 | 1.00 | 0.10 | 0.24 | 0.44 | 0.94 | 0.69 | 0 | 4.48 | 0.83 |
| 3.55 | 0.01 | 1.26 | 0 | 0.44 | 0.43 | 1.35 | 0.95 | 0 | 3.62 | 0.70 |
| 3.65 | 0.02 | 1.42 | 0 | 0.64 | 0.49 | 1.51 | 1.24 | 0 | 2.51 | 0.70 |
| 3.75 | 0.07 | 1.41 | 0.01 | 0.69 | 0.59 | 1.62 | 1.40 | 0 | 1.03 | 0.91 |
| 3.85 | 0.16 | 1.25 | 0.03 | 0.67 | 0.63 | 1.56 | 1.42 | 0 | 0.57 | 0.77 |
| 3.95 | 0.47 | 1.31 | 0.05 | 0.54 | 0.63 | 1.63 | 1.42 | 0 | 0.73 | 0.60 |
| 4.05 | 0.84 | 1.45 | 0.18 | 0.59 | 0.59 | 1.68 | 1.55 | 0.09 | 0.91 | 0.57 |
| 4.15 | 1.56 | 1.62 | 0.46 | 0.52 | 0.62 | 1.61 | 1.56 | 0.20 | 0.77 | 0.75 |
| 4.25 | 1.55 | 1.46 | 0.81 | 0.59 | 0.74 | 1.40 | 1.46 | 0.55 | 0.52 | 1.35 |
| 4.35 | 1.73 | 1.24 | 0.89 | 0.77 | 0.98 | 1.02 | 1.19 | 1.99 | 0.23 | 2.12 |
| 4.45 | 2.06 | 0.95 | 0.94 | 1.00 | 1.19 | 0.63 | 0.98 | 3.65 | 0.09 | 2.80 |
| 4.55 | 2.20 | 0.71 | 0.56 | 1.11 | 1.32 | 0.37 | 0.82 | 4.09 | 0.21 | 3.17 |
| 4.65 | 2.25 | 0.60 | 0.42 | 0.96 | 1.33 | 0.33 | 0.76 | 3.35 | 0.43 | 2.56 |
| 4.75 | 1.91 | 0.56 | 0.23 | 0.79 | 1.20 | 0.32 | 0.78 | 2.00 | 0.65 | 1.71 |
| 4.85 | 1.62 | 0.61 | 0.53 | 0.67 | 1.15 | 0.31 | 0.76 | 0.59 | 0.75 | 1.09 |
| 4.95 | 1.32 | 0.73 | 1.00 | 0.69 | 1.19 | 0.37 | 0.80 | 0.14 | 0.65 | 0.72 |
| 5.05 | 1.18 | 0.83 | 1.91 | 0.78 | 1.27 | 0.40 | 0.87 | 0.05 | 0.61 | 0.69 |
| 5.15 | 0.87 | 0.98 | 2.37 | 0.92 | 1.32 | 0.55 | 0.92 | 0.03 | 0.60 | 0.82 |
| 5.25 | 0.41 | 1.10 | 2.63 | 0.80 | 1.31 | 0.66 | 1.00 | 0 | 0.67 | 1.06 |
| 5.35 | 0.21 | 1.14 | 2.29 | 0.73 | 1.18 | 0.83 | 0.97 | 0 | 0.69 | 1.38 |
| 5.45 | 0.06 | 1.19 | 1.85 | 0.68 | 1.09 | 0.95 | 0.93 | 0 | 0.88 | 1.63 |
| 5.55 | 0.07 | 1.12 | 1.74 | 0.69 | 0.96 | 1.03 | 0.90 | 0 | 0.85 | 1.66 |
| 5.65 | 0.15 | 1.05 | 1.75 | 0.85 | 0.89 | 1.01 | 0.92 | 0 | 0.98 | 1.66 |
| 5.75 | 0.27 | 0.93 | 1.94 | 0.89 | 0.84 | 0.97 | 1.04 | 0 | 1.05 | 1.25 |
| 5.85 | 0.40 | 0.85 | 1.74 | 0.97 | 0.77 | 0.97 | 1.09 | 0 | 1.02 | 0.93 |
| 5.95 | 0.54 | 0.85 | 1.49 | 0.93 | 0.75 | 1.05 | 1.15 | 0 | 0.80 | 0.69 |

At 1100 K:

| r (Å) | Be–Be | Be–O | Be–Ti | Be–Se | O–O | O–Ti | O–Se | Ti–Ti | Ti–Se | Se–Se |
| --- | --- | --- | --- | --- | --- | --- | --- | --- | --- | --- |
| 1.35 | 0 | 0.05 | 0 | 0 | 0 | 0 | 0 | 0 | 0 | 0 |
| 1.45 | 0 | 1.93 | 0 | 0 | 0 | 0 | 0 | 0 | 0 | 0 |
| 1.55 | 0 | 7.32 | 0 | 0 | 0 | 0.10 | 0.81 | 0 | 0 | 0 |
| 1.65 | 0 | 8.51 | 0 | 0 | 0 | 3.09 | 7.67 | 0 | 0 | 0 |
| 1.75 | 0 | 4.81 | 0 | 0 | 0 | 3.32 | 7.15 | 0 | 0 | 0 |
| 1.85 | 0 | 1.81 | 0 | 0 | 0 | 3.51 | 2.02 | 0 | 0 | 0 |
| 1.95 | 0 | 0.60 | 0 | 0 | 0 | 4.72 | 0.24 | 0 | 0 | 0 |
| 2.05 | 0 | 0.23 | 0 | 0 | 0 | 3.93 | 0.01 | 0 | 0 | 0 |
| 2.15 | 0 | 0.11 | 0 | 0 | 0.01 | 3.05 | 0.01 | 0 | 0 | 0 |
| 2.25 | 0 | 0.05 | 0 | 0 | 0.07 | 2.01 | 0.01 | 0 | 0 | 0 |
| 2.35 | 0 | 0.02 | 0 | 0 | 0.40 | 1.16 | 0.04 | 0 | 0 | 0 |
| 2.45 | 0 | 0.03 | 0.02 | 0.01 | 1.34 | 0.68 | 0.13 | 0 | 0 | 0 |
| 2.55 | 0.12 | 0.07 | 0.09 | 0.07 | 2.64 | 0.33 | 0.23 | 0 | 0 | 0 |
| 2.65 | 0.44 | 0.15 | 0.63 | 1.02 | 3.44 | 0.22 | 0.35 | 0 | 0 | 0 |
| 2.75 | 1.06 | 0.28 | 1.62 | 3.01 | 3.18 | 0.08 | 0.52 | 0 | 0.03 | 0 |
| 2.85 | 1.82 | 0.50 | 3.05 | 5.90 | 2.37 | 0.06 | 0.68 | 0 | 0.21 | 0.01 |
| 2.95 | 2.18 | 0.66 | 3.50 | 6.23 | 1.56 | 0.05 | 0.80 | 0 | 0.88 | 0 |
| 3.05 | 1.81 | 0.69 | 3.73 | 4.06 | 1.04 | 0.09 | 0.95 | 0 | 1.64 | 0.04 |
| 3.15 | 1.15 | 0.71 | 3.55 | 1.81 | 0.81 | 0.18 | 0.97 | 0 | 2.34 | 0.12 |
| 3.25 | 0.67 | 0.78 | 2.08 | 0.89 | 0.64 | 0.34 | 0.82 | 0 | 3.44 | 0.29 |
| 3.35 | 0.39 | 0.86 | 0.75 | 0.41 | 0.55 | 0.54 | 0.74 | 0 | 4.19 | 0.44 |
| 3.45 | 0.16 | 1.03 | 0.17 | 0.37 | 0.50 | 0.94 | 0.82 | 0 | 4.33 | 0.62 |
| 3.55 | 0.04 | 1.18 | 0.05 | 0.49 | 0.46 | 1.26 | 0.93 | 0 | 3.56 | 0.82 |
| 3.65 | 0.08 | 1.30 | 0.01 | 0.57 | 0.51 | 1.44 | 1.18 | 0 | 2.41 | 0.84 |
| 3.75 | 0.12 | 1.29 | 0 | 0.62 | 0.58 | 1.57 | 1.33 | 0 | 1.43 | 0.83 |
| 3.85 | 0.31 | 1.28 | 0.01 | 0.65 | 0.61 | 1.63 | 1.38 | 0.05 | 0.85 | 0.81 |
| 3.95 | 0.77 | 1.36 | 0.13 | 0.56 | 0.63 | 1.57 | 1.43 | 0.07 | 0.80 | 0.62 |
| 4.05 | 0.81 | 1.53 | 0.27 | 0.60 | 0.63 | 1.63 | 1.52 | 0.21 | 0.78 | 0.66 |
| 4.15 | 1.29 | 1.59 | 0.46 | 0.57 | 0.67 | 1.54 | 1.56 | 0.29 | 0.72 | 0.96 |
| 4.25 | 1.50 | 1.40 | 0.53 | 0.62 | 0.79 | 1.38 | 1.45 | 0.97 | 0.54 | 1.46 |
| 4.35 | 1.68 | 1.18 | 0.69 | 0.82 | 0.94 | 1.08 | 1.26 | 2.09 | 0.39 | 2.08 |
| 4.45 | 1.95 | 0.96 | 0.83 | 0.89 | 1.13 | 0.78 | 0.99 | 2.32 | 0.33 | 2.41 |
| 4.55 | 1.90 | 0.80 | 0.55 | 0.95 | 1.21 | 0.52 | 0.87 | 3.62 | 0.30 | 2.62 |
| 4.65 | 2.01 | 0.66 | 0.59 | 0.96 | 1.24 | 0.36 | 0.80 | 3.36 | 0.47 | 2.47 |
| 4.75 | 1.84 | 0.65 | 0.53 | 0.80 | 1.21 | 0.31 | 0.79 | 1.92 | 0.51 | 1.87 |
| 4.85 | 1.70 | 0.65 | 0.72 | 0.75 | 1.19 | 0.32 | 0.78 | 1.16 | 0.54 | 1.44 |
| 4.95 | 1.50 | 0.71 | 0.84 | 0.65 | 1.25 | 0.36 | 0.81 | 0.54 | 0.61 | 0.94 |
| 5.05 | 1.12 | 0.81 | 1.58 | 0.78 | 1.26 | 0.42 | 0.87 | 0.18 | 0.64 | 0.79 |
| 5.15 | 0.89 | 0.94 | 2.18 | 0.84 | 1.29 | 0.49 | 0.95 | 0.03 | 0.66 | 0.90 |
| 5.25 | 0.52 | 1.03 | 2.35 | 0.90 | 1.24 | 0.65 | 0.96 | 0 | 0.68 | 1.04 |
| 5.35 | 0.39 | 1.08 | 2.32 | 0.76 | 1.20 | 0.78 | 0.97 | 0.01 | 0.77 | 1.24 |
| 5.45 | 0.18 | 1.11 | 2.08 | 0.78 | 1.10 | 0.89 | 0.92 | 0 | 0.81 | 1.49 |
| 5.55 | 0.17 | 1.09 | 1.83 | 0.78 | 0.98 | 0.99 | 0.89 | 0 | 0.89 | 1.56 |
| 5.65 | 0.17 | 1.07 | 1.79 | 0.82 | 0.89 | 1.00 | 0.94 | 0 | 0.96 | 1.58 |
| 5.75 | 0.21 | 0.98 | 1.82 | 0.90 | 0.85 | 0.96 | 1.03 | 0 | 0.98 | 1.35 |
| 5.85 | 0.33 | 0.91 | 1.67 | 0.92 | 0.80 | 1.05 | 1.04 | 0 | 0.91 | 1.04 |
| 5.95 | 0.41 | 0.91 | 1.56 | 1.03 | 0.76 | 1.06 | 1.12 | 0 | 0.90 | 0.76 |

At 1350 K:

| r (Å) | Be–Be | Be–O | Be–Ti | Be–Se | O–O | O–Ti | O–Se | Ti–Ti | Ti–Se | Se–Se |
| --- | --- | --- | --- | --- | --- | --- | --- | --- | --- | --- |
| 1.35 | 0 | 0.16 | 0 | 0 | 0 | 0 | 0 | 0 | 0 | 0 |
| 1.45 | 0 | 2.16 | 0 | 0 | 0 | 0 | 0 | 0 | 0 | 0 |
| 1.55 | 0 | 7.26 | 0 | 0 | 0 | 0.31 | 1.12 | 0 | 0 | 0 |
| 1.65 | 0 | 7.90 | 0 | 0 | 0 | 2.80 | 7.51 | 0 | 0 | 0 |
| 1.75 | 0 | 4.68 | 0 | 0 | 0 | 3.56 | 6.97 | 0 | 0 | 0 |
| 1.85 | 0 | 2.13 | 0 | 0 | 0 | 3.50 | 2.18 | 0 | 0 | 0 |
| 1.95 | 0 | 0.76 | 0 | 0 | 0 | 4.65 | 0.41 | 0 | 0 | 0 |
| 2.05 | 0 | 0.29 | 0 | 0 | 0 | 4.00 | 0.05 | 0 | 0 | 0 |
| 2.15 | 0 | 0.19 | 0 | 0 | 0.01 | 2.79 | 0.01 | 0 | 0 | 0 |
| 2.25 | 0 | 0.09 | 0 | 0 | 0.10 | 2.16 | 0.02 | 0 | 0 | 0 |
| 2.35 | 0 | 0.06 | 0 | 0 | 0.49 | 1.12 | 0.04 | 0 | 0 | 0 |
| 2.45 | 0.05 | 0.06 | 0 | 0.01 | 1.36 | 0.70 | 0.15 | 0 | 0 | 0 |
| 2.55 | 0.11 | 0.11 | 0.09 | 0.22 | 2.60 | 0.39 | 0.24 | 0 | 0 | 0 |
| 2.65 | 0.39 | 0.15 | 0.72 | 1.10 | 3.23 | 0.21 | 0.34 | 0 | 0 | 0 |
| 2.75 | 0.94 | 0.27 | 1.45 | 3.00 | 2.98 | 0.17 | 0.49 | 0 | 0.05 | 0 |
| 2.85 | 1.54 | 0.45 | 2.65 | 5.12 | 2.33 | 0.13 | 0.61 | 0 | 0.23 | 0.01 |
| 2.95 | 1.96 | 0.57 | 3.24 | 5.90 | 1.63 | 0.09 | 0.77 | 0 | 0.70 | 0 |
| 3.05 | 2.04 | 0.66 | 4.12 | 4.25 | 1.16 | 0.13 | 0.87 | 0 | 1.74 | 0.04 |
| 3.15 | 1.21 | 0.81 | 3.54 | 2.20 | 0.83 | 0.25 | 0.89 | 0 | 2.28 | 0.16 |
| 3.25 | 0.87 | 0.79 | 2.23 | 1.05 | 0.68 | 0.34 | 0.91 | 0 | 3.42 | 0.25 |
| 3.35 | 0.35 | 0.85 | 0.93 | 0.64 | 0.59 | 0.63 | 0.81 | 0 | 4.05 | 0.35 |
| 3.45 | 0.20 | 1.01 | 0.29 | 0.39 | 0.52 | 0.86 | 0.81 | 0 | 4.21 | 0.57 |
| 3.55 | 0.16 | 1.13 | 0.11 | 0.52 | 0.50 | 1.11 | 0.87 | 0 | 3.62 | 0.80 |
| 3.65 | 0.13 | 1.24 | 0.04 | 0.59 | 0.52 | 1.34 | 1.10 | 0 | 2.31 | 0.92 |
| 3.75 | 0.22 | 1.25 | 0.01 | 0.56 | 0.56 | 1.40 | 1.22 | 0 | 1.54 | 0.82 |
| 3.85 | 0.30 | 1.30 | 0.07 | 0.63 | 0.61 | 1.54 | 1.33 | 0.03 | 1.05 | 0.85 |
| 3.95 | 0.58 | 1.38 | 0.13 | 0.54 | 0.62 | 1.55 | 1.45 | 0.08 | 0.88 | 0.80 |
| 4.05 | 0.84 | 1.48 | 0.28 | 0.53 | 0.64 | 1.60 | 1.54 | 0.07 | 0.86 | 0.67 |
| 4.15 | 1.05 | 1.52 | 0.41 | 0.55 | 0.69 | 1.58 | 1.55 | 0.30 | 0.72 | 0.87 |
| 4.25 | 1.23 | 1.45 | 0.60 | 0.59 | 0.79 | 1.49 | 1.46 | 0.88 | 0.61 | 1.22 |
| 4.35 | 1.62 | 1.26 | 0.72 | 0.69 | 0.92 | 1.15 | 1.27 | 1.39 | 0.45 | 1.82 |
| 4.45 | 1.90 | 1.00 | 0.66 | 0.77 | 1.05 | 0.91 | 1.05 | 2.51 | 0.29 | 2.20 |
| 4.55 | 1.84 | 0.80 | 0.64 | 0.87 | 1.17 | 0.60 | 0.94 | 3.32 | 0.28 | 2.36 |
| 4.65 | 2.05 | 0.75 | 0.63 | 0.88 | 1.20 | 0.41 | 0.85 | 3.05 | 0.41 | 2.32 |
| 4.75 | 2.02 | 0.65 | 0.52 | 0.94 | 1.22 | 0.34 | 0.78 | 2.50 | 0.56 | 2.10 |
| 4.85 | 1.70 | 0.68 | 0.57 | 0.90 | 1.22 | 0.37 | 0.80 | 1.36 | 0.58 | 1.60 |
| 4.95 | 1.49 | 0.71 | 0.92 | 0.82 | 1.25 | 0.35 | 0.82 | 0.83 | 0.63 | 1.19 |
| 5.05 | 1.35 | 0.80 | 1.39 | 0.85 | 1.26 | 0.40 | 0.88 | 0.41 | 0.63 | 0.96 |
| 5.15 | 0.92 | 0.93 | 1.94 | 0.87 | 1.28 | 0.51 | 0.95 | 0.09 | 0.72 | 0.98 |
| 5.25 | 0.64 | 0.97 | 2.16 | 0.84 | 1.24 | 0.60 | 0.97 | 0.06 | 0.62 | 1.08 |
| 5.35 | 0.44 | 1.06 | 2.15 | 0.81 | 1.17 | 0.71 | 0.95 | 0.01 | 0.72 | 1.23 |
| 5.45 | 0.32 | 1.08 | 1.94 | 0.80 | 1.09 | 0.80 | 0.94 | 0 | 0.71 | 1.47 |
| 5.55 | 0.18 | 1.07 | 1.86 | 0.75 | 1.01 | 0.90 | 0.92 | 0 | 0.82 | 1.68 |
| 5.65 | 0.18 | 1.02 | 2.08 | 0.80 | 0.91 | 0.99 | 0.95 | 0 | 0.85 | 1.60 |
| 5.75 | 0.20 | 0.96 | 2.06 | 0.85 | 0.86 | 1.05 | 0.97 | 0 | 0.95 | 1.30 |
| 5.85 | 0.24 | 0.96 | 1.83 | 0.98 | 0.82 | 0.98 | 1.02 | 0 | 0.87 | 1.08 |
| 5.95 | 0.39 | 0.93 | 1.48 | 0.97 | 0.80 | 1.04 | 1.08 | 0 | 0.87 | 0.79 |

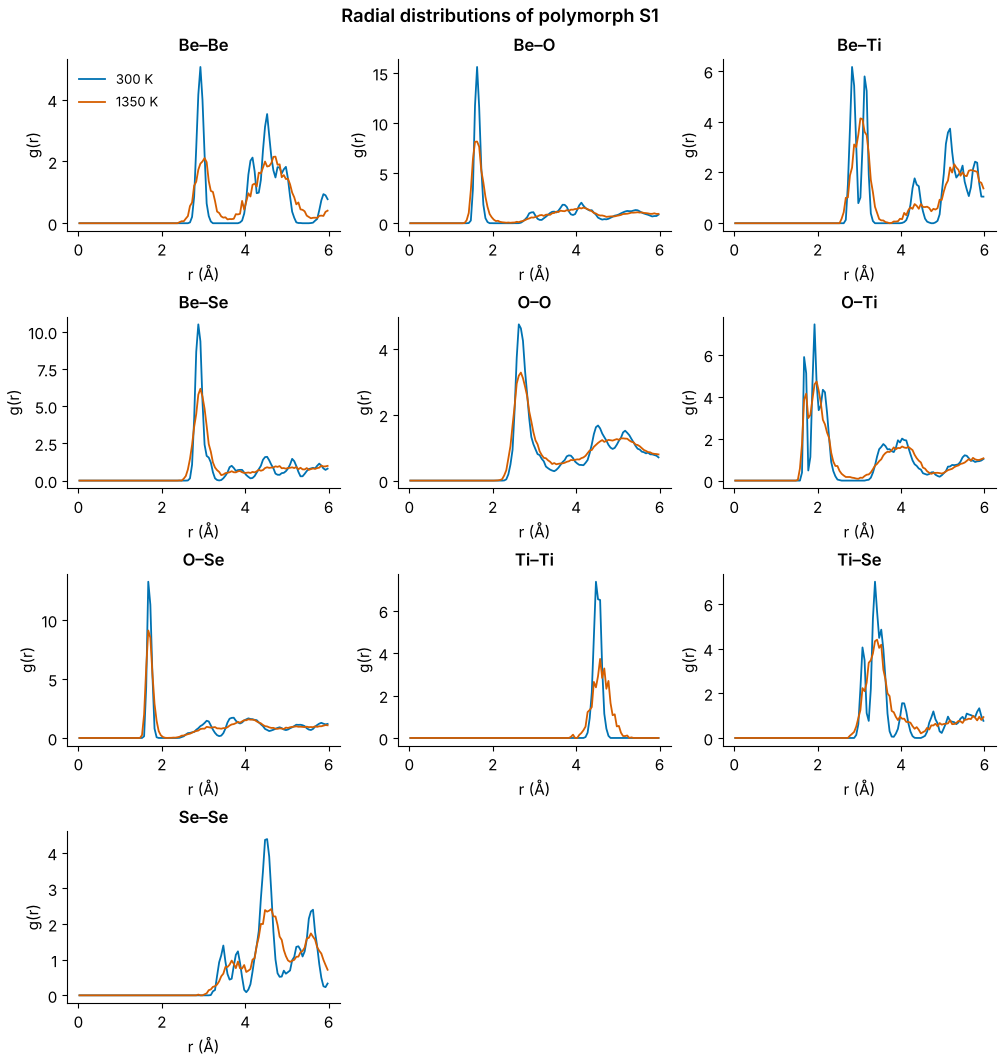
The radial distribution of each pair of elements in polymorph S1, at 300 and 1350 K.

The number of neighbours is the integral of 4πr²ρ g(r) out to the minimum after the first peak, on the finer steps. A peak under 0.8 doesn't count, and a pair is left out unless g(r), smoothed, then falls to under 1 and under 0.6 of the peak within the range gathered.

| T (K) | Pair | Peak (Å) | Height | Minimum (Å) | Of the second round the first | Of the first round the second |
| --- | --- | --- | --- | --- | --- | --- |
| 300 | Be–Be | 2.93 | 5.1 | 3.35 | 1.00 | 1.00 |
| 550 | Be–Be | 2.88 | 3.5 | 3.55 | 1.00 | 1.00 |
| 825 | Be–Be | 2.93 | 2.7 | 3.60 | 1.00 | 1.00 |
| 1100 | Be–Be | 2.98 | 2.2 | 3.60 | 1.00 | 1.00 |
| 1350 | Be–Be | 3.03 | 2.1 | 3.65 | 1.00 | 1.00 |
| 300 | Be–O | 1.62 | 15.6 | 2.15 | 4.00 | 0.80 |
| 550 | Be–O | 1.62 | 12.7 | 2.40 | 4.00 | 0.80 |
| 825 | Be–O | 1.62 | 10.7 | 2.40 | 4.00 | 0.80 |
| 1100 | Be–O | 1.62 | 9.2 | 2.40 | 3.99 | 0.80 |
| 1350 | Be–O | 1.62 | 8.2 | 2.45 | 3.98 | 0.80 |
| 825 | Be–Ti | 2.98 | 3.8 | 3.65 | 1.00 | 2.00 |
| 1100 | Be–Ti | 3.03 | 3.9 | 3.70 | 1.00 | 2.00 |
| 1350 | Be–Ti | 3.03 | 4.1 | 3.75 | 1.00 | 2.00 |
| 300 | Be–Se | 2.88 | 10.5 | 3.40 | 3.50 | 2.33 |
| 550 | Be–Se | 2.88 | 8.5 | 3.45 | 3.51 | 2.34 |
| 825 | Be–Se | 2.93 | 6.9 | 3.45 | 3.52 | 2.34 |
| 1100 | Be–Se | 2.93 | 6.6 | 3.45 | 3.50 | 2.33 |
| 1350 | Be–Se | 2.93 | 6.2 | 3.50 | 3.51 | 2.34 |
| 300 | O–O | 2.62 | 4.7 | 3.50 | 8.38 | 8.38 |
| 550 | O–O | 2.62 | 4.3 | 3.50 | 8.33 | 8.33 |
| 825 | O–O | 2.68 | 3.9 | 3.55 | 8.52 | 8.52 |
| 1100 | O–O | 2.68 | 3.5 | 3.55 | 8.45 | 8.45 |
| 1350 | O–O | 2.68 | 3.3 | 3.55 | 8.32 | 8.32 |
| 300 | O–Ti | 1.93 | 7.4 | 2.70 | 0.60 | 6.00 |
| 550 | O–Ti | 1.93 | 5.8 | 2.90 | 0.60 | 6.00 |
| 825 | O–Ti | 1.93 | 5.3 | 2.90 | 0.60 | 5.99 |
| 1100 | O–Ti | 1.93 | 5.1 | 2.95 | 0.60 | 5.99 |
| 1350 | O–Ti | 1.98 | 4.7 | 3.00 | 0.60 | 5.98 |
| 300 | O–Se | 1.68 | 13.2 | 2.05 | 0.90 | 3.00 |
| 550 | O–Se | 1.68 | 11.2 | 2.15 | 0.90 | 3.00 |
| 825 | O–Se | 1.68 | 10.0 | 2.20 | 0.90 | 3.00 |
| 1100 | O–Se | 1.68 | 9.4 | 2.20 | 0.90 | 3.00 |
| 1350 | O–Se | 1.68 | 9.1 | 2.20 | 0.90 | 3.00 |
| 300 | Ti–Ti | 4.48 | 7.4 | 4.95 | 2.00 | 2.00 |
| 550 | Ti–Ti | 4.53 | 5.5 | 5.15 | 2.00 | 2.00 |
| 825 | Ti–Ti | 4.53 | 4.4 | 5.30 | 2.00 | 2.00 |
| 1100 | Ti–Ti | 4.53 | 4.0 | 5.50 | 2.00 | 2.00 |
| 1350 | Ti–Ti | 4.58 | 3.7 | 5.50 | 2.00 | 2.00 |
| 300 | Ti–Se | 3.38 | 7.0 | 3.85 | 5.00 | 1.67 |
| 550 | Ti–Se | 3.43 | 5.7 | 4.45 | 6.01 | 2.00 |
| 825 | Ti–Se | 3.38 | 4.9 | 4.50 | 6.02 | 2.01 |
| 1100 | Ti–Se | 3.43 | 4.7 | 4.55 | 6.10 | 2.03 |
| 1350 | Ti–Se | 3.43 | 4.4 | 4.55 | 6.04 | 2.01 |
| 300 | Se–Se | 3.48 | 1.4 | 3.65 | 0.66 | 0.66 |
| 550 | Se–Se | 3.73 | 1.0 | 4.05 | 1.35 | 1.35 |
| 825 | Se–Se | 4.53 | 3.3 | 5.05 | 7.39 | 7.39 |
| 1100 | Se–Se | 4.53 | 2.6 | 5.10 | 7.52 | 7.52 |
| 1350 | Se–Se | 4.62 | 2.4 | 5.10 | 7.34 | 7.34 |

### Vibrational spectra

Each element's spectrum is the power of the Fourier transform of its velocities, in overlapping windows of 4 ps, with the frequencies corrected for the time step. For comparison the 864 harmonic modes of the same box were found at 0 K by finite displacements, up to 30.1 THz, and none is imaginary beyond 0.3i THz. The difference between the two is from expansion and anharmonic motion.

The spectrum of Be in 1/THz, smoothed by a Gaussian of σ = 0.30 THz, up to 34.2 THz and without the empty rows:

| THz | Harmonic | 300 K | 550 K | 825 K | 1100 K | 1350 K |
| --- | --- | --- | --- | --- | --- | --- |
| 0.25 | 0.001 | 0.000 | 0.000 | 0.000 | 0.000 | 0.000 |
| 0.75 | 0.001 | 0.000 | 0.001 | 0.001 | 0.002 | 0.002 |
| 1.25 | 0.003 | 0.002 | 0.003 | 0.005 | 0.005 | 0.006 |
| 1.75 | 0.006 | 0.006 | 0.006 | 0.007 | 0.008 | 0.010 |
| 2.25 | 0.009 | 0.010 | 0.010 | 0.012 | 0.012 | 0.014 |
| 2.75 | 0.010 | 0.010 | 0.012 | 0.012 | 0.013 | 0.013 |
| 3.25 | 0.010 | 0.010 | 0.011 | 0.011 | 0.013 | 0.014 |
| 3.75 | 0.010 | 0.010 | 0.009 | 0.011 | 0.012 | 0.013 |
| 4.25 | 0.010 | 0.010 | 0.009 | 0.010 | 0.012 | 0.013 |
| 4.75 | 0.011 | 0.011 | 0.010 | 0.011 | 0.011 | 0.013 |
| 5.25 | 0.008 | 0.008 | 0.007 | 0.008 | 0.010 | 0.012 |
| 5.75 | 0.004 | 0.005 | 0.007 | 0.009 | 0.011 | 0.013 |
| 6.25 | 0.008 | 0.008 | 0.010 | 0.010 | 0.012 | 0.013 |
| 6.75 | 0.009 | 0.009 | 0.009 | 0.009 | 0.012 | 0.014 |
| 7.25 | 0.007 | 0.008 | 0.010 | 0.011 | 0.014 | 0.016 |
| 7.75 | 0.012 | 0.012 | 0.014 | 0.014 | 0.017 | 0.019 |
| 8.25 | 0.014 | 0.013 | 0.014 | 0.016 | 0.018 | 0.021 |
| 8.75 | 0.009 | 0.014 | 0.017 | 0.021 | 0.021 | 0.023 |
| 9.25 | 0.019 | 0.020 | 0.019 | 0.020 | 0.021 | 0.023 |
| 9.75 | 0.018 | 0.018 | 0.018 | 0.019 | 0.021 | 0.023 |
| 10.25 | 0.016 | 0.017 | 0.019 | 0.019 | 0.022 | 0.025 |
| 10.75 | 0.016 | 0.017 | 0.020 | 0.021 | 0.025 | 0.028 |
| 11.25 | 0.016 | 0.022 | 0.021 | 0.023 | 0.027 | 0.030 |
| 11.75 | 0.022 | 0.024 | 0.021 | 0.024 | 0.030 | 0.032 |
| 12.25 | 0.019 | 0.019 | 0.023 | 0.027 | 0.035 | 0.035 |
| 12.75 | 0.019 | 0.023 | 0.029 | 0.032 | 0.037 | 0.037 |
| 13.25 | 0.029 | 0.030 | 0.029 | 0.031 | 0.037 | 0.040 |
| 13.75 | 0.029 | 0.027 | 0.027 | 0.031 | 0.040 | 0.043 |
| 14.25 | 0.020 | 0.026 | 0.032 | 0.035 | 0.040 | 0.045 |
| 14.75 | 0.026 | 0.028 | 0.033 | 0.039 | 0.041 | 0.046 |
| 15.25 | 0.019 | 0.028 | 0.038 | 0.044 | 0.046 | 0.046 |
| 15.75 | 0.026 | 0.037 | 0.044 | 0.047 | 0.047 | 0.047 |
| 16.25 | 0.038 | 0.044 | 0.043 | 0.046 | 0.045 | 0.045 |
| 16.75 | 0.039 | 0.037 | 0.042 | 0.044 | 0.043 | 0.043 |
| 17.25 | 0.018 | 0.037 | 0.047 | 0.046 | 0.045 | 0.046 |
| 17.75 | 0.027 | 0.051 | 0.046 | 0.049 | 0.049 | 0.052 |
| 18.25 | 0.073 | 0.051 | 0.045 | 0.050 | 0.052 | 0.057 |
| 18.75 | 0.071 | 0.041 | 0.046 | 0.053 | 0.057 | 0.061 |
| 19.25 | 0.037 | 0.039 | 0.050 | 0.063 | 0.067 | 0.066 |
| 19.75 | 0.025 | 0.046 | 0.073 | 0.078 | 0.077 | 0.073 |
| 20.25 | 0.043 | 0.078 | 0.093 | 0.087 | 0.084 | 0.079 |
| 20.75 | 0.088 | 0.104 | 0.100 | 0.094 | 0.084 | 0.078 |
| 21.25 | 0.132 | 0.102 | 0.102 | 0.092 | 0.081 | 0.074 |
| 21.75 | 0.110 | 0.100 | 0.102 | 0.095 | 0.083 | 0.070 |
| 22.25 | 0.113 | 0.112 | 0.107 | 0.096 | 0.078 | 0.064 |
| 22.75 | 0.131 | 0.123 | 0.102 | 0.077 | 0.063 | 0.053 |
| 23.25 | 0.129 | 0.106 | 0.069 | 0.059 | 0.050 | 0.045 |
| 23.75 | 0.088 | 0.071 | 0.055 | 0.051 | 0.041 | 0.036 |
| 24.25 | 0.062 | 0.061 | 0.044 | 0.037 | 0.031 | 0.027 |
| 24.75 | 0.058 | 0.036 | 0.027 | 0.025 | 0.024 | 0.022 |
| 25.25 | 0.021 | 0.018 | 0.021 | 0.019 | 0.020 | 0.019 |
| 25.75 | 0.016 | 0.017 | 0.018 | 0.017 | 0.020 | 0.020 |
| 26.25 | 0.016 | 0.015 | 0.019 | 0.020 | 0.022 | 0.022 |
| 26.75 | 0.018 | 0.022 | 0.028 | 0.027 | 0.025 | 0.023 |
| 27.25 | 0.024 | 0.035 | 0.035 | 0.029 | 0.025 | 0.023 |
| 27.75 | 0.044 | 0.041 | 0.033 | 0.026 | 0.022 | 0.021 |
| 28.25 | 0.043 | 0.038 | 0.026 | 0.021 | 0.018 | 0.018 |
| 28.75 | 0.042 | 0.026 | 0.020 | 0.017 | 0.015 | 0.015 |
| 29.25 | 0.022 | 0.020 | 0.015 | 0.012 | 0.012 | 0.012 |
| 29.75 | 0.023 | 0.013 | 0.008 | 0.008 | 0.010 | 0.010 |
| 30.25 | 0.009 | 0.005 | 0.005 | 0.006 | 0.008 | 0.008 |
| 30.75 | 0.001 | 0.003 | 0.004 | 0.006 | 0.007 | 0.007 |
| 31.25 | 0.000 | 0.002 | 0.003 | 0.005 | 0.006 | 0.006 |
| 31.75 | 0.000 | 0.002 | 0.003 | 0.004 | 0.005 | 0.006 |
| 32.25 | 0.000 | 0.001 | 0.003 | 0.003 | 0.004 | 0.005 |
| 32.75 | 0.000 | 0.001 | 0.002 | 0.003 | 0.004 | 0.004 |
| 33.25 | 0.000 | 0.001 | 0.002 | 0.003 | 0.004 | 0.004 |
| 33.75 | 0.000 | 0.001 | 0.002 | 0.003 | 0.003 | 0.004 |
| 34.25 | 0.000 | 0.001 | 0.002 | 0.002 | 0.003 | 0.003 |

The spectrum of O in 1/THz, smoothed by a Gaussian of σ = 0.30 THz, up to 34.2 THz and without the empty rows:

| THz | Harmonic | 300 K | 550 K | 825 K | 1100 K | 1350 K |
| --- | --- | --- | --- | --- | --- | --- |
| 0.25 | 0.002 | 0.000 | 0.000 | 0.000 | 0.000 | 0.001 |
| 0.75 | 0.002 | 0.001 | 0.002 | 0.003 | 0.004 | 0.004 |
| 1.25 | 0.006 | 0.005 | 0.007 | 0.010 | 0.010 | 0.012 |
| 1.75 | 0.014 | 0.015 | 0.016 | 0.017 | 0.019 | 0.022 |
| 2.25 | 0.021 | 0.024 | 0.024 | 0.027 | 0.026 | 0.028 |
| 2.75 | 0.024 | 0.026 | 0.029 | 0.029 | 0.030 | 0.030 |
| 3.25 | 0.028 | 0.030 | 0.030 | 0.032 | 0.035 | 0.034 |
| 3.75 | 0.031 | 0.033 | 0.028 | 0.033 | 0.038 | 0.036 |
| 4.25 | 0.034 | 0.035 | 0.033 | 0.035 | 0.040 | 0.040 |
| 4.75 | 0.039 | 0.040 | 0.039 | 0.041 | 0.039 | 0.042 |
| 5.25 | 0.037 | 0.034 | 0.031 | 0.034 | 0.037 | 0.041 |
| 5.75 | 0.020 | 0.023 | 0.031 | 0.037 | 0.043 | 0.045 |
| 6.25 | 0.039 | 0.038 | 0.047 | 0.048 | 0.053 | 0.054 |
| 6.75 | 0.055 | 0.054 | 0.055 | 0.054 | 0.060 | 0.060 |
| 7.25 | 0.057 | 0.062 | 0.066 | 0.064 | 0.063 | 0.060 |
| 7.75 | 0.074 | 0.070 | 0.069 | 0.065 | 0.062 | 0.060 |
| 8.25 | 0.066 | 0.059 | 0.058 | 0.058 | 0.058 | 0.061 |
| 8.75 | 0.040 | 0.051 | 0.058 | 0.063 | 0.059 | 0.060 |
| 9.25 | 0.063 | 0.067 | 0.060 | 0.060 | 0.055 | 0.053 |
| 9.75 | 0.061 | 0.061 | 0.053 | 0.050 | 0.049 | 0.048 |
| 10.25 | 0.054 | 0.049 | 0.048 | 0.046 | 0.046 | 0.049 |
| 10.75 | 0.045 | 0.045 | 0.050 | 0.048 | 0.049 | 0.053 |
| 11.25 | 0.047 | 0.055 | 0.050 | 0.050 | 0.051 | 0.055 |
| 11.75 | 0.051 | 0.053 | 0.048 | 0.051 | 0.055 | 0.056 |
| 12.25 | 0.047 | 0.048 | 0.054 | 0.053 | 0.057 | 0.053 |
| 12.75 | 0.052 | 0.050 | 0.054 | 0.050 | 0.049 | 0.047 |
| 13.25 | 0.047 | 0.047 | 0.046 | 0.043 | 0.042 | 0.043 |
| 13.75 | 0.048 | 0.045 | 0.041 | 0.039 | 0.039 | 0.040 |
| 14.25 | 0.041 | 0.041 | 0.039 | 0.035 | 0.034 | 0.035 |
| 14.75 | 0.041 | 0.034 | 0.030 | 0.032 | 0.032 | 0.033 |
| 15.25 | 0.022 | 0.026 | 0.029 | 0.033 | 0.032 | 0.032 |
| 15.75 | 0.027 | 0.031 | 0.032 | 0.034 | 0.033 | 0.031 |
| 16.25 | 0.034 | 0.035 | 0.031 | 0.032 | 0.029 | 0.028 |
| 16.75 | 0.036 | 0.029 | 0.026 | 0.025 | 0.023 | 0.024 |
| 17.25 | 0.021 | 0.019 | 0.020 | 0.020 | 0.020 | 0.022 |
| 17.75 | 0.007 | 0.014 | 0.016 | 0.018 | 0.020 | 0.023 |
| 18.25 | 0.011 | 0.014 | 0.016 | 0.020 | 0.023 | 0.025 |
| 18.75 | 0.014 | 0.018 | 0.021 | 0.024 | 0.026 | 0.026 |
| 19.25 | 0.023 | 0.022 | 0.026 | 0.029 | 0.029 | 0.028 |
| 19.75 | 0.023 | 0.025 | 0.035 | 0.034 | 0.030 | 0.028 |
| 20.25 | 0.029 | 0.035 | 0.039 | 0.034 | 0.028 | 0.026 |
| 20.75 | 0.041 | 0.039 | 0.033 | 0.030 | 0.027 | 0.025 |
| 21.25 | 0.042 | 0.032 | 0.028 | 0.027 | 0.026 | 0.025 |
| 21.75 | 0.030 | 0.028 | 0.027 | 0.027 | 0.027 | 0.025 |
| 22.25 | 0.032 | 0.030 | 0.031 | 0.029 | 0.027 | 0.026 |
| 22.75 | 0.038 | 0.032 | 0.030 | 0.027 | 0.026 | 0.027 |
| 23.25 | 0.032 | 0.029 | 0.026 | 0.027 | 0.027 | 0.027 |
| 23.75 | 0.025 | 0.029 | 0.029 | 0.030 | 0.028 | 0.026 |
| 24.25 | 0.031 | 0.036 | 0.030 | 0.028 | 0.026 | 0.025 |
| 24.75 | 0.039 | 0.027 | 0.023 | 0.024 | 0.025 | 0.026 |
| 25.25 | 0.016 | 0.019 | 0.025 | 0.024 | 0.027 | 0.027 |
| 25.75 | 0.023 | 0.024 | 0.027 | 0.025 | 0.029 | 0.027 |
| 26.25 | 0.024 | 0.022 | 0.029 | 0.029 | 0.029 | 0.026 |
| 26.75 | 0.023 | 0.028 | 0.033 | 0.031 | 0.026 | 0.023 |
| 27.25 | 0.026 | 0.033 | 0.032 | 0.027 | 0.023 | 0.022 |
| 27.75 | 0.034 | 0.031 | 0.027 | 0.023 | 0.021 | 0.020 |
| 28.25 | 0.029 | 0.029 | 0.025 | 0.023 | 0.018 | 0.017 |
| 28.75 | 0.031 | 0.024 | 0.021 | 0.018 | 0.013 | 0.012 |
| 29.25 | 0.023 | 0.020 | 0.014 | 0.010 | 0.008 | 0.008 |
| 29.75 | 0.020 | 0.010 | 0.006 | 0.005 | 0.006 | 0.006 |
| 30.25 | 0.006 | 0.003 | 0.003 | 0.003 | 0.004 | 0.004 |
| 30.75 | 0.000 | 0.001 | 0.002 | 0.002 | 0.003 | 0.003 |
| 31.25 | 0.000 | 0.001 | 0.002 | 0.002 | 0.002 | 0.003 |
| 31.75 | 0.000 | 0.001 | 0.001 | 0.002 | 0.002 | 0.002 |
| 32.25 | 0.000 | 0.001 | 0.001 | 0.001 | 0.002 | 0.002 |
| 32.75 | 0.000 | 0.000 | 0.001 | 0.001 | 0.002 | 0.002 |
| 33.25 | 0.000 | 0.000 | 0.001 | 0.001 | 0.001 | 0.001 |
| 33.75 | 0.000 | 0.000 | 0.001 | 0.001 | 0.001 | 0.001 |
| 34.25 | 0.000 | 0.000 | 0.001 | 0.001 | 0.001 | 0.001 |

The spectrum of Ti in 1/THz, smoothed by a Gaussian of σ = 0.30 THz, up to 34.2 THz and without the empty rows:

| THz | Harmonic | 300 K | 550 K | 825 K | 1100 K | 1350 K |
| --- | --- | --- | --- | --- | --- | --- |
| 0.25 | 0.006 | 0.000 | 0.000 | 0.001 | 0.001 | 0.002 |
| 0.75 | 0.006 | 0.003 | 0.005 | 0.008 | 0.011 | 0.012 |
| 1.25 | 0.018 | 0.015 | 0.018 | 0.027 | 0.029 | 0.034 |
| 1.75 | 0.035 | 0.037 | 0.038 | 0.043 | 0.043 | 0.051 |
| 2.25 | 0.042 | 0.047 | 0.048 | 0.057 | 0.049 | 0.054 |
| 2.75 | 0.040 | 0.044 | 0.048 | 0.053 | 0.054 | 0.057 |
| 3.25 | 0.050 | 0.055 | 0.058 | 0.063 | 0.073 | 0.072 |
| 3.75 | 0.068 | 0.067 | 0.061 | 0.067 | 0.078 | 0.073 |
| 4.25 | 0.059 | 0.058 | 0.056 | 0.059 | 0.067 | 0.067 |
| 4.75 | 0.050 | 0.057 | 0.059 | 0.058 | 0.060 | 0.066 |
| 5.25 | 0.060 | 0.061 | 0.051 | 0.056 | 0.062 | 0.070 |
| 5.75 | 0.040 | 0.052 | 0.070 | 0.082 | 0.080 | 0.075 |
| 6.25 | 0.094 | 0.090 | 0.102 | 0.096 | 0.091 | 0.080 |
| 6.75 | 0.117 | 0.100 | 0.094 | 0.088 | 0.098 | 0.098 |
| 7.25 | 0.095 | 0.102 | 0.114 | 0.102 | 0.107 | 0.107 |
| 7.75 | 0.129 | 0.115 | 0.115 | 0.100 | 0.099 | 0.090 |
| 8.25 | 0.099 | 0.087 | 0.082 | 0.073 | 0.071 | 0.072 |
| 8.75 | 0.054 | 0.058 | 0.063 | 0.063 | 0.061 | 0.064 |
| 9.25 | 0.057 | 0.059 | 0.057 | 0.057 | 0.055 | 0.054 |
| 9.75 | 0.050 | 0.053 | 0.050 | 0.048 | 0.046 | 0.048 |
| 10.25 | 0.046 | 0.043 | 0.041 | 0.040 | 0.043 | 0.045 |
| 10.75 | 0.035 | 0.037 | 0.043 | 0.042 | 0.044 | 0.046 |
| 11.25 | 0.035 | 0.044 | 0.046 | 0.046 | 0.045 | 0.047 |
| 11.75 | 0.042 | 0.047 | 0.045 | 0.046 | 0.044 | 0.045 |
| 12.25 | 0.040 | 0.035 | 0.038 | 0.042 | 0.047 | 0.047 |
| 12.75 | 0.023 | 0.031 | 0.048 | 0.054 | 0.055 | 0.055 |
| 13.25 | 0.033 | 0.067 | 0.076 | 0.071 | 0.056 | 0.051 |
| 13.75 | 0.121 | 0.115 | 0.072 | 0.060 | 0.044 | 0.040 |
| 14.25 | 0.106 | 0.066 | 0.043 | 0.037 | 0.032 | 0.029 |
| 14.75 | 0.031 | 0.027 | 0.022 | 0.025 | 0.026 | 0.025 |
| 15.25 | 0.009 | 0.014 | 0.017 | 0.023 | 0.025 | 0.023 |
| 15.75 | 0.011 | 0.019 | 0.023 | 0.027 | 0.025 | 0.022 |
| 16.25 | 0.029 | 0.031 | 0.027 | 0.027 | 0.022 | 0.020 |
| 16.75 | 0.033 | 0.028 | 0.023 | 0.020 | 0.017 | 0.016 |
| 17.25 | 0.022 | 0.018 | 0.016 | 0.014 | 0.014 | 0.013 |
| 17.75 | 0.006 | 0.010 | 0.011 | 0.011 | 0.011 | 0.011 |
| 18.25 | 0.007 | 0.008 | 0.008 | 0.009 | 0.010 | 0.010 |
| 18.75 | 0.008 | 0.006 | 0.008 | 0.008 | 0.009 | 0.009 |
| 19.25 | 0.005 | 0.006 | 0.007 | 0.007 | 0.008 | 0.008 |
| 19.75 | 0.004 | 0.006 | 0.007 | 0.006 | 0.006 | 0.007 |
| 20.25 | 0.005 | 0.006 | 0.006 | 0.006 | 0.006 | 0.007 |
| 20.75 | 0.006 | 0.005 | 0.005 | 0.005 | 0.006 | 0.007 |
| 21.25 | 0.003 | 0.004 | 0.005 | 0.006 | 0.006 | 0.006 |
| 21.75 | 0.003 | 0.005 | 0.006 | 0.006 | 0.006 | 0.006 |
| 22.25 | 0.006 | 0.006 | 0.006 | 0.007 | 0.007 | 0.007 |
| 22.75 | 0.008 | 0.007 | 0.007 | 0.008 | 0.009 | 0.008 |
| 23.25 | 0.007 | 0.008 | 0.009 | 0.008 | 0.010 | 0.009 |
| 23.75 | 0.008 | 0.010 | 0.011 | 0.010 | 0.010 | 0.009 |
| 24.25 | 0.012 | 0.013 | 0.012 | 0.011 | 0.009 | 0.009 |
| 24.75 | 0.014 | 0.011 | 0.008 | 0.008 | 0.009 | 0.008 |
| 25.25 | 0.007 | 0.006 | 0.006 | 0.006 | 0.008 | 0.008 |
| 25.75 | 0.006 | 0.005 | 0.006 | 0.006 | 0.007 | 0.007 |
| 26.25 | 0.004 | 0.004 | 0.006 | 0.006 | 0.007 | 0.008 |
| 26.75 | 0.003 | 0.004 | 0.006 | 0.007 | 0.008 | 0.009 |
| 27.25 | 0.003 | 0.005 | 0.009 | 0.010 | 0.011 | 0.013 |
| 27.75 | 0.005 | 0.009 | 0.014 | 0.014 | 0.014 | 0.015 |
| 28.25 | 0.011 | 0.016 | 0.019 | 0.020 | 0.016 | 0.015 |
| 28.75 | 0.019 | 0.020 | 0.021 | 0.017 | 0.012 | 0.010 |
| 29.25 | 0.021 | 0.020 | 0.014 | 0.010 | 0.007 | 0.006 |
| 29.75 | 0.021 | 0.011 | 0.005 | 0.004 | 0.004 | 0.003 |
| 30.25 | 0.007 | 0.003 | 0.002 | 0.002 | 0.002 | 0.002 |
| 30.75 | 0.000 | 0.001 | 0.001 | 0.001 | 0.001 | 0.001 |
| 31.25 | 0.000 | 0.000 | 0.001 | 0.001 | 0.001 | 0.001 |
| 31.75 | 0.000 | 0.000 | 0.001 | 0.001 | 0.001 | 0.001 |
| 32.25 | 0.000 | 0.000 | 0.000 | 0.001 | 0.001 | 0.001 |
| 32.75 | 0.000 | 0.000 | 0.000 | 0.000 | 0.001 | 0.001 |

The spectrum of Se in 1/THz, smoothed by a Gaussian of σ = 0.30 THz, up to 34.2 THz and without the empty rows:

| THz | Harmonic | 300 K | 550 K | 825 K | 1100 K | 1350 K |
| --- | --- | --- | --- | --- | --- | --- |
| 0.25 | 0.010 | 0.000 | 0.001 | 0.001 | 0.002 | 0.003 |
| 0.75 | 0.010 | 0.005 | 0.008 | 0.013 | 0.018 | 0.020 |
| 1.25 | 0.033 | 0.026 | 0.034 | 0.047 | 0.051 | 0.060 |
| 1.75 | 0.069 | 0.075 | 0.081 | 0.086 | 0.091 | 0.109 |
| 2.25 | 0.112 | 0.130 | 0.129 | 0.143 | 0.127 | 0.139 |
| 2.75 | 0.131 | 0.138 | 0.153 | 0.145 | 0.146 | 0.138 |
| 3.25 | 0.141 | 0.148 | 0.151 | 0.150 | 0.158 | 0.142 |
| 3.75 | 0.146 | 0.150 | 0.127 | 0.142 | 0.158 | 0.145 |
| 4.25 | 0.141 | 0.148 | 0.142 | 0.148 | 0.165 | 0.157 |
| 4.75 | 0.179 | 0.180 | 0.173 | 0.161 | 0.150 | 0.140 |
| 5.25 | 0.152 | 0.136 | 0.117 | 0.104 | 0.089 | 0.088 |
| 5.75 | 0.053 | 0.053 | 0.057 | 0.059 | 0.056 | 0.059 |
| 6.25 | 0.051 | 0.046 | 0.054 | 0.052 | 0.052 | 0.052 |
| 6.75 | 0.055 | 0.050 | 0.049 | 0.045 | 0.046 | 0.047 |
| 7.25 | 0.043 | 0.045 | 0.046 | 0.045 | 0.043 | 0.044 |
| 7.75 | 0.051 | 0.047 | 0.047 | 0.044 | 0.040 | 0.039 |
| 8.25 | 0.042 | 0.034 | 0.032 | 0.032 | 0.031 | 0.032 |
| 8.75 | 0.015 | 0.020 | 0.024 | 0.027 | 0.027 | 0.029 |
| 9.25 | 0.022 | 0.028 | 0.026 | 0.027 | 0.026 | 0.027 |
| 9.75 | 0.026 | 0.028 | 0.026 | 0.024 | 0.024 | 0.024 |
| 10.25 | 0.024 | 0.024 | 0.024 | 0.022 | 0.024 | 0.025 |
| 10.75 | 0.022 | 0.025 | 0.026 | 0.024 | 0.024 | 0.025 |
| 11.25 | 0.025 | 0.028 | 0.023 | 0.022 | 0.021 | 0.024 |
| 11.75 | 0.019 | 0.020 | 0.018 | 0.019 | 0.021 | 0.022 |
| 12.25 | 0.015 | 0.016 | 0.018 | 0.019 | 0.022 | 0.021 |
| 12.75 | 0.017 | 0.017 | 0.020 | 0.019 | 0.019 | 0.019 |
| 13.25 | 0.016 | 0.019 | 0.019 | 0.017 | 0.016 | 0.017 |
| 13.75 | 0.021 | 0.019 | 0.015 | 0.013 | 0.013 | 0.014 |
| 14.25 | 0.015 | 0.013 | 0.012 | 0.011 | 0.012 | 0.013 |
| 14.75 | 0.009 | 0.010 | 0.010 | 0.011 | 0.011 | 0.013 |
| 15.25 | 0.007 | 0.009 | 0.011 | 0.012 | 0.012 | 0.012 |
| 15.75 | 0.009 | 0.010 | 0.012 | 0.012 | 0.012 | 0.012 |
| 16.25 | 0.011 | 0.011 | 0.011 | 0.011 | 0.011 | 0.011 |
| 16.75 | 0.011 | 0.010 | 0.009 | 0.009 | 0.009 | 0.010 |
| 17.25 | 0.007 | 0.007 | 0.008 | 0.008 | 0.009 | 0.010 |
| 17.75 | 0.004 | 0.007 | 0.007 | 0.009 | 0.010 | 0.012 |
| 18.25 | 0.008 | 0.007 | 0.008 | 0.010 | 0.011 | 0.013 |
| 18.75 | 0.009 | 0.009 | 0.011 | 0.013 | 0.014 | 0.014 |
| 19.25 | 0.010 | 0.011 | 0.014 | 0.015 | 0.016 | 0.015 |
| 19.75 | 0.011 | 0.013 | 0.019 | 0.019 | 0.017 | 0.015 |
| 20.25 | 0.016 | 0.019 | 0.022 | 0.019 | 0.015 | 0.014 |
| 20.75 | 0.023 | 0.021 | 0.018 | 0.016 | 0.014 | 0.013 |
| 21.25 | 0.021 | 0.015 | 0.014 | 0.013 | 0.013 | 0.013 |
| 21.75 | 0.013 | 0.013 | 0.013 | 0.013 | 0.014 | 0.013 |
| 22.25 | 0.014 | 0.014 | 0.016 | 0.015 | 0.015 | 0.014 |
| 22.75 | 0.019 | 0.017 | 0.016 | 0.014 | 0.014 | 0.014 |
| 23.25 | 0.017 | 0.015 | 0.014 | 0.014 | 0.013 | 0.014 |
| 23.75 | 0.013 | 0.015 | 0.015 | 0.015 | 0.013 | 0.012 |
| 24.25 | 0.015 | 0.018 | 0.015 | 0.013 | 0.011 | 0.011 |
| 24.75 | 0.018 | 0.012 | 0.010 | 0.010 | 0.010 | 0.010 |
| 25.25 | 0.007 | 0.008 | 0.010 | 0.009 | 0.011 | 0.010 |
| 25.75 | 0.009 | 0.009 | 0.011 | 0.009 | 0.011 | 0.010 |
| 26.25 | 0.009 | 0.009 | 0.011 | 0.010 | 0.010 | 0.008 |
| 26.75 | 0.009 | 0.010 | 0.011 | 0.009 | 0.007 | 0.007 |
| 27.25 | 0.009 | 0.010 | 0.009 | 0.007 | 0.006 | 0.005 |
| 27.75 | 0.009 | 0.007 | 0.006 | 0.005 | 0.004 | 0.004 |
| 28.25 | 0.005 | 0.005 | 0.004 | 0.004 | 0.003 | 0.003 |
| 28.75 | 0.005 | 0.004 | 0.004 | 0.003 | 0.002 | 0.002 |
| 29.25 | 0.004 | 0.003 | 0.002 | 0.002 | 0.001 | 0.001 |
| 29.75 | 0.003 | 0.002 | 0.001 | 0.001 | 0.001 | 0.001 |
| 30.25 | 0.001 | 0.000 | 0.000 | 0.001 | 0.001 | 0.001 |
| 30.75 | 0.000 | 0.000 | 0.000 | 0.000 | 0.001 | 0.001 |
| 31.25 | 0.000 | 0.000 | 0.000 | 0.000 | 0.000 | 0.001 |

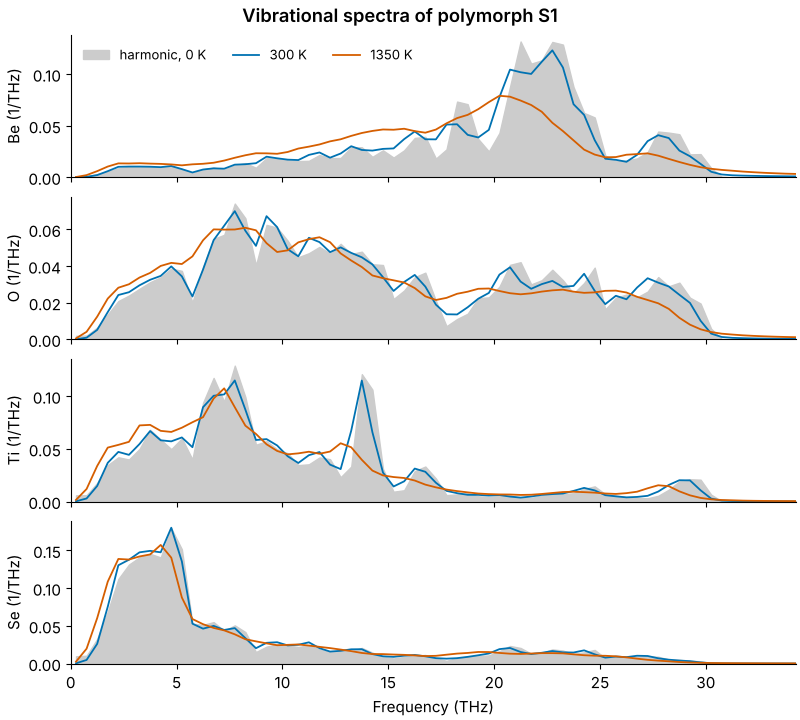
Each element's vibrational spectrum in polymorph S1, from its velocities at 300 and 1350 K, over the harmonic spectrum of the same box at 0 K (grey). Each curve has an area of 1.

Each element's mean frequency is the first moment of its spectrum before smoothing, from 0.2 THz to a quarter above the highest harmonic mode. Broad tails count in it, so it can rise while the peaks fall. The table has it in THz, with the error from the scatter between parts of the run, and its change from the harmonic one.

| Element | Harmonic | 300 K | 550 K | 825 K | 1100 K | 1350 K |
| --- | --- | --- | --- | --- | --- | --- |
| Be | 19.83 | 19.47 ± 0.07 (−1.8%) | 19.04 ± 0.06 (−4.0%) | 18.62 ± 0.05 (−6.1%) | 18.16 ± 0.07 (−8.5%) | 17.75 ± 0.02 (−10.5%) |
| O | 14.49 | 14.32 ± 0.07 (−1.2%) | 14.22 ± 0.10 (−1.9%) | 13.97 ± 0.05 (−3.6%) | 13.69 ± 0.09 (−5.5%) | 13.51 ± 0.08 (−6.7%) |
| Ti | 10.36 | 10.38 ± 0.07 (+0.2%) | 10.26 ± 0.11 (−1.0%) | 10.04 ± 0.08 (−3.1%) | 9.83 ± 0.07 (−5.1%) | 9.71 ± 0.08 (−6.3%) |
| Se | 8.06 | 8.04 ± 0.07 (−0.3%) | 8.07 ± 0.19 (+0.1%) | 7.84 ± 0.08 (−2.8%) | 7.73 ± 0.09 (−4.2%) | 7.69 ± 0.12 (−4.7%) |

## NMR shieldings of TiBe2Se3O10, polymorph S1

A magnetic field drives currents in the electrons, whose own field at a nucleus is −σB. The shielding tensor σ has principal values σ₁₁ ≤ σ₂₂ ≤ σ₃₃. Their mean is the isotropic shielding, which places a line under fast spinning. The span σ₃₃ − σ₁₁ and the skew, 3(mean − σ₂₂)/span, give the shape of a powder's line at rest. A spectrum shows shifts and not shieldings, δ = σ(reference) − σ, so each reference here is calculated too.

VASP finds the currents by linear response with gauge-including projectors (GIPAW), at a cutoff of 600 eV and with scalar relativity. It has that response neither for hybrids nor with the kinetic-energy density, so the functional is r²SCAN-L, the form of r²SCAN that takes the density's Laplacian in its place, on the structures as r²SCAN+rVV10 relaxed them. Its gaps are too narrow, which tends to stretch the differences between sites. The k-meshes are moved off Γ, which makes them converge faster, and each crystal is run on two. Their difference is the error bar, which leaves out the functional's error, vibrations and spin–orbit coupling. That last omission matters at and beside Se.

VASP lists each atom's tensor without and with the field of the sample's own magnetisation. The first is used here, and that field is added for a sphere from the valence electrons' susceptibility, since spherical cores add nothing to another nucleus's isotropic shielding. VASP has two approximations to that susceptibility, and this is the one called vGv, whereas its own second column takes pGv. The tensors are then averaged over the crystal's symmetry, of which VASP may use only a part.

Polymorph S1 has the space group P1 and 16 atoms in its cell.

For reference, TiSe2O6, BeSeO3 and BeO are relaxed in the same way and put through the same calculation. They made up the lowest mixture of competing phases at 0 K in the learned potential of the structure search. DFT may favour another mixture, so a sample that split could hold other phases, with other spectra.

### TiBe2Se3O10, polymorph S1

Within 0.02 Å its space group is P1, and its cell of 16 atoms has these vectors in Å, which fix x, y and z: a₁ = (4.5128, 0.0000, 0.0000); a₂ = (2.0618, 6.7145, 0.0000); a₃ = (1.5543, 2.8453, 6.9970). Each atom's number in VASP's tables for this cell (a supercell has its own), its site and its fractional coordinates are:

```
  1 Be1   0.82519 0.70757 0.61931
  2 Be2   0.78209 0.14465 0.58376
  3 O1    0.48054 0.98710 0.96341
  4 O2    0.02184 0.10832 0.74045
  5 O3    0.51296 0.33527 0.63652
  6 O4    0.75182 0.67925 0.43481
  7 O5    0.61840 0.94160 0.63792
  8 O6    0.87427 0.10088 0.11496
  9 O7    0.90133 0.25311 0.36623
 10 O8    0.74919 0.51702 0.81130
 11 O9    0.18060 0.72613 0.57827
 12 O10   0.26973 0.34716 0.04956
 13 Ti1   0.65094 0.27525 0.89773
 14 Se1   0.43846 0.59103 0.44924
 15 Se2   0.14383 0.13118 0.22476
 16 Se3   0.33499 0.89691 0.83780
```

| Site | Atoms in the cell | Neighbours (within 1.2 times either atom's nearest, as they are or scaled by covalent radii, with no atom but hydrogen between; a cation among anions lists only those) |
| --- | --- | --- |
| Be1 | 1 | 4 O at 1.59–1.68 Å |
| Be2 | 1 | 4 O at 1.58–1.68 Å |
| O1 | 1 | 1 Se at 1.67 Å; 1 Ti at 2.20 Å |
| O2 | 1 | 1 Be at 1.68 Å; 1 Se at 1.74 Å; 1 Ti at 2.20 Å |
| O3 | 1 | 1 Be at 1.65 Å; 1 Se at 1.77 Å; 1 Ti at 2.07 Å |
| O4 | 1 | 1 Be at 1.62 Å; 1 Se at 1.67 Å |
| O5 | 1 | 2 Be at 1.66–1.68 Å; 1 Se at 1.78 Å |
| O6 | 1 | 1 Se at 1.72 Å; 1 Ti at 1.89 Å |
| O7 | 1 | 1 Be at 1.58 Å; 1 Se at 1.69 Å |
| O8 | 1 | 1 Be at 1.59 Å; 1 Ti at 1.71 Å |
| O9 | 1 | 1 Be at 1.60 Å; 1 Se at 1.71 Å |
| O10 | 1 | 1 Se at 1.72 Å; 1 Ti at 1.94 Å |
| Ti1 | 1 | 6 O at 1.71–2.20 Å |
| Se1 | 1 | 3 O at 1.67–1.77 Å |
| Se2 | 1 | 3 O at 1.69–1.72 Å |
| Se3 | 1 | 3 O at 1.67–1.78 Å |

The main mesh makes the crystal repeat after at least 22.6 Å, with 60 k-points. On it r²SCAN-L's least direct gap is 3.61 eV. VASP's susceptibility, in 10⁻⁶ cm³ per mole of cells, and its tensors, in ppm, are:

```
Approximate magnetic susceptibility, vGv (10^-6 cm^3/mole)
     1        -90.359024          2.290987          5.485938
     2          2.351115        -90.847677         -1.151092
     3          5.307575         -1.137964        -86.042454

CSA tensor (J. Mason, Solid State Nucl. Magn. Reson. 2, 285 (1993))
  for chemical shielding  (including the isotropic core contribution)
  BDIR labels direction of applied magnetic field (i.e. B0)
  For BDIR==1, B0 along x-axis, etc.
  Induced field listed along cartesian directions for each BDIR
 ------------------------------------------------------------------------------------------
                 EXCLUDING G=0 CONTRIBUTION              INCLUDING G=0 CONTRIBUTION
 ------------------------------------------------------------------------------------------
  ion  BDIR            X           Y           Z                X           Y           Z
          (   iso_shield        span        skew ) (   iso_shield        span        skew )
 ------------------------------------------------------------------------------------------
    1     1     103.2698      1.4410     -0.5186         110.6723      1.4211     -0.9025
          2       1.0730     99.4600     -1.3019           0.9639    106.9602     -1.2596
          3       0.3792      2.2624     96.9386           0.0715      2.2488    104.1044
          (      99.8895      6.8126      0.3102 ) (     107.2456      7.0696      0.2137 )
    2     1      99.1305      1.2602     -2.9409         106.5331      1.2403     -3.3248
          2       0.9991     98.3391     -0.3250           0.8899    105.8393     -0.2827
          3      -2.1302     -1.7029    102.1452          -2.4379     -1.7164    109.3109
          (      99.8716      6.6177      0.7059 ) (     107.2278      6.8965      0.6961 )
    3     1      41.4580    -26.9768    -31.0357          48.8606    -26.9967    -31.4195
          2     -17.9371     41.3819     37.1565         -18.0463     48.8821     37.1988
          3     -24.1136      3.4105    -45.1370         -24.4213      3.3970    -37.9712
          (      12.5677    128.6845     -0.1559 ) (      19.9238    129.2826     -0.1566 )
    4     1       1.0573    -61.8534    -13.5632           8.4599    -61.8734    -13.9471
          2     -50.0449     70.5647     -1.8922         -50.1540     78.0649     -1.8498
          3     -24.7445     -8.0189     52.3290         -25.0522     -8.0324     59.4948
          (      41.3170    136.4965     -0.3237 ) (      48.6732    136.8286     -0.3210 )
    5     1      31.1714    -47.2226      6.4421          38.5740    -47.2426      6.0582
          2     -29.4057    -55.4073    -33.7458         -29.5149    -47.9072    -33.7035
          3      -1.3527    -23.8183     66.6381          -1.6604    -23.8318     73.8039
          (      14.1341    151.1706     -0.5281 ) (      21.4902    150.8015     -0.5350 )
    6     1     113.4705      9.7086     16.5455         120.8731      9.6887     16.1616
          2     -27.7399     87.3143    -54.6838         -27.8490     94.8145    -54.6414
          3       7.4593    -44.2353      0.4598           7.1516    -44.2489      7.6256
          (      67.0815    147.4082     -0.6389 ) (      74.4377    147.4473     -0.6415 )
    7     1     126.0870    -28.8724    -39.0081         133.4896    -28.8923    -39.3920
          2     -39.1698    -15.0249     12.9633         -39.2790     -7.5248     13.0057
          3     -48.4711      6.8054    143.6754         -48.7788      6.7919    150.8411
          (      84.9125    206.6773     -0.1269 ) (      92.2686    206.8347     -0.1213 )
    8     1    -119.5338    -79.0295     41.6282        -112.1312    -79.0494     41.2443
          2    -133.6755   -214.3736    -38.6450        -133.7847   -206.8734    -38.6026
          3      90.0788      5.9701     32.1182          89.7711      5.9566     39.2839
          (    -100.5964    353.2067     -0.1331 ) (     -93.2402    352.7423     -0.1359 )
    9     1     102.2468     -6.3486     -8.6260         109.6494     -6.3686     -9.0099
          2     -14.4223    130.5173     47.3585         -14.5315    138.0174     47.4009
          3     -18.1679     40.9906     -0.0248         -18.4756     40.9771      7.1409
          (      77.5798    162.6791     -0.3922 ) (      84.9359    163.1102     -0.3914 )
   10     1    -401.0785    337.7381   -193.0997        -393.6759    337.7181   -193.4836
          2     326.2320    -27.5540   -313.7514         326.1228    -20.0538   -313.7091
          3    -111.7395   -199.1727   -634.9815        -112.0472   -199.1862   -627.8157
          (    -354.5380    999.2925      0.7225 ) (    -347.1818    999.6989      0.7218 )
   11     1     -12.1277     -6.7670    -31.0745          -4.7252     -6.7869    -31.4584
          2       9.8470     98.6726      2.5906           9.7378    106.1728      2.6330
          3     -32.0380      7.9519     83.3802         -32.3457      7.9383     90.5460
          (      56.6417    122.9553     -0.8223 ) (      63.9979    123.2516     -0.8210 )
   12     1     -82.1077    -31.6767     -2.9553         -74.7052    -31.6967     -3.3391
          2     -88.9661   -233.4026    134.5446         -89.0752   -225.9024    134.5869
          3      13.7711     79.4224    -82.3795          13.4634     79.4088    -75.2137
          (    -132.6299    286.0829     -0.5768 ) (    -125.2738    286.1473     -0.5736 )
   13     1    -167.9049     71.9437    -80.1427        -160.5023     71.9237    -80.5266
          2     124.0918    -73.5440   -139.3280         123.9827    -66.0438   -139.2857
          3    -127.2454   -153.7356   -191.8895        -127.5531   -153.7492   -184.7238
          (    -144.4461    402.1399      0.6281 ) (    -137.0899    402.6229      0.6259 )
   14     1     381.9015     55.4212     25.4883         389.3041     55.4012     25.1044
          2     117.7790    393.2222     52.9698         117.6698    400.7224     53.0122
          3     125.3691     64.6736    356.8766         125.0614     64.6601    364.0424
          (     377.3335    237.7534      0.7796 ) (     384.6896    237.2180      0.7826 )
   15     1     388.6795    -36.7900      0.8134         396.0820    -36.8100      0.4295
          2     -38.8021    554.7529    -25.9663         -38.9113    562.2531    -25.9240
          3      20.3501     -6.0571    296.3101          20.0424     -6.0707    303.4759
          (     413.2475    269.5906      0.3584 ) (     420.6037    269.8673      0.3584 )
   16     1     254.9049     74.9302     -7.4907         262.3075     74.9102     -7.8746
          2     142.3371    455.3203    -10.6976         142.2279    462.8205    -10.6552
          3      20.4401     17.0730    247.9257          20.1324     17.0595    255.0915
          (     319.3836    296.2332      0.7195 ) (     326.7398    296.1328      0.7223 )
```

The susceptibility's mean is -89.1. For a cell of 212.0 Å³ that is -0.698×10⁻⁶ by volume, so the sample's own field adds −(8π/3) × (-0.698) = 5.85 ppm. Atom 1's tensor without that term has the diagonal 103.27, 99.46, 96.94, whose mean is 99.89. With the term, and averaged over like atoms, Be1 has 105.73 ppm. Like atoms differ by at most 0.00 ppm before they are averaged.

| Site | σ₁₁ | σ₂₂ | σ₃₃ | Isotropic |
| --- | --- | --- | --- | --- |
| Be1 | 102.4 | 105.3 | 109.5 | 105.7 |
| Be2 | 103.1 | 104.1 | 109.9 | 105.7 |
| O1 | -49.6 | 25.1 | 79.8 | 18.4 |
| O2 | -28.6 | 61.8 | 108.3 | 47.2 |
| O3 | -68.9 | 47.0 | 81.9 | 20.0 |
| O4 | -16.5 | 104.4 | 130.9 | 72.9 |
| O5 | -16.9 | 99.1 | 190.0 | 90.8 |
| O6 | -279.2 | -78.7 | 73.6 | -94.8 |
| O7 | -8.8 | 104.7 | 154.4 | 83.4 |
| O8 | -728.3 | -589.1 | 271.3 | -348.7 |
| O9 | -16.0 | 96.1 | 107.3 | 62.5 |
| O10 | -297.3 | -72.0 | -11.0 | -126.8 |
| Ti1 | -297.9 | -222.5 | 104.6 | -138.6 |
| Se1 | 295.6 | 321.3 | 532.7 | 383.2 |
| Se2 | 300.3 | 386.9 | 570.1 | 419.1 |
| Se3 | 212.9 | 253.9 | 508.9 | 325.2 |

The coarser mesh makes the crystal repeat after at least 15.4 Å, with 24 k-points. On it r²SCAN-L's least direct gap is 3.60 eV. VASP's susceptibility, in 10⁻⁶ cm³ per mole of cells, and its tensors, in ppm, are:

```
Approximate magnetic susceptibility, vGv (10^-6 cm^3/mole)
     1        -88.847852          2.053500          5.122067
     2          2.101419        -90.188861         -1.429519
     3          5.056702         -1.450673        -85.955328

CSA tensor (J. Mason, Solid State Nucl. Magn. Reson. 2, 285 (1993))
  for chemical shielding  (including the isotropic core contribution)
  BDIR labels direction of applied magnetic field (i.e. B0)
  For BDIR==1, B0 along x-axis, etc.
  Induced field listed along cartesian directions for each BDIR
 ------------------------------------------------------------------------------------------
                 EXCLUDING G=0 CONTRIBUTION              INCLUDING G=0 CONTRIBUTION
 ------------------------------------------------------------------------------------------
  ion  BDIR            X           Y           Z                X           Y           Z
          (   iso_shield        span        skew ) (   iso_shield        span        skew )
 ------------------------------------------------------------------------------------------
    1     1     103.2759      1.4448     -0.5182         110.5559      1.4457     -0.8741
          2       1.0929     99.4760     -1.3157           1.0191    106.9275     -1.2594
          3       0.3710      2.2492     96.9489           0.0841      2.2578    104.1090
          (      99.9003      6.8108      0.3133 ) (     107.1974      6.9777      0.2206 )
    2     1      99.1049      1.2753     -2.9447         106.3849      1.2762     -3.3006
          2       0.9841     98.3617     -0.3269           0.9104    105.8131     -0.2706
          3      -2.1109     -1.7295    102.1479          -2.3979     -1.7210    109.3080
          (      99.8715      6.6139      0.7051 ) (     107.1687      6.9327      0.6711 )
    3     1      42.3282    -28.0975    -31.4514          49.6082    -28.0967    -31.8073
          2     -19.3894     41.5995     37.1566         -19.4632     49.0510     37.2129
          3     -23.8300      3.5597    -44.9802         -24.1170      3.5682    -37.8201
          (      12.9825    130.2208     -0.1269 ) (      20.2797    130.7158     -0.1278 )
    4     1       1.1881    -62.1326    -13.4774           8.4681    -62.1318    -13.8332
          2     -50.0566     70.8271     -1.6472         -50.1304     78.2785     -1.5909
          3     -24.8752     -8.0073     51.9893         -25.1622     -7.9988     59.1494
          (      41.3348    136.8313     -0.3147 ) (      48.6320    137.1398     -0.3128 )
    5     1      31.4189    -47.1609      5.9657          38.6989    -47.1601      5.6099
          2     -29.5612    -54.6991    -34.7228         -29.6350    -47.2477    -34.6665
          3      -1.2824    -24.2268     67.1179          -1.5694    -24.2183     74.2780
          (      14.6126    151.5523     -0.5240 ) (      21.9098    151.1960     -0.5293 )
    6     1     112.8197      9.3598     16.4535         120.0997      9.3607     16.0976
          2     -27.1916     87.4205    -54.6797         -27.2654     94.8719    -54.6234
          3       7.5696    -44.0187      0.3885           7.2826    -44.0102      7.5486
          (      66.8762    146.9109     -0.6415 ) (      74.1734    146.8471     -0.6444 )
    7     1     126.5189    -28.1346    -39.2368         133.7989    -28.1337    -39.5927
          2     -38.7611    -14.0522     12.7104         -38.8349     -6.6008     12.7667
          3     -48.7089      6.3052    144.0245         -48.9959      6.3138    151.1846
          (      85.4971    205.9163     -0.1208 ) (      92.7942    206.0322     -0.1152 )
    8     1    -118.5414    -79.9660     41.2980        -111.2614    -79.9651     40.9422
          2    -133.9887   -213.6726    -38.5743        -134.0624   -206.2211    -38.5180
          3      90.1108      5.8928     32.1504          89.8238      5.9013     39.3105
          (    -100.0212    353.2256     -0.1389 ) (     -92.7240    352.7883     -0.1413 )
    9     1     103.5341     -6.0291     -9.3196         110.8141     -6.0282     -9.6755
          2     -14.0282    131.0273     47.0000         -14.1020    138.4787     47.0563
          3     -18.5519     40.5240      0.1818         -18.8389     40.5325      7.3419
          (      78.2477    162.5545     -0.4063 ) (      85.5449    162.9455     -0.4049 )
   10     1    -400.8655    337.8543   -193.4422        -393.5855    337.8551   -193.7981
          2     326.2711    -27.5604   -313.7384         326.1973    -20.1090   -313.6822
          3    -111.9318   -199.2160   -635.0342        -112.2188   -199.2075   -627.8741
          (    -354.4867    999.6110      0.7221 ) (    -347.1895    999.9548      0.7217 )
   11     1     -11.6526     -6.5899    -31.0455          -4.3726     -6.5890    -31.4014
          2      10.0282     99.1360      2.4293           9.9544    106.5874      2.4856
          3     -32.2329      7.6481     83.5178         -32.5199      7.6566     90.6779
          (      57.0004    122.7407     -0.8272 ) (      64.2976    123.1050     -0.8258 )
   12     1     -82.3538    -31.6456     -3.0405         -75.0738    -31.6447     -3.3964
          2     -89.4375   -233.5458    135.1785         -89.5113   -226.0943    135.2348
          3      14.1871     79.5915    -82.6452          13.9001     79.6000    -75.4851
          (    -132.8482    286.7430     -0.5765 ) (    -125.5510    286.8121     -0.5732 )
   13     1    -167.8751     71.6328    -80.2720        -160.5951     71.6337    -80.6279
          2     123.7941    -73.9860   -138.7581         123.7204    -66.5345   -138.7018
          3    -126.8868   -153.4498   -191.7748        -127.1738   -153.4413   -184.6147
          (    -144.5453    401.0921      0.6276 ) (    -137.2481    401.5094      0.6260 )
   14     1     382.3215     56.1075     25.7503         389.6015     56.1084     25.3944
          2     118.2349    392.8753     53.3151         118.1612    400.3267     53.3714
          3     124.8102     64.8635    355.9814         124.5232     64.8720    363.1415
          (     377.0594    238.2103      0.7875 ) (     384.3566    237.7595      0.7901 )
   15     1     386.3911    -38.7188      3.6117         393.6711    -38.7180      3.2558
          2     -40.1504    553.8042    -23.5181         -40.2242    561.2557    -23.4618
          3      21.0951     -5.3531    294.8128          20.8081     -5.3446    301.9729
          (     411.6694    270.8444      0.3674 ) (     418.9666    271.0521      0.3681 )
   16     1     254.4281     75.0200     -6.0269         261.7081     75.0208     -6.3828
          2     142.7259    454.9671     -9.7356         142.6522    462.4185     -9.6793
          3      20.0023     17.1254    247.2760          19.7153     17.1339    254.4361
          (     318.8904    296.7608      0.7195 ) (     326.1876    296.7505      0.7216 )
```

The susceptibility's mean is -88.3. For a cell of 212.0 Å³ that is -0.692×10⁻⁶ by volume, so the sample's own field adds −(8π/3) × (-0.692) = 5.80 ppm. Atom 1's tensor without that term has the diagonal 103.28, 99.48, 96.95, whose mean is 99.90. With the term, and averaged over like atoms, Be1 has 105.70 ppm. Like atoms differ by at most 0.00 ppm before they are averaged.

| Site | σ₁₁ | σ₂₂ | σ₃₃ | Isotropic |
| --- | --- | --- | --- | --- |
| Be1 | 102.4 | 105.2 | 109.4 | 105.7 |
| Be2 | 103.0 | 104.1 | 109.9 | 105.7 |
| O1 | -49.4 | 24.2 | 81.5 | 18.8 |
| O2 | -28.6 | 61.4 | 108.6 | 47.1 |
| O3 | -68.6 | 47.2 | 82.6 | 20.4 |
| O4 | -16.5 | 104.1 | 130.4 | 72.7 |
| O5 | -15.8 | 99.2 | 190.4 | 91.3 |
| O6 | -279.0 | -77.5 | 73.8 | -94.2 |
| O7 | -8.5 | 106.0 | 154.6 | 84.0 |
| O8 | -728.4 | -589.1 | 271.4 | -348.7 |
| O9 | -15.7 | 96.6 | 107.4 | 62.8 |
| O10 | -298.0 | -72.2 | -11.0 | -127.1 |
| Ti1 | -297.6 | -222.4 | 103.8 | -138.7 |
| Se1 | 295.4 | 320.2 | 533.0 | 382.9 |
| Se2 | 298.6 | 384.2 | 569.6 | 417.5 |
| Se3 | 212.1 | 253.3 | 508.7 | 324.7 |

| Site | Atoms | Isotropic shielding (ppm) | Span (ppm) | Skew |
| --- | --- | --- | --- | --- |
| Be1 | 1 | 105.7 ± <0.1 | 7.1 ± 0.1 | +0.19 |
| Be2 | 1 | 105.7 ± <0.1 | 6.8 ± <0.1 | +0.71 |
| O1 | 1 | 18.4 ± 0.4 | 129.4 ± 1.5 | -0.15 |
| O2 | 1 | 47.2 ± <0.1 | 136.9 ± 0.3 | -0.32 |
| O3 | 1 | 20.0 ± 0.4 | 150.8 ± 0.4 | -0.54 |
| O4 | 1 | 72.9 ± 0.3 | 147.5 ± 0.6 | -0.64 |
| O5 | 1 | 90.8 ± 0.5 | 206.9 ± 0.8 | -0.12 |
| O6 | 1 | -94.8 ± 0.5 | 352.8 ± <0.1 | -0.14 |
| O7 | 1 | 83.4 ± 0.6 | 163.2 ± 0.2 | -0.39 |
| O8 | 1 | -348.7 ± <0.1 | 999.6 ± 0.3 | +0.72 |
| O9 | 1 | 62.5 ± 0.3 | 123.3 ± 0.2 | -0.82 |
| O10 | 1 | -126.8 ± 0.3 | 286.3 ± 0.7 | -0.57 |
| Ti1 | 1 | -138.6 ± 0.1 | 402.5 ± 1.1 | +0.63 |
| Se1 | 1 | 383.2 ± 0.3 | 237.1 ± 0.5 | +0.78 |
| Se2 | 1 | 419.1 ± 1.6 | 269.9 ± 1.2 | +0.36 |
| Se3 | 1 | 325.2 ± 0.5 | 296.0 ± 0.6 | +0.72 |

### TiSe2O6, a competing phase

Within 0.02 Å its space group is P21/c, and its cell of 18 atoms has these vectors in Å, which fix x, y and z: a₁ = (-4.7270, 0.0000, 0.0000); a₂ = (2.2952, 0.0000, -6.3128); a₃ = (0.0000, -8.2829, 0.0000). Each atom's number in VASP's tables for this cell (a supercell has its own), its site and its fractional coordinates are:

```
  1 O1    0.16691 0.90439 0.15517
  2 O1    0.83309 0.59561 0.65517
  3 O1    0.83309 0.09561 0.84483
  4 O1    0.16691 0.40439 0.34483
  5 O2    0.60278 0.74607 0.04693
  6 O2    0.39722 0.75393 0.54693
  7 O3    0.24078 0.33237 0.66320
  8 O3    0.75922 0.16763 0.16320
  9 O3    0.75922 0.66763 0.33680
 10 O3    0.24078 0.83237 0.83680
 11 O2    0.60278 0.24607 0.45307
 12 O2    0.39722 0.25393 0.95307
 13 Ti1   0.50000 0.50000 0.50000
 14 Ti1   0.50000 0.00000 0.00000
 15 Se1   0.12921 0.82799 0.63989
 16 Se1   0.87079 0.67201 0.13989
 17 Se1   0.87079 0.17201 0.36011
 18 Se1   0.12921 0.32799 0.86011
```

| Site | Atoms in the cell | Neighbours (within 1.2 times either atom's nearest, as they are or scaled by covalent radii, with no atom but hydrogen between; a cation among anions lists only those) |
| --- | --- | --- |
| O1 | 4 | 1 Se at 1.71 Å; 1 Ti at 1.96 Å |
| O2 | 4 | 1 Se at 1.70 Å; 1 Ti at 1.97 Å |
| O3 | 4 | 1 Se at 1.71 Å; 1 Ti at 1.91 Å |
| Ti1 | 2 | 6 O at 1.91–1.97 Å |
| Se1 | 4 | 3 O at 1.70–1.71 Å |

The main mesh makes the crystal repeat after at least 33.1 Å, with 140 k-points. On it r²SCAN-L's least direct gap is 2.77 eV. VASP's susceptibility, in 10⁻⁶ cm³ per mole of cells, and its tensors, in ppm, are:

```
Approximate magnetic susceptibility, vGv (10^-6 cm^3/mole)
     1        -88.302533          0.000000          0.371631
     2          0.000000        -87.931819          0.000000
     3         -0.183375          0.000000        -85.652320

CSA tensor (J. Mason, Solid State Nucl. Magn. Reson. 2, 285 (1993))
  for chemical shielding  (including the isotropic core contribution)
  BDIR labels direction of applied magnetic field (i.e. B0)
  For BDIR==1, B0 along x-axis, etc.
  Induced field listed along cartesian directions for each BDIR
 ------------------------------------------------------------------------------------------
                 EXCLUDING G=0 CONTRIBUTION              INCLUDING G=0 CONTRIBUTION
 ------------------------------------------------------------------------------------------
  ion  BDIR            X           Y           Z                X           Y           Z
          (   iso_shield        span        skew ) (   iso_shield        span        skew )
 ------------------------------------------------------------------------------------------
    1     1    -115.3200    -41.9515     46.8725        -108.3589    -41.9515     46.6177
          2     -68.2864    -68.5630    -85.1343         -68.2864    -61.7053    -85.1343
          3      10.8105    -30.1580   -150.2261          10.6468    -30.1580   -143.3332
          (    -111.3697    176.0473      0.6596 ) (    -104.4658    175.9658      0.6580 )
    2     1    -115.3200     41.9515     46.8725        -108.3589     41.9515     46.6177
          2      68.2864    -68.5630     85.1343          68.2864    -61.7053     85.1343
          3      10.8105     30.1580   -150.2261          10.6468     30.1580   -143.3332
          (    -111.3697    176.0473      0.6596 ) (    -104.4658    175.9658      0.6580 )
    3     1    -115.3200    -41.9515     46.8725        -108.3589    -41.9515     46.6177
          2     -68.2864    -68.5630    -85.1343         -68.2864    -61.7053    -85.1343
          3      10.8105    -30.1580   -150.2261          10.6468    -30.1580   -143.3332
          (    -111.3697    176.0473      0.6596 ) (    -104.4658    175.9658      0.6580 )
    4     1    -115.3200     41.9515     46.8725        -108.3589     41.9515     46.6177
          2      68.2864    -68.5630     85.1343          68.2864    -61.7053     85.1343
          3      10.8105     30.1580   -150.2261          10.6468     30.1580   -143.3332
          (    -111.3697    176.0473      0.6596 ) (    -104.4658    175.9658      0.6580 )
    5     1     -44.2880     -6.5222    -93.5837         -37.3269     -6.5222    -93.8385
          2     -57.0256   -139.0158    -73.9624         -57.0256   -132.1581    -73.9624
          3    -149.2985   -106.6629    -16.6256        -149.4621   -106.6629     -9.7328
          (     -66.6431    334.8462      0.0181 ) (     -59.7392    335.1726      0.0188 )
    6     1     -44.2880      6.5222    -93.5837         -37.3269      6.5222    -93.8385
          2      57.0256   -139.0158     73.9624          57.0256   -132.1581     73.9624
          3    -149.2985    106.6629    -16.6256        -149.4621    106.6629     -9.7328
          (     -66.6431    334.8462      0.0181 ) (     -59.7392    335.1726      0.0188 )
    7     1    -114.3111    -96.0635     48.7439        -107.3500    -96.0635     48.4891
          2     -77.1328    -31.5063    -52.1139         -77.1328    -24.6485    -52.1139
          3      71.9260    -99.7146   -153.4778          71.7623    -99.7146   -146.5850
          (     -99.7651    264.6036      0.7494 ) (     -92.8612    264.3339      0.7510 )
    8     1    -114.3111     96.0635     48.7439        -107.3500     96.0635     48.4891
          2      77.1328    -31.5063     52.1139          77.1328    -24.6485     52.1139
          3      71.9260     99.7146   -153.4778          71.7623     99.7146   -146.5850
          (     -99.7651    264.6036      0.7494 ) (     -92.8612    264.3339      0.7510 )
    9     1    -114.3111    -96.0635     48.7439        -107.3500    -96.0635     48.4891
          2     -77.1328    -31.5063    -52.1139         -77.1328    -24.6485    -52.1139
          3      71.9260    -99.7146   -153.4778          71.7623    -99.7146   -146.5850
          (     -99.7651    264.6036      0.7494 ) (     -92.8612    264.3339      0.7510 )
   10     1    -114.3111     96.0635     48.7439        -107.3500     96.0635     48.4891
          2      77.1328    -31.5063     52.1139          77.1328    -24.6485     52.1139
          3      71.9260     99.7146   -153.4778          71.7623     99.7146   -146.5850
          (     -99.7651    264.6036      0.7494 ) (     -92.8612    264.3339      0.7510 )
   11     1     -44.2880      6.5222    -93.5837         -37.3269      6.5222    -93.8385
          2      57.0256   -139.0158     73.9624          57.0256   -132.1581     73.9624
          3    -149.2985    106.6629    -16.6256        -149.4621    106.6629     -9.7328
          (     -66.6431    334.8462      0.0181 ) (     -59.7392    335.1726      0.0188 )
   12     1     -44.2880     -6.5222    -93.5837         -37.3269     -6.5222    -93.8385
          2     -57.0256   -139.0158    -73.9624         -57.0256   -132.1581    -73.9624
          3    -149.2985   -106.6629    -16.6256        -149.4621   -106.6629     -9.7328
          (     -66.6431    334.8462      0.0181 ) (     -59.7392    335.1726      0.0188 )
   13     1    -108.0981     15.2618    -71.1421        -101.1371     15.2618    -71.3968
          2     -49.7322   -125.9402    -28.4866         -49.7322   -119.0824    -28.4866
          3       7.0824     47.5361   -102.1671           6.9188     47.5361    -95.2742
          (    -112.0685     74.2145      0.6431 ) (    -105.1646     74.5444      0.6435 )
   14     1    -108.0981    -15.2618    -71.1421        -101.1371    -15.2618    -71.3968
          2      49.7322   -125.9402     28.4866          49.7322   -119.0824     28.4866
          3       7.0824    -47.5361   -102.1671           6.9188    -47.5361    -95.2742
          (    -112.0685     74.2145      0.6431 ) (    -105.1646     74.5444      0.6435 )
   15     1     343.5679    -13.0148    -56.5926         350.5290    -13.0148    -56.8474
          2     -17.8772    326.1052    -71.9694         -17.8772    332.9630    -71.9694
          3     -95.5118    -32.6848    456.2463         -95.6754    -32.6848    463.1391
          (     375.3065    229.6889      0.3572 ) (     382.2104    229.9514      0.3572 )
   16     1     343.5679     13.0148    -56.5926         350.5290     13.0148    -56.8474
          2      17.8772    326.1052     71.9694          17.8772    332.9630     71.9694
          3     -95.5118     32.6848    456.2463         -95.6754     32.6848    463.1391
          (     375.3065    229.6889      0.3572 ) (     382.2104    229.9514      0.3572 )
   17     1     343.5679    -13.0148    -56.5926         350.5290    -13.0148    -56.8474
          2     -17.8772    326.1052    -71.9694         -17.8772    332.9630    -71.9694
          3     -95.5118    -32.6848    456.2463         -95.6754    -32.6848    463.1391
          (     375.3065    229.6889      0.3572 ) (     382.2104    229.9514      0.3572 )
   18     1     343.5679     13.0148    -56.5926         350.5290     13.0148    -56.8474
          2      17.8772    326.1052     71.9694          17.8772    332.9630     71.9694
          3     -95.5118     32.6848    456.2463         -95.6754     32.6848    463.1391
          (     375.3065    229.6889      0.3572 ) (     382.2104    229.9514      0.3572 )
```

The susceptibility's mean is -87.3. For a cell of 247.2 Å³ that is -0.586×10⁻⁶ by volume, so the sample's own field adds −(8π/3) × (-0.586) = 4.91 ppm. Atom 1's tensor without that term has the diagonal -115.32, -68.56, -150.23, whose mean is -111.37. With the term, and averaged over like atoms, O1 has -106.46 ppm. Like atoms differ by at most 0.00 ppm before they are averaged.

| Site | σ₁₁ | σ₂₂ | σ₃₃ | Isotropic |
| --- | --- | --- | --- | --- |
| O1 | -175.2 | -145.1 | 0.9 | -106.5 |
| O2 | -228.1 | -63.7 | 106.7 | -61.7 |
| O3 | -194.2 | -160.9 | 70.5 | -94.9 |
| Ti1 | -136.3 | -123.1 | -62.1 | -107.2 |
| Se1 | 279.1 | 352.9 | 508.7 | 380.2 |

The coarser mesh makes the crystal repeat after at least 23.6 Å, with 60 k-points. On it r²SCAN-L's least direct gap is 2.84 eV. VASP's susceptibility, in 10⁻⁶ cm³ per mole of cells, and its tensors, in ppm, are:

```
Approximate magnetic susceptibility, vGv (10^-6 cm^3/mole)
     1        -93.741538          0.000000         -0.266523
     2          0.000000        -93.849308          0.000000
     3         -0.382560          0.000000        -91.798816

CSA tensor (J. Mason, Solid State Nucl. Magn. Reson. 2, 285 (1993))
  for chemical shielding  (including the isotropic core contribution)
  BDIR labels direction of applied magnetic field (i.e. B0)
  For BDIR==1, B0 along x-axis, etc.
  Induced field listed along cartesian directions for each BDIR
 ------------------------------------------------------------------------------------------
                 EXCLUDING G=0 CONTRIBUTION              INCLUDING G=0 CONTRIBUTION
 ------------------------------------------------------------------------------------------
  ion  BDIR            X           Y           Z                X           Y           Z
          (   iso_shield        span        skew ) (   iso_shield        span        skew )
 ------------------------------------------------------------------------------------------
    1     1    -115.3784    -41.9759     46.8760        -108.1607    -41.9759     46.6472
          2     -68.3271    -68.6072    -85.1672         -68.3271    -61.4499    -85.1672
          3      10.7679    -30.1819   -150.1921          10.6269    -30.1819   -142.9786
          (    -111.3926    176.0519      0.6603 ) (    -104.1964    175.9570      0.6593 )
    2     1    -115.3784     41.9759     46.8760        -108.1607     41.9759     46.6472
          2      68.3271    -68.6072     85.1672          68.3271    -61.4499     85.1672
          3      10.7679     30.1819   -150.1921          10.6269     30.1819   -142.9786
          (    -111.3926    176.0519      0.6603 ) (    -104.1964    175.9570      0.6593 )
    3     1    -115.3784    -41.9759     46.8760        -108.1607    -41.9759     46.6472
          2     -68.3271    -68.6072    -85.1672         -68.3271    -61.4499    -85.1672
          3      10.7679    -30.1819   -150.1921          10.6269    -30.1819   -142.9786
          (    -111.3926    176.0519      0.6603 ) (    -104.1964    175.9570      0.6593 )
    4     1    -115.3784     41.9759     46.8760        -108.1607     41.9759     46.6472
          2      68.3271    -68.6072     85.1672          68.3271    -61.4499     85.1672
          3      10.7679     30.1819   -150.1921          10.6269     30.1819   -142.9786
          (    -111.3926    176.0519      0.6603 ) (    -104.1964    175.9570      0.6593 )
    5     1     -44.2435     -6.4997    -93.5842         -37.0258     -6.4997    -93.8130
          2     -57.0556   -139.0581    -73.9792         -57.0556   -131.9008    -73.9792
          3    -149.3320   -106.6789    -16.5831        -149.4730   -106.6789     -9.3695
          (     -66.6282    334.9267      0.0182 ) (     -59.4320    335.2184      0.0189 )
    6     1     -44.2435      6.4997    -93.5842         -37.0258      6.4997    -93.8130
          2      57.0556   -139.0581     73.9792          57.0556   -131.9008     73.9792
          3    -149.3320    106.6789    -16.5831        -149.4730    106.6789     -9.3695
          (     -66.6282    334.9267      0.0182 ) (     -59.4320    335.2184      0.0189 )
    7     1    -114.2932    -96.0622     48.7426        -107.0755    -96.0622     48.5138
          2     -77.1271    -31.5113    -52.0859         -77.1271    -24.3540    -52.0859
          3      71.8710    -99.6948   -153.4973          71.7300    -99.6948   -146.2837
          (     -99.7673    264.5556      0.7494 ) (     -92.5711    264.3007      0.7510 )
    8     1    -114.2932     96.0622     48.7426        -107.0755     96.0622     48.5138
          2      77.1271    -31.5113     52.0859          77.1271    -24.3540     52.0859
          3      71.8710     99.6948   -153.4973          71.7300     99.6948   -146.2837
          (     -99.7673    264.5556      0.7494 ) (     -92.5711    264.3007      0.7510 )
    9     1    -114.2932    -96.0622     48.7426        -107.0755    -96.0622     48.5138
          2     -77.1271    -31.5113    -52.0859         -77.1271    -24.3540    -52.0859
          3      71.8710    -99.6948   -153.4973          71.7300    -99.6948   -146.2837
          (     -99.7673    264.5556      0.7494 ) (     -92.5711    264.3007      0.7510 )
   10     1    -114.2932     96.0622     48.7426        -107.0755     96.0622     48.5138
          2      77.1271    -31.5113     52.0859          77.1271    -24.3540     52.0859
          3      71.8710     99.6948   -153.4973          71.7300     99.6948   -146.2837
          (     -99.7673    264.5556      0.7494 ) (     -92.5711    264.3007      0.7510 )
   11     1     -44.2435      6.4997    -93.5842         -37.0258      6.4997    -93.8130
          2      57.0556   -139.0581     73.9792          57.0556   -131.9008     73.9792
          3    -149.3320    106.6789    -16.5831        -149.4730    106.6789     -9.3695
          (     -66.6282    334.9267      0.0182 ) (     -59.4320    335.2184      0.0189 )
   12     1     -44.2435     -6.4997    -93.5842         -37.0258     -6.4997    -93.8130
          2     -57.0556   -139.0581    -73.9792         -57.0556   -131.9008    -73.9792
          3    -149.3320   -106.6789    -16.5831        -149.4730   -106.6789     -9.3695
          (     -66.6282    334.9267      0.0182 ) (     -59.4320    335.2184      0.0189 )
   13     1    -108.0501     15.2227    -71.2485        -100.8324     15.2227    -71.4773
          2     -49.8353   -125.8811    -28.4849         -49.8353   -118.7238    -28.4849
          3       6.9626     47.5290   -101.9959           6.8216     47.5290    -94.7823
          (    -111.9757     74.5036      0.6406 ) (    -104.7795     74.8039      0.6406 )
   14     1    -108.0501    -15.2227    -71.2485        -100.8324    -15.2227    -71.4773
          2      49.8353   -125.8811     28.4849          49.8353   -118.7238     28.4849
          3       6.9626    -47.5290   -101.9959           6.8216    -47.5290    -94.7823
          (    -111.9757     74.5036      0.6406 ) (    -104.7795     74.8039      0.6406 )
   15     1     343.8328    -13.1611    -56.5374         351.0505    -13.1611    -56.7662
          2     -17.9345    326.2257    -71.8880         -17.9345    333.3830    -71.8880
          3     -95.4963    -32.6347    456.2341         -95.6373    -32.6347    463.4477
          (     375.4309    229.5309      0.3555 ) (     382.6271    229.7851      0.3556 )
   16     1     343.8328     13.1611    -56.5374         351.0505     13.1611    -56.7662
          2      17.9345    326.2257     71.8880          17.9345    333.3830     71.8880
          3     -95.4963     32.6347    456.2341         -95.6373     32.6347    463.4477
          (     375.4309    229.5309      0.3555 ) (     382.6271    229.7851      0.3556 )
   17     1     343.8328    -13.1611    -56.5374         351.0505    -13.1611    -56.7662
          2     -17.9345    326.2257    -71.8880         -17.9345    333.3830    -71.8880
          3     -95.4963    -32.6347    456.2341         -95.6373    -32.6347    463.4477
          (     375.4309    229.5309      0.3555 ) (     382.6271    229.7851      0.3556 )
   18     1     343.8328     13.1611    -56.5374         351.0505     13.1611    -56.7662
          2      17.9345    326.2257     71.8880          17.9345    333.3830     71.8880
          3     -95.4963     32.6347    456.2341         -95.6373     32.6347    463.4477
          (     375.4309    229.5309      0.3555 ) (     382.6271    229.7851      0.3556 )
```

The susceptibility's mean is -93.1. For a cell of 247.2 Å³ that is -0.626×10⁻⁶ by volume, so the sample's own field adds −(8π/3) × (-0.626) = 5.24 ppm. Atom 1's tensor without that term has the diagonal -115.38, -68.61, -150.19, whose mean is -111.39. With the term, and averaged over like atoms, O1 has -106.15 ppm. Like atoms differ by at most 0.00 ppm before they are averaged.

| Site | σ₁₁ | σ₂₂ | σ₃₃ | Isotropic |
| --- | --- | --- | --- | --- |
| O1 | -174.9 | -144.9 | 1.3 | -106.2 |
| O2 | -227.8 | -63.4 | 107.0 | -61.4 |
| O3 | -193.8 | -160.6 | 70.8 | -94.5 |
| Ti1 | -136.0 | -122.6 | -61.6 | -106.7 |
| Se1 | 279.5 | 353.5 | 509.0 | 380.7 |

| Site | Atoms | Isotropic shielding (ppm) | Span (ppm) | Skew |
| --- | --- | --- | --- | --- |
| O1 | 4 | -106.5 ± 0.3 | 176.1 ± <0.1 | +0.66 |
| O2 | 4 | -61.7 ± 0.3 | 334.8 ± <0.1 | +0.02 |
| O3 | 4 | -94.9 ± 0.3 | 264.7 ± <0.1 | +0.75 |
| Ti1 | 2 | -107.2 ± 0.4 | 74.2 ± 0.3 | +0.64 |
| Se1 | 4 | 380.2 ± 0.5 | 229.6 ± 0.2 | +0.36 |

### BeSeO3, a competing phase

Within 0.02 Å its space group is Pbca, and its cell of 40 atoms has these vectors in Å, which fix x, y and z: a₁ = (6.7462, 0.0000, 0.0000); a₂ = (0.0000, 6.7729, 0.0000); a₃ = (0.0000, 0.0000, 10.2628). Each atom's number in VASP's tables for this cell (a supercell has its own), its site and its fractional coordinates are:

```
  1 Be1   0.41001 0.91909 0.91326
  2 Be1   0.58999 0.41909 0.58674
  3 Be1   0.91001 0.58091 0.08674
  4 Be1   0.08999 0.08091 0.41326
  5 Be1   0.58999 0.08091 0.08674
  6 Be1   0.41001 0.58091 0.41326
  7 Be1   0.08999 0.41909 0.91326
  8 Be1   0.91001 0.91909 0.58674
  9 O1    0.68048 0.96641 0.59606
 10 O1    0.31952 0.46641 0.90394
 11 O1    0.18048 0.53359 0.40394
 12 O1    0.81952 0.03359 0.09606
 13 O1    0.31952 0.03359 0.40394
 14 O1    0.68048 0.53359 0.09606
 15 O1    0.81952 0.46641 0.59606
 16 O1    0.18048 0.96641 0.90394
 17 O2    0.47563 0.64113 0.56351
 18 O2    0.52437 0.14113 0.93649
 19 O2    0.97563 0.85887 0.43649
 20 O2    0.02437 0.35887 0.06351
 21 O2    0.52437 0.35887 0.43649
 22 O2    0.47563 0.85887 0.06351
 23 O2    0.02437 0.14113 0.56351
 24 O2    0.97563 0.64113 0.93649
 25 O3    0.01583 0.79490 0.70158
 26 O3    0.98417 0.29490 0.79842
 27 O3    0.51583 0.70510 0.29842
 28 O3    0.48417 0.20510 0.20158
 29 O3    0.98417 0.20510 0.29842
 30 O3    0.01583 0.70510 0.20158
 31 O3    0.48417 0.29490 0.70158
 32 O3    0.51583 0.79490 0.79842
 33 Se1   0.96316 0.86831 0.85643
 34 Se1   0.03684 0.36831 0.64357
 35 Se1   0.46316 0.63169 0.14357
 36 Se1   0.53684 0.13169 0.35643
 37 Se1   0.03684 0.13169 0.14357
 38 Se1   0.96316 0.63169 0.35643
 39 Se1   0.53684 0.36831 0.85643
 40 Se1   0.46316 0.86831 0.64357
```

| Site | Atoms in the cell | Neighbours (within 1.2 times either atom's nearest, as they are or scaled by covalent radii, with no atom but hydrogen between; a cation among anions lists only those) |
| --- | --- | --- |
| Be1 | 8 | 4 O at 1.58–1.71 Å |
| O1 | 8 | 1 Be at 1.58 Å; 1 Se at 1.68 Å |
| O2 | 8 | 2 Be at 1.66–1.71 Å; 1 Se at 1.75 Å |
| O3 | 8 | 1 Be at 1.61 Å; 1 Se at 1.70 Å |
| Se1 | 8 | 3 O at 1.68–1.75 Å |

The main mesh makes the crystal repeat after at least 27 Å, with 48 k-points. On it r²SCAN-L's least direct gap is 4.70 eV. VASP's susceptibility, in 10⁻⁶ cm³ per mole of cells, and its tensors, in ppm, are:

```
Approximate magnetic susceptibility, vGv (10^-6 cm^3/mole)
     1       -231.483305          0.000000          0.000000
     2          0.000000       -254.672360          0.000000
     3          0.000000          0.000000       -239.645363

CSA tensor (J. Mason, Solid State Nucl. Magn. Reson. 2, 285 (1993))
  for chemical shielding  (including the isotropic core contribution)
  BDIR labels direction of applied magnetic field (i.e. B0)
  For BDIR==1, B0 along x-axis, etc.
  Induced field listed along cartesian directions for each BDIR
 ------------------------------------------------------------------------------------------
                 EXCLUDING G=0 CONTRIBUTION              INCLUDING G=0 CONTRIBUTION
 ------------------------------------------------------------------------------------------
  ion  BDIR            X           Y           Z                X           Y           Z
          (   iso_shield        span        skew ) (   iso_shield        span        skew )
 ------------------------------------------------------------------------------------------
    1     1     100.3460     -2.9207      0.1738         108.9191     -2.9207      0.1738
          2      -1.4153     94.3010      1.8440          -1.4153    103.4720      1.8440
          3      -0.5486      2.0723    100.0227          -0.5486      2.0723    108.7185
          (      98.2232      8.4482     -0.6207 ) (     107.0365      8.0576     -0.5892 )
    2     1     100.3460      2.9207      0.1738         108.9191      2.9207      0.1738
          2       1.4153     94.3010     -1.8440           1.4153    103.4720     -1.8440
          3      -0.5486     -2.0723    100.0227          -0.5486     -2.0723    108.7185
          (      98.2232      8.4482     -0.6207 ) (     107.0365      8.0576     -0.5892 )
    3     1     100.3460      2.9207     -0.1738         108.9191      2.9207     -0.1738
          2       1.4153     94.3010      1.8440           1.4153    103.4720      1.8440
          3       0.5486      2.0723    100.0227           0.5486      2.0723    108.7185
          (      98.2232      8.4482     -0.6207 ) (     107.0365      8.0576     -0.5892 )
    4     1     100.3460     -2.9207     -0.1738         108.9191     -2.9207     -0.1738
          2      -1.4153     94.3010     -1.8440          -1.4153    103.4720     -1.8440
          3       0.5486     -2.0723    100.0227           0.5486     -2.0723    108.7185
          (      98.2232      8.4482     -0.6207 ) (     107.0365      8.0576     -0.5892 )
    5     1     100.3460     -2.9207      0.1738         108.9191     -2.9207      0.1738
          2      -1.4153     94.3010      1.8440          -1.4153    103.4720      1.8440
          3      -0.5486      2.0723    100.0227          -0.5486      2.0723    108.7185
          (      98.2232      8.4482     -0.6207 ) (     107.0365      8.0576     -0.5892 )
    6     1     100.3460      2.9207      0.1738         108.9191      2.9207      0.1738
          2       1.4153     94.3010     -1.8440           1.4153    103.4720     -1.8440
          3      -0.5486     -2.0723    100.0227          -0.5486     -2.0723    108.7185
          (      98.2232      8.4482     -0.6207 ) (     107.0365      8.0576     -0.5892 )
    7     1     100.3460      2.9207     -0.1738         108.9191      2.9207     -0.1738
          2       1.4153     94.3010      1.8440           1.4153    103.4720      1.8440
          3       0.5486      2.0723    100.0227           0.5486      2.0723    108.7185
          (      98.2232      8.4482     -0.6207 ) (     107.0365      8.0576     -0.5892 )
    8     1     100.3460     -2.9207     -0.1738         108.9191     -2.9207     -0.1738
          2      -1.4153     94.3010     -1.8440          -1.4153    103.4720     -1.8440
          3       0.5486     -2.0723    100.0227           0.5486     -2.0723    108.7185
          (      98.2232      8.4482     -0.6207 ) (     107.0365      8.0576     -0.5892 )
    9     1      65.2614     45.3156    -18.9503          73.8345     45.3156    -18.9503
          2      34.6926     68.5810     46.1526          34.6926     77.7520     46.1526
          3     -17.9716     51.8238     78.7211         -17.9716     51.8238     87.4169
          (      70.8545    129.0983     -0.4012 ) (      79.6678    129.1648     -0.3969 )
   10     1      65.2614    -45.3156    -18.9503          73.8345    -45.3156    -18.9503
          2     -34.6926     68.5810    -46.1526         -34.6926     77.7520    -46.1526
          3     -17.9716    -51.8238     78.7211         -17.9716    -51.8238     87.4169
          (      70.8545    129.0983     -0.4012 ) (      79.6678    129.1648     -0.3969 )
   11     1      65.2614    -45.3156     18.9503          73.8345    -45.3156     18.9503
          2     -34.6926     68.5810     46.1526         -34.6926     77.7520     46.1526
          3      17.9716     51.8238     78.7211          17.9716     51.8238     87.4169
          (      70.8545    129.0983     -0.4012 ) (      79.6678    129.1648     -0.3969 )
   12     1      65.2614     45.3156     18.9503          73.8345     45.3156     18.9503
          2      34.6926     68.5810    -46.1526          34.6926     77.7520    -46.1526
          3      17.9716    -51.8238     78.7211          17.9716    -51.8238     87.4169
          (      70.8545    129.0983     -0.4012 ) (      79.6678    129.1648     -0.3969 )
   13     1      65.2614     45.3156    -18.9503          73.8345     45.3156    -18.9503
          2      34.6926     68.5810     46.1526          34.6926     77.7520     46.1526
          3     -17.9716     51.8238     78.7211         -17.9716     51.8238     87.4169
          (      70.8545    129.0983     -0.4012 ) (      79.6678    129.1648     -0.3969 )
   14     1      65.2614    -45.3156    -18.9503          73.8345    -45.3156    -18.9503
          2     -34.6926     68.5810    -46.1526         -34.6926     77.7520    -46.1526
          3     -17.9716    -51.8238     78.7211         -17.9716    -51.8238     87.4169
          (      70.8545    129.0983     -0.4012 ) (      79.6678    129.1648     -0.3969 )
   15     1      65.2614    -45.3156     18.9503          73.8345    -45.3156     18.9503
          2     -34.6926     68.5810     46.1526         -34.6926     77.7520     46.1526
          3      17.9716     51.8238     78.7211          17.9716     51.8238     87.4169
          (      70.8545    129.0983     -0.4012 ) (      79.6678    129.1648     -0.3969 )
   16     1      65.2614     45.3156     18.9503          73.8345     45.3156     18.9503
          2      34.6926     68.5810    -46.1526          34.6926     77.7520    -46.1526
          3      17.9716    -51.8238     78.7211          17.9716    -51.8238     87.4169
          (      70.8545    129.0983     -0.4012 ) (      79.6678    129.1648     -0.3969 )
   17     1      69.5344     14.2173    -32.6978          78.1076     14.2173    -32.6978
          2       6.8173    174.4541     44.7821           6.8173    183.6251     44.7821
          3     -48.2036     32.0378     89.7817         -48.2036     32.0378     98.4774
          (     111.2567    158.9412     -0.0464 ) (     120.0700    159.3901     -0.0438 )
   18     1      69.5344    -14.2173    -32.6978          78.1076    -14.2173    -32.6978
          2      -6.8173    174.4541    -44.7821          -6.8173    183.6251    -44.7821
          3     -48.2036    -32.0378     89.7817         -48.2036    -32.0378     98.4774
          (     111.2567    158.9412     -0.0464 ) (     120.0700    159.3901     -0.0438 )
   19     1      69.5344    -14.2173     32.6978          78.1076    -14.2173     32.6978
          2      -6.8173    174.4541     44.7821          -6.8173    183.6251     44.7821
          3      48.2036     32.0378     89.7817          48.2036     32.0378     98.4774
          (     111.2567    158.9412     -0.0464 ) (     120.0700    159.3901     -0.0438 )
   20     1      69.5344     14.2173     32.6978          78.1076     14.2173     32.6978
          2       6.8173    174.4541    -44.7821           6.8173    183.6251    -44.7821
          3      48.2036    -32.0378     89.7817          48.2036    -32.0378     98.4774
          (     111.2567    158.9412     -0.0464 ) (     120.0700    159.3901     -0.0438 )
   21     1      69.5344     14.2173    -32.6978          78.1076     14.2173    -32.6978
          2       6.8173    174.4541     44.7821           6.8173    183.6251     44.7821
          3     -48.2036     32.0378     89.7817         -48.2036     32.0378     98.4774
          (     111.2567    158.9412     -0.0464 ) (     120.0700    159.3901     -0.0438 )
   22     1      69.5344    -14.2173    -32.6978          78.1076    -14.2173    -32.6978
          2      -6.8173    174.4541    -44.7821          -6.8173    183.6251    -44.7821
          3     -48.2036    -32.0378     89.7817         -48.2036    -32.0378     98.4774
          (     111.2567    158.9412     -0.0464 ) (     120.0700    159.3901     -0.0438 )
   23     1      69.5344    -14.2173     32.6978          78.1076    -14.2173     32.6978
          2      -6.8173    174.4541     44.7821          -6.8173    183.6251     44.7821
          3      48.2036     32.0378     89.7817          48.2036     32.0378     98.4774
          (     111.2567    158.9412     -0.0464 ) (     120.0700    159.3901     -0.0438 )
   24     1      69.5344     14.2173     32.6978          78.1076     14.2173     32.6978
          2       6.8173    174.4541    -44.7821           6.8173    183.6251    -44.7821
          3      48.2036    -32.0378     89.7817          48.2036    -32.0378     98.4774
          (     111.2567    158.9412     -0.0464 ) (     120.0700    159.3901     -0.0438 )
   25     1      33.4506     35.1428    -42.3081          42.0237     35.1428    -42.3081
          2      38.6950    112.6022     40.4873          38.6950    121.7732     40.4873
          3     -49.5181     38.2227     67.4760         -49.5181     38.2227     76.1718
          (      71.1763    156.3303     -0.4888 ) (      79.9896    156.7122     -0.4848 )
   26     1      33.4506    -35.1428    -42.3081          42.0237    -35.1428    -42.3081
          2     -38.6950    112.6022    -40.4873         -38.6950    121.7732    -40.4873
          3     -49.5181    -38.2227     67.4760         -49.5181    -38.2227     76.1718
          (      71.1763    156.3303     -0.4888 ) (      79.9896    156.7122     -0.4848 )
   27     1      33.4506    -35.1428     42.3081          42.0237    -35.1428     42.3081
          2     -38.6950    112.6022     40.4873         -38.6950    121.7732     40.4873
          3      49.5181     38.2227     67.4760          49.5181     38.2227     76.1718
          (      71.1763    156.3303     -0.4888 ) (      79.9896    156.7122     -0.4848 )
   28     1      33.4506     35.1428     42.3081          42.0237     35.1428     42.3081
          2      38.6950    112.6022    -40.4873          38.6950    121.7732    -40.4873
          3      49.5181    -38.2227     67.4760          49.5181    -38.2227     76.1718
          (      71.1763    156.3303     -0.4888 ) (      79.9896    156.7122     -0.4848 )
   29     1      33.4506     35.1428    -42.3081          42.0237     35.1428    -42.3081
          2      38.6950    112.6022     40.4873          38.6950    121.7732     40.4873
          3     -49.5181     38.2227     67.4760         -49.5181     38.2227     76.1718
          (      71.1763    156.3303     -0.4888 ) (      79.9896    156.7122     -0.4848 )
   30     1      33.4506    -35.1428    -42.3081          42.0237    -35.1428    -42.3081
          2     -38.6950    112.6022    -40.4873         -38.6950    121.7732    -40.4873
          3     -49.5181    -38.2227     67.4760         -49.5181    -38.2227     76.1718
          (      71.1763    156.3303     -0.4888 ) (      79.9896    156.7122     -0.4848 )
   31     1      33.4506    -35.1428     42.3081          42.0237    -35.1428     42.3081
          2     -38.6950    112.6022     40.4873         -38.6950    121.7732     40.4873
          3      49.5181     38.2227     67.4760          49.5181     38.2227     76.1718
          (      71.1763    156.3303     -0.4888 ) (      79.9896    156.7122     -0.4848 )
   32     1      33.4506     35.1428     42.3081          42.0237     35.1428     42.3081
          2      38.6950    112.6022    -40.4873          38.6950    121.7732    -40.4873
          3      49.5181    -38.2227     67.4760          49.5181    -38.2227     76.1718
          (      71.1763    156.3303     -0.4888 ) (      79.9896    156.7122     -0.4848 )
   33     1     510.8279      1.1112    -79.3596         519.4010      1.1112    -79.3596
          2     -55.2195    393.2814     37.6696         -55.2195    402.4525     37.6696
          3    -130.8291     68.4224    323.6031        -130.8291     68.4224    332.2989
          (     409.2375    305.4843      0.1661 ) (     418.0508    305.3981      0.1636 )
   34     1     510.8279     -1.1112    -79.3596         519.4010     -1.1112    -79.3596
          2      55.2195    393.2814    -37.6696          55.2195    402.4525    -37.6696
          3    -130.8291    -68.4224    323.6031        -130.8291    -68.4224    332.2989
          (     409.2375    305.4843      0.1661 ) (     418.0508    305.3981      0.1636 )
   35     1     510.8279     -1.1112     79.3596         519.4010     -1.1112     79.3596
          2      55.2195    393.2814     37.6696          55.2195    402.4525     37.6696
          3     130.8291     68.4224    323.6031         130.8291     68.4224    332.2989
          (     409.2375    305.4843      0.1661 ) (     418.0508    305.3981      0.1636 )
   36     1     510.8279      1.1112     79.3596         519.4010      1.1112     79.3596
          2     -55.2195    393.2814    -37.6696         -55.2195    402.4525    -37.6696
          3     130.8291    -68.4224    323.6031         130.8291    -68.4224    332.2989
          (     409.2375    305.4843      0.1661 ) (     418.0508    305.3981      0.1636 )
   37     1     510.8279      1.1112    -79.3596         519.4010      1.1112    -79.3596
          2     -55.2195    393.2814     37.6696         -55.2195    402.4525     37.6696
          3    -130.8291     68.4224    323.6031        -130.8291     68.4224    332.2989
          (     409.2375    305.4843      0.1661 ) (     418.0508    305.3981      0.1636 )
   38     1     510.8279     -1.1112    -79.3596         519.4010     -1.1112    -79.3596
          2      55.2195    393.2814    -37.6696          55.2195    402.4525    -37.6696
          3    -130.8291    -68.4224    323.6031        -130.8291    -68.4224    332.2989
          (     409.2375    305.4843      0.1661 ) (     418.0508    305.3981      0.1636 )
   39     1     510.8279     -1.1112     79.3596         519.4010     -1.1112     79.3596
          2      55.2195    393.2814     37.6696          55.2195    402.4525     37.6696
          3     130.8291     68.4224    323.6031         130.8291     68.4224    332.2989
          (     409.2375    305.4843      0.1661 ) (     418.0508    305.3981      0.1636 )
   40     1     510.8279      1.1112     79.3596         519.4010      1.1112     79.3596
          2     -55.2195    393.2814    -37.6696         -55.2195    402.4525    -37.6696
          3     130.8291    -68.4224    323.6031         130.8291    -68.4224    332.2989
          (     409.2375    305.4843      0.1661 ) (     418.0508    305.3981      0.1636 )
```

The susceptibility's mean is -241.9. For a cell of 468.9 Å³ that is -0.857×10⁻⁶ by volume, so the sample's own field adds −(8π/3) × (-0.857) = 7.18 ppm. Atom 1's tensor without that term has the diagonal 100.35, 94.30, 100.02, whose mean is 98.22. With the term, and averaged over like atoms, Be1 has 105.40 ppm. Like atoms differ by at most 0.00 ppm before they are averaged.

| Site | σ₁₁ | σ₂₂ | σ₃₃ | Isotropic |
| --- | --- | --- | --- | --- |
| Be1 | 100.6 | 107.0 | 108.6 | 105.4 |
| O1 | 4.9 | 95.1 | 134.1 | 78.0 |
| O2 | 37.6 | 120.8 | 197.0 | 118.4 |
| O3 | -12.7 | 103.7 | 144.1 | 78.4 |
| Se1 | 272.1 | 399.8 | 577.4 | 416.4 |

The coarser mesh makes the crystal repeat after at least 20.2 Å, with 18 k-points. On it r²SCAN-L's least direct gap is 4.79 eV. VASP's susceptibility, in 10⁻⁶ cm³ per mole of cells, and its tensors, in ppm, are:

```
Approximate magnetic susceptibility, vGv (10^-6 cm^3/mole)
     1       -232.998846         -0.000000          0.000000
     2          0.000000       -255.455308          0.000000
     3          0.000000          0.000000       -242.827484

CSA tensor (J. Mason, Solid State Nucl. Magn. Reson. 2, 285 (1993))
  for chemical shielding  (including the isotropic core contribution)
  BDIR labels direction of applied magnetic field (i.e. B0)
  For BDIR==1, B0 along x-axis, etc.
  Induced field listed along cartesian directions for each BDIR
 ------------------------------------------------------------------------------------------
                 EXCLUDING G=0 CONTRIBUTION              INCLUDING G=0 CONTRIBUTION
 ------------------------------------------------------------------------------------------
  ion  BDIR            X           Y           Z                X           Y           Z
          (   iso_shield        span        skew ) (   iso_shield        span        skew )
 ------------------------------------------------------------------------------------------
    1     1     100.3473     -2.9187      0.1727         108.9420     -2.9187      0.1727
          2      -1.4174     94.2980      1.8463          -1.4174    103.4613      1.8463
          3      -0.5480      2.0702    100.0210          -0.5480      2.0702    108.8013
          (      98.2221      8.4508     -0.6206 ) (     107.0682      8.0975     -0.5959 )
    2     1     100.3473      2.9187      0.1727         108.9420      2.9187      0.1727
          2       1.4174     94.2980     -1.8463           1.4174    103.4613     -1.8463
          3      -0.5480     -2.0702    100.0210          -0.5480     -2.0702    108.8013
          (      98.2221      8.4508     -0.6206 ) (     107.0682      8.0975     -0.5959 )
    3     1     100.3473      2.9187     -0.1727         108.9420      2.9187     -0.1727
          2       1.4174     94.2980      1.8463           1.4174    103.4613      1.8463
          3       0.5480      2.0702    100.0210           0.5480      2.0702    108.8013
          (      98.2221      8.4508     -0.6206 ) (     107.0682      8.0975     -0.5959 )
    4     1     100.3473     -2.9187     -0.1727         108.9420     -2.9187     -0.1727
          2      -1.4174     94.2980     -1.8463          -1.4174    103.4613     -1.8463
          3       0.5480     -2.0702    100.0210           0.5480     -2.0702    108.8013
          (      98.2221      8.4508     -0.6206 ) (     107.0682      8.0975     -0.5959 )
    5     1     100.3473     -2.9187      0.1727         108.9420     -2.9187      0.1727
          2      -1.4174     94.2980      1.8463          -1.4174    103.4613      1.8463
          3      -0.5480      2.0702    100.0210          -0.5480      2.0702    108.8013
          (      98.2221      8.4508     -0.6206 ) (     107.0682      8.0975     -0.5959 )
    6     1     100.3473      2.9187      0.1727         108.9420      2.9187      0.1727
          2       1.4174     94.2980     -1.8463           1.4174    103.4613     -1.8463
          3      -0.5480     -2.0702    100.0210          -0.5480     -2.0702    108.8013
          (      98.2221      8.4508     -0.6206 ) (     107.0682      8.0975     -0.5959 )
    7     1     100.3473      2.9187     -0.1727         108.9420      2.9187     -0.1727
          2       1.4174     94.2980      1.8463           1.4174    103.4613      1.8463
          3       0.5480      2.0702    100.0210           0.5480      2.0702    108.8013
          (      98.2221      8.4508     -0.6206 ) (     107.0682      8.0975     -0.5959 )
    8     1     100.3473     -2.9187     -0.1727         108.9420     -2.9187     -0.1727
          2      -1.4174     94.2980     -1.8463          -1.4174    103.4613     -1.8463
          3       0.5480     -2.0702    100.0210           0.5480     -2.0702    108.8013
          (      98.2221      8.4508     -0.6206 ) (     107.0682      8.0975     -0.5959 )
    9     1      65.2914     45.2400    -18.9315          73.8860     45.2400    -18.9315
          2      34.6395     68.6504     46.2110          34.6395     77.8138     46.2110
          3     -17.9424     51.8123     78.8436         -17.9424     51.8123     87.6239
          (      70.9285    129.0738     -0.3999 ) (      79.7746    129.1453     -0.3958 )
   10     1      65.2914    -45.2400    -18.9315          73.8860    -45.2400    -18.9315
          2     -34.6395     68.6504    -46.2110         -34.6395     77.8138    -46.2110
          3     -17.9424    -51.8123     78.8436         -17.9424    -51.8123     87.6239
          (      70.9285    129.0738     -0.3999 ) (      79.7746    129.1453     -0.3958 )
   11     1      65.2914    -45.2400     18.9315          73.8860    -45.2400     18.9315
          2     -34.6395     68.6504     46.2110         -34.6395     77.8138     46.2110
          3      17.9424     51.8123     78.8436          17.9424     51.8123     87.6239
          (      70.9285    129.0738     -0.3999 ) (      79.7746    129.1453     -0.3958 )
   12     1      65.2914     45.2400     18.9315          73.8860     45.2400     18.9315
          2      34.6395     68.6504    -46.2110          34.6395     77.8138    -46.2110
          3      17.9424    -51.8123     78.8436          17.9424    -51.8123     87.6239
          (      70.9285    129.0738     -0.3999 ) (      79.7746    129.1453     -0.3958 )
   13     1      65.2914     45.2400    -18.9315          73.8860     45.2400    -18.9315
          2      34.6395     68.6504     46.2110          34.6395     77.8138     46.2110
          3     -17.9424     51.8123     78.8436         -17.9424     51.8123     87.6239
          (      70.9285    129.0738     -0.3999 ) (      79.7746    129.1453     -0.3958 )
   14     1      65.2914    -45.2400    -18.9315          73.8860    -45.2400    -18.9315
          2     -34.6395     68.6504    -46.2110         -34.6395     77.8138    -46.2110
          3     -17.9424    -51.8123     78.8436         -17.9424    -51.8123     87.6239
          (      70.9285    129.0738     -0.3999 ) (      79.7746    129.1453     -0.3958 )
   15     1      65.2914    -45.2400     18.9315          73.8860    -45.2400     18.9315
          2     -34.6395     68.6504     46.2110         -34.6395     77.8138     46.2110
          3      17.9424     51.8123     78.8436          17.9424     51.8123     87.6239
          (      70.9285    129.0738     -0.3999 ) (      79.7746    129.1453     -0.3958 )
   16     1      65.2914     45.2400     18.9315          73.8860     45.2400     18.9315
          2      34.6395     68.6504    -46.2110          34.6395     77.8138    -46.2110
          3      17.9424    -51.8123     78.8436          17.9424    -51.8123     87.6239
          (      70.9285    129.0738     -0.3999 ) (      79.7746    129.1453     -0.3958 )
   17     1      69.5913     14.2536    -32.7170          78.1859     14.2536    -32.7170
          2       6.8356    174.3337     44.6600           6.8356    183.4971     44.6600
          3     -48.2139     31.9531     89.7592         -48.2139     31.9531     98.5395
          (     111.2281    158.7393     -0.0484 ) (     120.0742    159.1474     -0.0461 )
   18     1      69.5913    -14.2536    -32.7170          78.1859    -14.2536    -32.7170
          2      -6.8356    174.3337    -44.6600          -6.8356    183.4971    -44.6600
          3     -48.2139    -31.9531     89.7592         -48.2139    -31.9531     98.5395
          (     111.2281    158.7393     -0.0484 ) (     120.0742    159.1474     -0.0461 )
   19     1      69.5913    -14.2536     32.7170          78.1859    -14.2536     32.7170
          2      -6.8356    174.3337     44.6600          -6.8356    183.4971     44.6600
          3      48.2139     31.9531     89.7592          48.2139     31.9531     98.5395
          (     111.2281    158.7393     -0.0484 ) (     120.0742    159.1474     -0.0461 )
   20     1      69.5913     14.2536     32.7170          78.1859     14.2536     32.7170
          2       6.8356    174.3337    -44.6600           6.8356    183.4971    -44.6600
          3      48.2139    -31.9531     89.7592          48.2139    -31.9531     98.5395
          (     111.2281    158.7393     -0.0484 ) (     120.0742    159.1474     -0.0461 )
   21     1      69.5913     14.2536    -32.7170          78.1859     14.2536    -32.7170
          2       6.8356    174.3337     44.6600           6.8356    183.4971     44.6600
          3     -48.2139     31.9531     89.7592         -48.2139     31.9531     98.5395
          (     111.2281    158.7393     -0.0484 ) (     120.0742    159.1474     -0.0461 )
   22     1      69.5913    -14.2536    -32.7170          78.1859    -14.2536    -32.7170
          2      -6.8356    174.3337    -44.6600          -6.8356    183.4971    -44.6600
          3     -48.2139    -31.9531     89.7592         -48.2139    -31.9531     98.5395
          (     111.2281    158.7393     -0.0484 ) (     120.0742    159.1474     -0.0461 )
   23     1      69.5913    -14.2536     32.7170          78.1859    -14.2536     32.7170
          2      -6.8356    174.3337     44.6600          -6.8356    183.4971     44.6600
          3      48.2139     31.9531     89.7592          48.2139     31.9531     98.5395
          (     111.2281    158.7393     -0.0484 ) (     120.0742    159.1474     -0.0461 )
   24     1      69.5913     14.2536     32.7170          78.1859     14.2536     32.7170
          2       6.8356    174.3337    -44.6600           6.8356    183.4971    -44.6600
          3      48.2139    -31.9531     89.7592          48.2139    -31.9531     98.5395
          (     111.2281    158.7393     -0.0484 ) (     120.0742    159.1474     -0.0461 )
   25     1      33.5332     35.1645    -42.2785          42.1278     35.1645    -42.2785
          2      38.7464    112.8017     40.4164          38.7464    121.9651     40.4164
          3     -49.5033     38.2057     67.4559         -49.5033     38.2057     76.2362
          (      71.2636    156.3836     -0.4877 ) (      80.1097    156.7380     -0.4843 )
   26     1      33.5332    -35.1645    -42.2785          42.1278    -35.1645    -42.2785
          2     -38.7464    112.8017    -40.4164         -38.7464    121.9651    -40.4164
          3     -49.5033    -38.2057     67.4559         -49.5033    -38.2057     76.2362
          (      71.2636    156.3836     -0.4877 ) (      80.1097    156.7380     -0.4843 )
   27     1      33.5332    -35.1645     42.2785          42.1278    -35.1645     42.2785
          2     -38.7464    112.8017     40.4164         -38.7464    121.9651     40.4164
          3      49.5033     38.2057     67.4559          49.5033     38.2057     76.2362
          (      71.2636    156.3836     -0.4877 ) (      80.1097    156.7380     -0.4843 )
   28     1      33.5332     35.1645     42.2785          42.1278     35.1645     42.2785
          2      38.7464    112.8017    -40.4164          38.7464    121.9651    -40.4164
          3      49.5033    -38.2057     67.4559          49.5033    -38.2057     76.2362
          (      71.2636    156.3836     -0.4877 ) (      80.1097    156.7380     -0.4843 )
   29     1      33.5332     35.1645    -42.2785          42.1278     35.1645    -42.2785
          2      38.7464    112.8017     40.4164          38.7464    121.9651     40.4164
          3     -49.5033     38.2057     67.4559         -49.5033     38.2057     76.2362
          (      71.2636    156.3836     -0.4877 ) (      80.1097    156.7380     -0.4843 )
   30     1      33.5332    -35.1645    -42.2785          42.1278    -35.1645    -42.2785
          2     -38.7464    112.8017    -40.4164         -38.7464    121.9651    -40.4164
          3     -49.5033    -38.2057     67.4559         -49.5033    -38.2057     76.2362
          (      71.2636    156.3836     -0.4877 ) (      80.1097    156.7380     -0.4843 )
   31     1      33.5332    -35.1645     42.2785          42.1278    -35.1645     42.2785
          2     -38.7464    112.8017     40.4164         -38.7464    121.9651     40.4164
          3      49.5033     38.2057     67.4559          49.5033     38.2057     76.2362
          (      71.2636    156.3836     -0.4877 ) (      80.1097    156.7380     -0.4843 )
   32     1      33.5332     35.1645     42.2785          42.1278     35.1645     42.2785
          2      38.7464    112.8017    -40.4164          38.7464    121.9651    -40.4164
          3      49.5033    -38.2057     67.4559          49.5033    -38.2057     76.2362
          (      71.2636    156.3836     -0.4877 ) (      80.1097    156.7380     -0.4843 )
   33     1     511.1778      1.1149    -79.2979         519.7725      1.1149    -79.2979
          2     -55.1462    393.9746     37.5045         -55.1462    403.1379     37.5045
          3    -130.8164     68.3034    324.0062        -130.8164     68.3034    332.7865
          (     409.7195    305.2798      0.1648 ) (     418.5656    305.1558      0.1626 )
   34     1     511.1778     -1.1149    -79.2979         519.7725     -1.1149    -79.2979
          2      55.1462    393.9746    -37.5045          55.1462    403.1379    -37.5045
          3    -130.8164    -68.3034    324.0062        -130.8164    -68.3034    332.7865
          (     409.7195    305.2798      0.1648 ) (     418.5656    305.1558      0.1626 )
   35     1     511.1778     -1.1149     79.2979         519.7725     -1.1149     79.2979
          2      55.1462    393.9746     37.5045          55.1462    403.1379     37.5045
          3     130.8164     68.3034    324.0062         130.8164     68.3034    332.7865
          (     409.7195    305.2798      0.1648 ) (     418.5656    305.1558      0.1626 )
   36     1     511.1778      1.1149     79.2979         519.7725      1.1149     79.2979
          2     -55.1462    393.9746    -37.5045         -55.1462    403.1379    -37.5045
          3     130.8164    -68.3034    324.0062         130.8164    -68.3034    332.7865
          (     409.7195    305.2798      0.1648 ) (     418.5656    305.1558      0.1626 )
   37     1     511.1778      1.1149    -79.2979         519.7725      1.1149    -79.2979
          2     -55.1462    393.9746     37.5045         -55.1462    403.1379     37.5045
          3    -130.8164     68.3034    324.0062        -130.8164     68.3034    332.7865
          (     409.7195    305.2798      0.1648 ) (     418.5656    305.1558      0.1626 )
   38     1     511.1778     -1.1149    -79.2979         519.7725     -1.1149    -79.2979
          2      55.1462    393.9746    -37.5045          55.1462    403.1379    -37.5045
          3    -130.8164    -68.3034    324.0062        -130.8164    -68.3034    332.7865
          (     409.7195    305.2798      0.1648 ) (     418.5656    305.1558      0.1626 )
   39     1     511.1778     -1.1149     79.2979         519.7725     -1.1149     79.2979
          2      55.1462    393.9746     37.5045          55.1462    403.1379     37.5045
          3     130.8164     68.3034    324.0062         130.8164     68.3034    332.7865
          (     409.7195    305.2798      0.1648 ) (     418.5656    305.1558      0.1626 )
   40     1     511.1778      1.1149     79.2979         519.7725      1.1149     79.2979
          2     -55.1462    393.9746    -37.5045         -55.1462    403.1379    -37.5045
          3     130.8164    -68.3034    324.0062         130.8164    -68.3034    332.7865
          (     409.7195    305.2798      0.1648 ) (     418.5656    305.1558      0.1626 )
```

The susceptibility's mean is -243.8. For a cell of 468.9 Å³ that is -0.863×10⁻⁶ by volume, so the sample's own field adds −(8π/3) × (-0.863) = 7.23 ppm. Atom 1's tensor without that term has the diagonal 100.35, 94.30, 100.02, whose mean is 98.22. With the term, and averaged over like atoms, Be1 has 105.45 ppm. Like atoms differ by at most 0.00 ppm before they are averaged.

| Site | σ₁₁ | σ₂₂ | σ₃₃ | Isotropic |
| --- | --- | --- | --- | --- |
| Be1 | 100.6 | 107.1 | 108.7 | 105.5 |
| O1 | 5.1 | 95.2 | 134.2 | 78.2 |
| O2 | 37.6 | 120.9 | 196.8 | 118.5 |
| O3 | -12.5 | 103.8 | 144.2 | 78.5 |
| Se1 | 272.7 | 400.4 | 577.8 | 417.0 |

| Site | Atoms | Isotropic shielding (ppm) | Span (ppm) | Skew |
| --- | --- | --- | --- | --- |
| Be1 | 8 | 105.4 ± 0.1 | 8.0 ± <0.1 | -0.59 |
| O1 | 8 | 78.0 ± 0.1 | 129.2 ± <0.1 | -0.40 |
| O2 | 8 | 118.4 ± <0.1 | 159.4 ± 0.2 | -0.04 |
| O3 | 8 | 78.4 ± 0.1 | 156.8 ± <0.1 | -0.48 |
| Se1 | 8 | 416.4 ± 0.5 | 305.3 ± 0.2 | +0.16 |

### BeO, a competing phase

Within 0.02 Å its space group is P63mc, and its cell of 4 atoms has these vectors in Å, which fix x, y and z: a₁ = (2.6907, 0.0000, 0.0000); a₂ = (-1.3454, 2.3302, 0.0000); a₃ = (0.0000, 0.0000, 4.3698). Each atom's number in VASP's tables for this cell (a supercell has its own), its site and its fractional coordinates are:

```
  1 Be1   0.33333 0.66667 0.49982
  2 Be1   0.66667 0.33333 0.99982
  3 O1    0.33333 0.66667 0.87768
  4 O1    0.66667 0.33333 0.37768
```

| Site | Atoms in the cell | Neighbours (within 1.2 times either atom's nearest, as they are or scaled by covalent radii, with no atom but hydrogen between; a cation among anions lists only those) |
| --- | --- | --- |
| Be1 | 2 | 4 O at 1.64–1.65 Å |
| O1 | 2 | 4 Be at 1.64–1.65 Å |

The main mesh makes the crystal repeat after at least 24.2 Å, with 486 k-points. On it r²SCAN-L's least direct gap is 8.43 eV. VASP's susceptibility, in 10⁻⁶ cm³ per mole of cells, and its tensors, in ppm, are:

```
Approximate magnetic susceptibility, vGv (10^-6 cm^3/mole)
     1        -21.863202          0.000000          0.000000
     2          0.000000        -21.885811          0.000000
     3          0.000000          0.000000        -21.909079

CSA tensor (J. Mason, Solid State Nucl. Magn. Reson. 2, 285 (1993))
  for chemical shielding  (including the isotropic core contribution)
  BDIR labels direction of applied magnetic field (i.e. B0)
  For BDIR==1, B0 along x-axis, etc.
  Induced field listed along cartesian directions for each BDIR
 ------------------------------------------------------------------------------------------
                 EXCLUDING G=0 CONTRIBUTION              INCLUDING G=0 CONTRIBUTION
 ------------------------------------------------------------------------------------------
  ion  BDIR            X           Y           Z                X           Y           Z
          (   iso_shield        span        skew ) (   iso_shield        span        skew )
 ------------------------------------------------------------------------------------------
    1     1      94.2163     -0.0000      0.0000         104.7503     -0.0000      0.0000
          2      -0.0000     94.2055     -0.0010          -0.0000    104.7529     -0.0010
          3       0.0000     -0.0009     93.0843           0.0000     -0.0009    103.5854
          (      93.8353      1.1320     -0.9809 ) (     104.3629      1.1676     -0.9955 )
    2     1      94.2163     -0.0000     -0.0000         104.7503     -0.0000     -0.0000
          2      -0.0000     94.2055      0.0010          -0.0000    104.7529      0.0010
          3      -0.0000      0.0009     93.0843          -0.0000      0.0009    103.5854
          (      93.8353      1.1320     -0.9809 ) (     104.3629      1.1676     -0.9955 )
    3     1     233.0395      0.0000      0.0000         243.5735      0.0000      0.0000
          2       0.0000    233.0411     -0.0003           0.0000    243.5886     -0.0003
          3       0.0000     -0.0001    247.8688           0.0000     -0.0001    258.3698
          (     237.9831     14.8292      0.9998 ) (     248.5106     14.7963      0.9980 )
    4     1     233.0395      0.0000     -0.0000         243.5735      0.0000     -0.0000
          2       0.0000    233.0411      0.0003           0.0000    243.5886      0.0003
          3      -0.0000      0.0001    247.8688          -0.0000      0.0001    258.3698
          (     237.9831     14.8292      0.9998 ) (     248.5106     14.7963      0.9980 )
```

The susceptibility's mean is -21.9. For a cell of 27.4 Å³ that is -1.326×10⁻⁶ by volume, so the sample's own field adds −(8π/3) × (-1.326) = 11.11 ppm. Atom 1's tensor without that term has the diagonal 94.22, 94.21, 93.08, whose mean is 93.84. With the term, and averaged over like atoms, Be1 has 104.95 ppm. Like atoms differ by at most 0.00 ppm before they are averaged.

| Site | σ₁₁ | σ₂₂ | σ₃₃ | Isotropic |
| --- | --- | --- | --- | --- |
| Be1 | 104.2 | 105.3 | 105.3 | 104.9 |
| O1 | 244.1 | 244.1 | 259.0 | 249.1 |

The coarser mesh makes the crystal repeat after at least 17.5 Å, with 196 k-points. On it r²SCAN-L's least direct gap is 8.65 eV. VASP's susceptibility, in 10⁻⁶ cm³ per mole of cells, and its tensors, in ppm, are:

```
Approximate magnetic susceptibility, vGv (10^-6 cm^3/mole)
     1        -22.113876          0.000000          0.000000
     2          0.000000        -21.830064          0.000000
     3          0.000000          0.000000        -21.978239

CSA tensor (J. Mason, Solid State Nucl. Magn. Reson. 2, 285 (1993))
  for chemical shielding  (including the isotropic core contribution)
  BDIR labels direction of applied magnetic field (i.e. B0)
  For BDIR==1, B0 along x-axis, etc.
  Induced field listed along cartesian directions for each BDIR
 ------------------------------------------------------------------------------------------
                 EXCLUDING G=0 CONTRIBUTION              INCLUDING G=0 CONTRIBUTION
 ------------------------------------------------------------------------------------------
  ion  BDIR            X           Y           Z                X           Y           Z
          (   iso_shield        span        skew ) (   iso_shield        span        skew )
 ------------------------------------------------------------------------------------------
    1     1      94.2200     -0.0000     -0.0000         104.8491     -0.0000     -0.0000
          2      -0.0000     94.2084      0.0054          -0.0000    104.7285      0.0054
          3      -0.0000      0.0054     93.0889          -0.0000      0.0054    103.5723
          (      93.8391      1.1312     -0.9796 ) (     104.3833      1.2768     -0.8112 )
    2     1      94.2200     -0.0000      0.0000         104.8491     -0.0000      0.0000
          2      -0.0000     94.2084     -0.0054          -0.0000    104.7285     -0.0054
          3       0.0000     -0.0054     93.0889           0.0000     -0.0054    103.5723
          (      93.8391      1.1312     -0.9796 ) (     104.3833      1.2768     -0.8112 )
    3     1     233.1735      0.0000     -0.0000         243.8025      0.0000     -0.0000
          2       0.0000    233.0877      0.0237           0.0000    243.6077      0.0237
          3      -0.0000      0.0001    247.9020          -0.0000      0.0001    258.3854
          (     238.0544     14.8143      0.9884 ) (     248.5986     14.7777      0.9736 )
    4     1     233.1735      0.0000      0.0000         243.8025      0.0000      0.0000
          2       0.0000    233.0877     -0.0237           0.0000    243.6077     -0.0237
          3       0.0000     -0.0001    247.9020           0.0000     -0.0001    258.3854
          (     238.0544     14.8143      0.9884 ) (     248.5986     14.7777      0.9736 )
```

The susceptibility's mean is -22.0. For a cell of 27.4 Å³ that is -1.332×10⁻⁶ by volume, so the sample's own field adds −(8π/3) × (-1.332) = 11.16 ppm. Atom 1's tensor without that term has the diagonal 94.22, 94.21, 93.09, whose mean is 93.84. With the term, and averaged over like atoms, Be1 has 105.00 ppm. Like atoms differ by at most 0.00 ppm before they are averaged.

| Site | σ₁₁ | σ₂₂ | σ₃₃ | Isotropic |
| --- | --- | --- | --- | --- |
| Be1 | 104.2 | 105.4 | 105.4 | 105.0 |
| O1 | 244.3 | 244.3 | 259.1 | 249.2 |

| Site | Atoms | Isotropic shielding (ppm) | Span (ppm) | Skew |
| --- | --- | --- | --- | --- |
| Be1 | 2 | 104.9 ± <0.1 | 1.1 ± <0.1 | -1.00 |
| O1 | 2 | 249.1 ± 0.1 | 14.8 ± 0.1 | +1.00 |

### Shifts

Be's mean shielding in BeSeO3 is 105.4 ppm, so Be1 has a shift of 105.4 − (105.7) = -0.3 ppm. The others follow in the same way.

| Element | Reference | Its mean shielding (ppm) |
| --- | --- | --- |
| Be | BeSeO3 | 105.4 |
| O | TiSe2O6 | -87.7 |
| Ti | TiSe2O6 | -107.2 |
| Se | TiSe2O6 | 380.2 |

| Phase | Site | Reference | Shift (ppm) |
| --- | --- | --- | --- |
| S1 | Be1 | BeSeO3 | -0.3 ± 0.1 |
| S1 | Be2 | BeSeO3 | -0.3 ± 0.1 |
| BeO | Be1 | BeSeO3 | +0.5 ± <0.1 |
| S1 | O1 | TiSe2O6 | -106.1 ± <0.1 |
| S1 | O2 | TiSe2O6 | -134.8 ± 0.4 |
| S1 | O3 | TiSe2O6 | -107.7 ± 0.1 |
| S1 | O4 | TiSe2O6 | -160.6 ± 0.6 |
| S1 | O5 | TiSe2O6 | -178.4 ± 0.2 |
| S1 | O6 | TiSe2O6 | +7.1 ± 0.2 |
| S1 | O7 | TiSe2O6 | -171.1 ± 0.3 |
| S1 | O8 | TiSe2O6 | +261.0 ± 0.3 |
| S1 | O9 | TiSe2O6 | -150.2 ± <0.1 |
| S1 | O10 | TiSe2O6 | +39.1 ± 0.6 |
| TiSe2O6 | O1 | TiSe2O6 | +18.8 ± <0.1 |
| TiSe2O6 | O2 | TiSe2O6 | -25.9 ± <0.1 |
| TiSe2O6 | O3 | TiSe2O6 | +7.2 ± <0.1 |
| BeSeO3 | O1 | TiSe2O6 | -165.7 ± 0.2 |
| BeSeO3 | O2 | TiSe2O6 | -206.1 ± 0.3 |
| BeSeO3 | O3 | TiSe2O6 | -166.0 ± 0.2 |
| BeO | O1 | TiSe2O6 | -336.8 ± 0.2 |
| S1 | Ti1 | TiSe2O6 | +31.4 ± 0.6 |
| S1 | Se1 | TiSe2O6 | -3.0 ± 0.8 |
| S1 | Se2 | TiSe2O6 | -38.9 ± 2.1 |
| S1 | Se3 | TiSe2O6 | +55.0 ± 1.0 |
| BeSeO3 | Se1 | TiSe2O6 | -36.2 ± 0.1 |

### Pictures

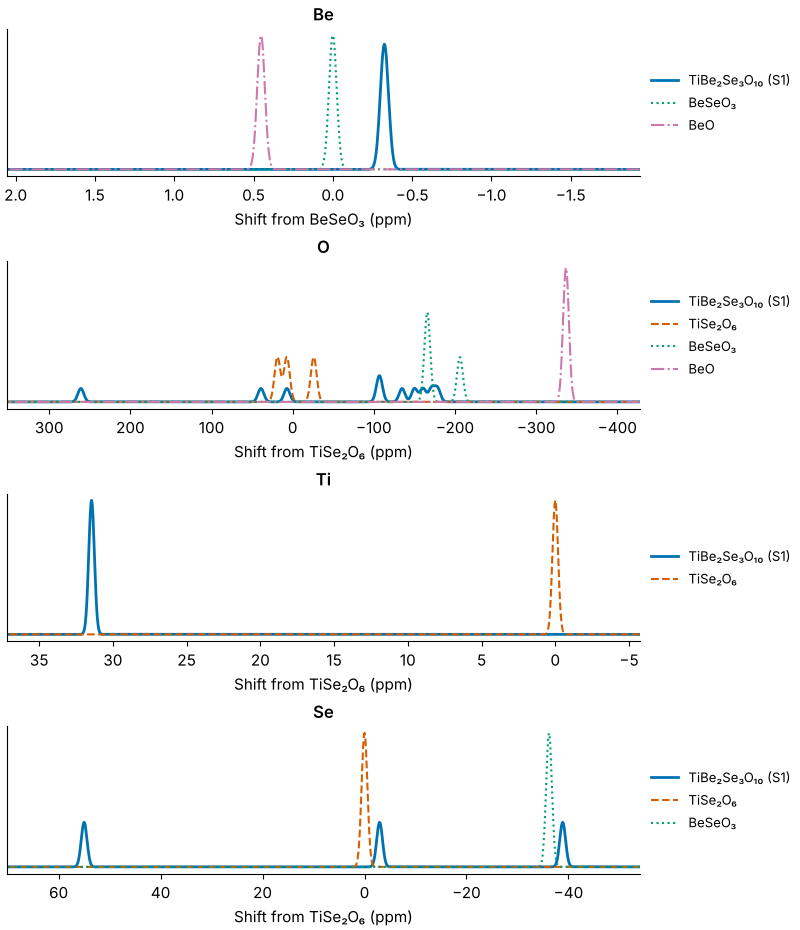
The isotropic NMR lines of TiBe2Se3O10 (S1) and of its competing phases, as fast spinning would leave them, in r²SCAN-L. Areas follow the numbers of atoms. The widths are only for drawing, and quadrupolar shifts and broadening are left out.

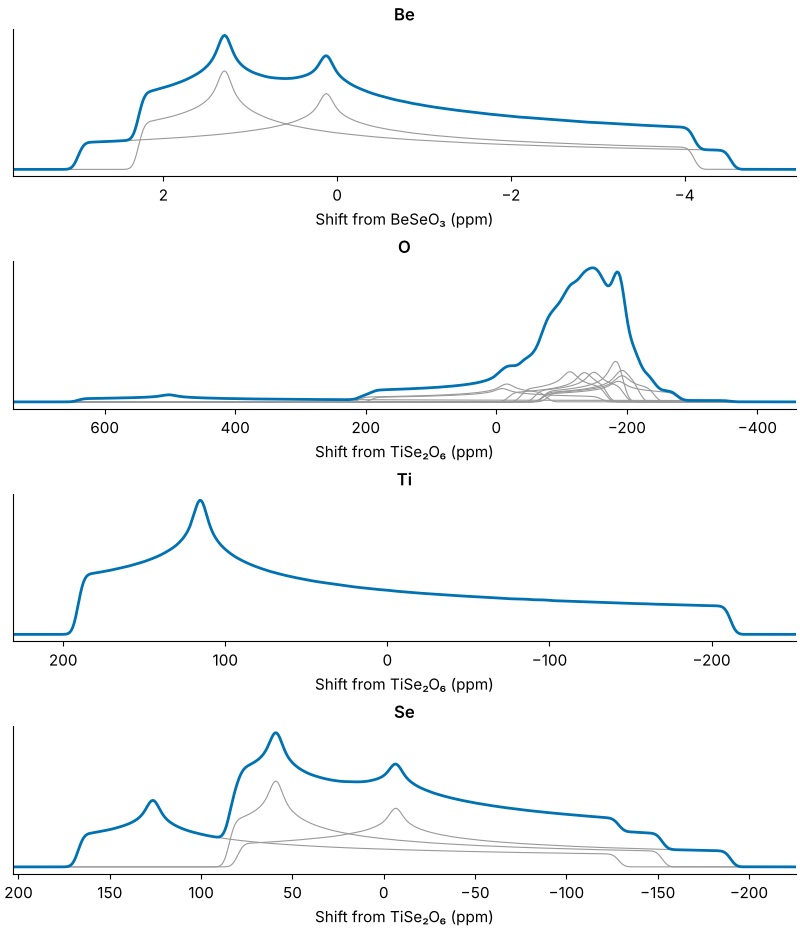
The lines of a powder of TiBe2Se3O10 (S1) at rest, from the shieldings' anisotropy alone. Thick lines are the sums, and thin ones single sites. Quadrupolar and dipolar broadening are left out.


Each is the whole time from the start to the converged result. Like runs can differ several times over from one machine to another.

```
```

## Core-level photoemission of TiBe2Se3O10, polymorph S1

A core electron's binding energy is the cost of taking it out, and has two parts. The first is the depth of its level in the ground state, which follows the electrostatic potential at the atom. The second is the energy that the other electrons gain as they screen the hole. The second's change between crystals can outweigh the first's, so both are calculated. What the hole adds to the depth is E(hole) − E(ground) + the level in that supercell + the images' correction, or in a metal less the Fermi level in place of that correction. Softer PAW files move the zero of all levels, so a supercell's level differs from that in the crystal's own cell.

The depths come from the crystal's own cell, in r²SCAN at a cutoff of 500 eV, on the structure that r²SCAN+rVV10 relaxed. They are repeated in LAK, a meta-GGA of another design, for an error bar. A level includes exchange and correlation, and feels the potential over its own shell, so its shifts differ from shell to shell, and from those of the electrostatic potential at the core. The holes are made one at a time in supercells, in the same functional at 450 eV with the atoms held, and with softer PAW files for the atoms that only screen. They are made on sites that are picked to differ in depth and in neighbours, and each other site takes the screening of the one that is most like it in both.

Every energy with a hole holds a constant of that atom's PAW file, so the sums below aren't binding energies, and only their differences between crystals or sites have meaning. Each crystal's energies are counted from its own valence top, or from its Fermi level if it has no gap. A spectrometer counts from the Fermi level, whose place in a gap depends on the sample, so a measurement would shift all of one insulator's lines together, and their spacings are the safer test. Spin–orbit partners, multiplets and satellites aren't calculated.

Polymorph S1 has the space group P1 and 16 atoms in its cell.

For reference, TiSe2O6, BeSeO3 and BeO are relaxed in the same way and put through the same calculation. They made up the lowest mixture of competing phases at 0 K in the learned potential of the structure search. DFT may favour another mixture, so a sample that split could hold other phases, with other spectra.

### TiBe2Se3O10, polymorph S1

Within 0.02 Å its space group is P1, and its cell of 16 atoms has these vectors in Å, which fix x, y and z: a₁ = (4.5127, -0.0027, -0.0139); a₂ = (2.0658, 6.7133, -0.0053); a₃ = (1.5776, 2.8432, 6.9926). Each atom's number in VASP's tables for this cell (a supercell has its own), its site and its fractional coordinates are:

(This output is printed above, under “NMR shieldings of TiBe2Se3O10, polymorph S1”.)

(This table is printed above, under “NMR shieldings of TiBe2Se3O10, polymorph S1”.)

The ground state in r²SCAN, on a 6×4×4 mesh, where the highest filled level is at 1.1651 and the lowest empty one at 5.0130 eV. Its core levels, by atom, are:

```
       N       E                     dE             d eps       ncg     rms          rms(c)
DAV:  12    -0.155322148984E+03    0.26492E-05   -0.85523E-07  4040   0.152E-02
   1 F= -.15532215E+03 E0= -.15532215E+03  d E =-.109261E-43

the core state eigenenergies are
   1-  1s   -101.2233
   2-  1s   -101.9166
   3-  1s   -516.0768
   4-  1s   -516.3902
   5-  1s   -516.4184
   6-  1s   -515.9400
   7-  1s   -516.5106
   8-  1s   -516.1176
   9-  1s   -516.0102
  10-  1s   -515.3584
  11-  1s   -516.0196
  12-  1s   -516.2194
  13-  1s  -4906.2948  2s   -543.9697  2p   -451.8337
  14-  1s -12573.0321  2s  -1626.8444  2p  -1434.7572  3s   -218.9444  3p   -157.6304
       3d    -55.8459
  15-  1s -12572.9074  2s  -1626.7167  2p  -1434.6295  3s   -218.8262  3p   -157.5124
       3d    -55.7274
  16-  1s -12573.2514  2s  -1627.0523  2p  -1434.9675  3s   -219.1088  3p   -157.7937
       3d    -56.0062
```

The ground state in LAK, on a 6×4×4 mesh, where the highest filled level is at 1.2653 and the lowest empty one at 5.1950 eV. Its core levels, by atom, are:

```
       N       E                     dE             d eps       ncg     rms          rms(c)
DAV:  14    -0.433438678529E+02    0.60261E-06   -0.34453E-07  3998   0.100E-02
   1 F= -.43343868E+02 E0= -.43343868E+02  d E =-.583794E-16

the core state eigenenergies are
   1-  1s   -101.0499
   2-  1s   -101.7728
   3-  1s   -516.6756
   4-  1s   -517.0187
   5-  1s   -517.0396
   6-  1s   -516.5632
   7-  1s   -517.1559
   8-  1s   -516.7386
   9-  1s   -516.6606
  10-  1s   -515.9562
  11-  1s   -516.6268
  12-  1s   -516.8501
  13-  1s  -4914.5260  2s   -547.8317  2p   -456.0396
  14-  1s -12587.2572  2s  -1634.0753  2p  -1442.7998  3s   -222.3818  3p   -160.7669
       3d    -58.2168
  15-  1s -12587.1344  2s  -1633.9517  2p  -1442.6758  3s   -222.2693  3p   -160.6546
       3d    -58.1041
  16-  1s -12587.4795  2s  -1634.2887  2p  -1443.0153  3s   -222.5575  3p   -160.9422
       3d    -58.3906
```

A level's depth is the highest filled level less its own energy:

| Site | Shell | Depth in r²SCAN (eV) | Depth in LAK (eV) |
| --- | --- | --- | --- |
| Be1 | 1s | 102.388 | 102.315 |
| Be2 | 1s | 103.082 | 103.038 |
| O1 | 1s | 517.242 | 517.941 |
| O2 | 1s | 517.555 | 518.284 |
| O3 | 1s | 517.584 | 518.305 |
| O4 | 1s | 517.105 | 517.829 |
| O5 | 1s | 517.676 | 518.421 |
| O6 | 1s | 517.283 | 518.004 |
| O7 | 1s | 517.175 | 517.926 |
| O8 | 1s | 516.524 | 517.221 |
| O9 | 1s | 517.185 | 517.892 |
| O10 | 1s | 517.385 | 518.115 |
| Ti1 | 2p | 452.999 | 457.305 |
| Se1 | 3d | 57.011 | 59.482 |
| Se2 | 3d | 56.893 | 59.369 |
| Se3 | 3d | 57.171 | 59.656 |

Its holes are made in a supercell of 64 atoms, in which a hole's images lie at least 9.4 Å away. The electron leaves the cell, whose charge a uniform background cancels.

The charge's images are screened by the electrons' permittivity, which r²SCAN gives, for independent particles and at zero frequency, as:

```
  frequency dependent      REAL DIELECTRIC FUNCTION (independent particle, no local field effects) density-density
     E(ev)        X           Y           Z
  ------------------------------------------------
    0.000000    3.738391    3.736191    3.749023
```

Only the diagonal is shown and used.

With it, Ewald's sum for a point charge in this supercell gives 0.579 eV, which the images have taken off the hole's energy and is added back.

A hole in Be1's 1s shell, on a 2×2×2 mesh. The settings with the hole are below, and then the last cycles without it and with it.

```
ENCUT = 450
LREAL = Auto
NBANDS = 194
ISMEAR = 0
SIGMA = 0.03
METAGGA = R2SCAN
ICORELEVEL = 2
CLNT = 1
CLN = 1
CLL = 0
CLZ = 1
NELECT = 368.0

       N       E                     dE             d eps       ncg     rms          rms(c)
DAV:   8    -0.611005966132E+03    0.85012E-05   -0.14759E-03  3376   0.105E-01    0.438E-02
DAV:   9    -0.611005959717E+03    0.64150E-05   -0.91627E-05  1800   0.380E-02
   1 F= -.61100596E+03 E0= -.61100596E+03  d E =-.350609E-16
the core state eigenenergies are
   1-  1s   -101.8710

       N       E                     dE             d eps       ncg     rms          rms(c)
DAV:  13    -0.615368945301E+03   -0.17907E-03   -0.50171E-04  3200   0.613E-02    0.435E-02
DAV:  14    -0.615368947941E+03   -0.26393E-05   -0.35934E-05  1792   0.261E-02
   1 F= -.61536895E+03 E0= -.61536895E+03  d E =-.531947E-24
```

VASP's list of core levels for the supercell without the hole has it at -101.8710 eV. So the hole adds (-615.369) − (-611.006) + (-101.871) + 0.579 = -105.655 eV to the level's depth.

A hole in Be2's 1s shell, on a 2×2×2 mesh. The settings with the hole are below, and then the last cycles without it and with it.

```
ENCUT = 450
LREAL = Auto
NBANDS = 194
ISMEAR = 0
SIGMA = 0.03
METAGGA = R2SCAN
ICORELEVEL = 2
CLNT = 1
CLN = 1
CLL = 0
CLZ = 1
NELECT = 368.0

       N       E                     dE             d eps       ncg     rms          rms(c)
DAV:   8    -0.611004008166E+03    0.26952E-06   -0.13348E-03  3400   0.998E-02    0.413E-02
DAV:   9    -0.611004006645E+03    0.15209E-05   -0.81418E-05  1792   0.353E-02
   1 F= -.61100401E+03 E0= -.61100401E+03  d E =-.485794E-17
the core state eigenenergies are
   1-  1s   -102.5627

       N       E                     dE             d eps       ncg     rms          rms(c)
DAV:  14    -0.614684075512E+03   -0.12356E-04   -0.65252E-04  3080   0.689E-02    0.463E-02
DAV:  15    -0.614684125572E+03   -0.50060E-04   -0.58276E-04  3304   0.649E-02
   1 F= -.61468413E+03 E0= -.61468413E+03  d E =-.174555E-24
```

VASP's list of core levels for the supercell without the hole has it at -102.5627 eV. So the hole adds (-614.684) − (-611.004) + (-102.563) + 0.579 = -105.663 eV to the level's depth.

A hole in O3's 1s shell, on a 2×2×2 mesh. The settings with the hole are below, and then the last cycles without it and with it.

```
ENCUT = 450
LREAL = Auto
NBANDS = 194
ISMEAR = 0
SIGMA = 0.03
METAGGA = R2SCAN
ICORELEVEL = 2
CLNT = 2
CLN = 1
CLL = 0
CLZ = 1
NELECT = 368.0

       N       E                     dE             d eps       ncg     rms          rms(c)
DAV:   8    -0.611075675684E+03   -0.91442E-05   -0.16146E-03  3344   0.110E-01    0.456E-02
DAV:   9    -0.611075674073E+03    0.16111E-05   -0.97686E-05  1816   0.407E-02
   1 F= -.61107567E+03 E0= -.61107567E+03  d E =-.161844E-16
the core state eigenenergies are
   9-  1s   -517.1709

       N       E                     dE             d eps       ncg     rms          rms(c)
DAV:  13    -0.739207675823E+03   -0.53258E-04   -0.84942E-04  3744   0.925E-02    0.425E-02
DAV:  14    -0.739207736194E+03   -0.60371E-04   -0.10140E-04  2032   0.358E-02
   1 F= -.73920774E+03 E0= -.73920774E+03  d E =-.127910E-18
```

VASP's list of core levels for the supercell without the hole has it at -517.1709 eV. So the hole adds (-739.208) − (-611.076) + (-517.171) + 0.579 = -644.723 eV to the level's depth.

A hole in O4's 1s shell, on a 2×2×2 mesh. The settings with the hole are below, and then the last cycles without it and with it.

```
ENCUT = 450
LREAL = Auto
NBANDS = 194
ISMEAR = 0
SIGMA = 0.03
METAGGA = R2SCAN
ICORELEVEL = 2
CLNT = 2
CLN = 1
CLL = 0
CLZ = 1
NELECT = 368.0

       N       E                     dE             d eps       ncg     rms          rms(c)
DAV:   8    -0.611096157272E+03    0.10275E-04   -0.16289E-03  3424   0.111E-01    0.461E-02
DAV:   9    -0.611096143707E+03    0.13565E-04   -0.92089E-05  1800   0.408E-02
   1 F= -.61109614E+03 E0= -.61109614E+03  d E =-.644513E-17
the core state eigenenergies are
   9-  1s   -516.6859

       N       E                     dE             d eps       ncg     rms          rms(c)
DAV:  14    -0.739500252070E+03    0.91532E-04   -0.50698E-04  3424   0.859E-02    0.413E-02
DAV:  15    -0.739500305963E+03   -0.53893E-04   -0.30320E-04  2840   0.516E-02
   1 F= -.73950031E+03 E0= -.73950031E+03  d E =-.102326E-23
```

VASP's list of core levels for the supercell without the hole has it at -516.6859 eV. So the hole adds (-739.500) − (-611.096) + (-516.686) + 0.579 = -644.511 eV to the level's depth.

A hole in O5's 1s shell, on a 2×2×2 mesh. The settings with the hole are below, and then the last cycles without it and with it.

```
ENCUT = 450
LREAL = Auto
NBANDS = 194
ISMEAR = 0
SIGMA = 0.03
METAGGA = R2SCAN
ICORELEVEL = 2
CLNT = 2
CLN = 1
CLL = 0
CLZ = 1
NELECT = 368.0

       N       E                     dE             d eps       ncg     rms          rms(c)
DAV:   8    -0.611070845956E+03    0.15352E-04   -0.20816E-03  3392   0.124E-01    0.522E-02
DAV:   9    -0.611070843000E+03    0.29555E-05   -0.12664E-04  1918   0.481E-02
   1 F= -.61107084E+03 E0= -.61107084E+03  d E =-.264186E-16
the core state eigenenergies are
   9-  1s   -517.2552

       N       E                     dE             d eps       ncg     rms          rms(c)
DAV:  13    -0.738957806501E+03   -0.13222E-03   -0.18254E-03  3432   0.116E-01    0.601E-02
DAV:  14    -0.738957799595E+03    0.69062E-05   -0.40472E-04  3048   0.796E-02
   1 F= -.73895780E+03 E0= -.73895780E+03  d E =-.868101E-24
```

VASP's list of core levels for the supercell without the hole has it at -517.2552 eV. So the hole adds (-738.958) − (-611.071) + (-517.255) + 0.579 = -644.563 eV to the level's depth.

A hole in O6's 1s shell, on a 2×2×2 mesh. The settings with the hole are below, and then the last cycles without it and with it.

```
ENCUT = 450
LREAL = Auto
NBANDS = 194
ISMEAR = 0
SIGMA = 0.03
METAGGA = R2SCAN
ICORELEVEL = 2
CLNT = 2
CLN = 1
CLL = 0
CLZ = 1
NELECT = 368.0

       N       E                     dE             d eps       ncg     rms          rms(c)
DAV:   8    -0.611083396973E+03   -0.19492E-04   -0.15558E-03  3256   0.109E-01    0.436E-02
DAV:   9    -0.611083406651E+03   -0.96787E-05   -0.10444E-04  1848   0.420E-02
   1 F= -.61108341E+03 E0= -.61108341E+03  d E =-.397596E-16
the core state eigenenergies are
   9-  1s   -516.8785

       N       E                     dE             d eps       ncg     rms          rms(c)
DAV:  15    -0.739706227394E+03   -0.80831E-04   -0.36299E-04  3024   0.614E-02    0.392E-02
DAV:  16    -0.739706281633E+03   -0.54239E-04   -0.13229E-04  2008   0.426E-02
   1 F= -.73970628E+03 E0= -.73970628E+03  d E =-.871226E-12
```

VASP's list of core levels for the supercell without the hole has it at -516.8785 eV. So the hole adds (-739.706) − (-611.083) + (-516.879) + 0.579 = -644.922 eV to the level's depth.

A hole in O8's 1s shell, on a 2×2×2 mesh. The settings with the hole are below, and then the last cycles without it and with it.

```
ENCUT = 450
LREAL = Auto
NBANDS = 194
ISMEAR = 0
SIGMA = 0.03
METAGGA = R2SCAN
ICORELEVEL = 2
CLNT = 2
CLN = 1
CLL = 0
CLZ = 1
NELECT = 368.0

       N       E                     dE             d eps       ncg     rms          rms(c)
DAV:   8    -0.611071630689E+03    0.54381E-05   -0.16307E-03  3720   0.118E-01    0.529E-02
DAV:   9    -0.611071611119E+03    0.19570E-04   -0.96817E-05  1904   0.446E-02
   1 F= -.61107161E+03 E0= -.61107161E+03  d E =-.432348E-17
the core state eigenenergies are
   9-  1s   -516.1214

       N       E                     dE             d eps       ncg     rms          rms(c)
DAV:  15    -0.740511420119E+03   -0.65142E-04   -0.28494E-04  2712   0.729E-02    0.344E-02
DAV:  16    -0.740511460306E+03   -0.40188E-04   -0.20130E-04  2104   0.556E-02
   1 F= -.74051146E+03 E0= -.74051146E+03  d E =-.240167E-27
```

VASP's list of core levels for the supercell without the hole has it at -516.1214 eV. So the hole adds (-740.511) − (-611.072) + (-516.121) + 0.579 = -644.982 eV to the level's depth.

A hole in Ti1's 2p shell, on a 2×2×2 mesh. The settings with the hole are below, and then the last cycles without it and with it.

```
ENCUT = 450
LREAL = Auto
NBANDS = 195
ISMEAR = 0
SIGMA = 0.03
NELECT = 370.0
METAGGA = R2SCAN
ICORELEVEL = 2
CLNT = 3
CLN = 2
CLL = 1
CLZ = 1

       N       E                     dE             d eps       ncg     rms          rms(c)
DAV:   7    -0.613496262826E+03    0.13025E-03   -0.69783E-04  4176   0.107E-01    0.532E-02
DAV:   8    -0.613496274779E+03   -0.11952E-04   -0.28176E-04  2608   0.603E-02
   1 F= -.61349627E+03 E0= -.61349627E+03  d E =-.157171E-12
the core state eigenenergies are
  49-  1s  -4906.8228  2s   -544.5248  2p   -452.3856

       N       E                     dE             d eps       ncg     rms          rms(c)
DAV:  14    -0.857013967965E+03   -0.25992E-03   -0.42285E-04  3280   0.679E-02    0.295E-02
DAV:  15    -0.857014026638E+03   -0.58673E-04   -0.35476E-05  1792   0.371E-02
   1 F= -.85701403E+03 E0= -.85701403E+03  d E =-.243118E-14
```

VASP's list of core levels for the supercell without the hole has it at -452.3856 eV. So the hole adds (-857.014) − (-613.496) + (-452.386) + 0.579 = -695.324 eV to the level's depth.

A hole in Se2's 3d shell, on a 2×2×2 mesh. The settings with the hole are below, and then the last cycles without it and with it.

```
ENCUT = 450
LREAL = Auto
NBANDS = 194
ISMEAR = 0
SIGMA = 0.03
METAGGA = R2SCAN
ICORELEVEL = 2
CLNT = 4
CLN = 3
CLL = 2
CLZ = 1
NELECT = 368.0

       N       E                     dE             d eps       ncg     rms          rms(c)
DAV:   8    -0.611096261746E+03    0.14555E-04   -0.13586E-03  3448   0.101E-01    0.414E-02
DAV:   9    -0.611096256635E+03    0.51109E-05   -0.86258E-05  1808   0.367E-02
   1 F= -.61109626E+03 E0= -.61109626E+03  d E =-.260739E-16
the core state eigenenergies are
  53-  1s -12573.5526  2s  -1627.3634  2p  -1435.2759  3s   -219.4768  3p   -158.1631
       3d    -56.3785

       N       E                     dE             d eps       ncg     rms          rms(c)
DAV:  11    -0.655028161699E+03   -0.46359E-04   -0.12803E-03  3872   0.117E-01    0.622E-02
DAV:  12    -0.655028165945E+03   -0.42458E-05   -0.37887E-04  3232   0.639E-02
   1 F= -.65502817E+03 E0= -.65502817E+03  d E =-.658243E-19
```

VASP's list of core levels for the supercell without the hole has it at -56.3785 eV. So the hole adds (-655.028) − (-611.096) + (-56.379) + 0.579 = -99.731 eV to the level's depth.

A hole in Se3's 3d shell, on a 2×2×2 mesh. The settings with the hole are below, and then the last cycles without it and with it.

```
ENCUT = 450
LREAL = Auto
NBANDS = 194
ISMEAR = 0
SIGMA = 0.03
METAGGA = R2SCAN
ICORELEVEL = 2
CLNT = 4
CLN = 3
CLL = 2
CLZ = 1
NELECT = 368.0

       N       E                     dE             d eps       ncg     rms          rms(c)
DAV:   8    -0.611096614601E+03    0.17892E-04   -0.14406E-03  3464   0.104E-01    0.422E-02
DAV:   9    -0.611096607654E+03    0.69475E-05   -0.90866E-05  1816   0.377E-02
   1 F= -.61109661E+03 E0= -.61109661E+03  d E =-.643374E-20
the core state eigenenergies are
  53-  1s -12573.8909  2s  -1627.6926  2p  -1435.6077  3s   -219.7520  3p   -158.4370
       3d    -56.6498

       N       E                     dE             d eps       ncg     rms          rms(c)
DAV:  11    -0.654706276783E+03   -0.34488E-03   -0.17362E-03  3720   0.129E-01    0.614E-02
DAV:  12    -0.654706337389E+03   -0.60605E-04   -0.34299E-04  3096   0.614E-02
   1 F= -.65470634E+03 E0= -.65470634E+03  d E =-.313057E-14
```

VASP's list of core levels for the supercell without the hole has it at -56.6498 eV. So the hole adds (-654.706) − (-611.097) + (-56.650) + 0.579 = -99.680 eV to the level's depth.

| Site | Depth (eV) | Hole taken from | What it adds (eV) | Sum (eV) |
| --- | --- | --- | --- | --- |
| Be1 | 102.388 | Be1 | -105.655 | -3.266 |
| Be2 | 103.082 | Be2 | -105.663 | -2.582 |
| O1 | 517.242 | O6 | -644.922 | -127.680 |
| O2 | 517.555 | O3 | -644.723 | -127.168 |
| O3 | 517.584 | O3 | -644.723 | -127.140 |
| O4 | 517.105 | O4 | -644.511 | -127.405 |
| O5 | 517.676 | O5 | -644.563 | -126.887 |
| O6 | 517.283 | O6 | -644.922 | -127.639 |
| O7 | 517.175 | O4 | -644.511 | -127.335 |
| O8 | 516.524 | O8 | -644.982 | -128.458 |
| O9 | 517.185 | O4 | -644.511 | -127.326 |
| O10 | 517.385 | O6 | -644.922 | -127.537 |
| Ti1 | 452.999 | Ti1 | -695.324 | -242.325 |
| Se1 | 57.011 | Se2 | -99.731 | -42.720 |
| Se2 | 56.893 | Se2 | -99.731 | -42.838 |
| Se3 | 57.171 | Se3 | -99.680 | -42.509 |

### TiSe2O6, a competing phase

Within 0.02 Å its space group is P21/c, and its cell of 18 atoms has these vectors in Å, which fix x, y and z: a₁ = (-4.7270, 0.0000, -0.0033); a₂ = (2.2996, 0.0000, -6.3112); a₃ = (0.0000, -8.2829, 0.0000). Each atom's number in VASP's tables for this cell (a supercell has its own), its site and its fractional coordinates are:

(This output is printed above, under “NMR shieldings of TiBe2Se3O10, polymorph S1”.)

(This table is printed above, under “NMR shieldings of TiBe2Se3O10, polymorph S1”.)

The ground state in r²SCAN, on a 5×4×3 mesh, where the highest filled level is at 1.8300 and the lowest empty one at 4.7497 eV. Its core levels, by atom, are:

```
       N       E                     dE             d eps       ncg     rms          rms(c)
DAV:   8    -0.189359972258E+03   -0.32702E-06   -0.24646E-06  3080   0.207E-02
   1 F= -.18935997E+03 E0= -.18935997E+03  d E =-.217573E-47

the core state eigenenergies are
   1-  1s   -515.5489
   2-  1s   -515.5489
   3-  1s   -515.5489
   4-  1s   -515.5489
   5-  1s   -515.5309
   6-  1s   -515.5309
   7-  1s   -515.6451
   8-  1s   -515.6451
   9-  1s   -515.6451
  10-  1s   -515.6451
  11-  1s   -515.5309
  12-  1s   -515.5309
  13-  1s  -4906.4160  2s   -544.2420  2p   -452.0941
  14-  1s  -4906.4160  2s   -544.2420  2p   -452.0941
  15-  1s -12572.4614  2s  -1626.2614  2p  -1434.1754  3s   -218.3545  3p   -157.0400
       3d    -55.2531
  16-  1s -12572.4614  2s  -1626.2614  2p  -1434.1754  3s   -218.3545  3p   -157.0400
       3d    -55.2531
  17-  1s -12572.4614  2s  -1626.2614  2p  -1434.1754  3s   -218.3545  3p   -157.0400
       3d    -55.2531
  18-  1s -12572.4614  2s  -1626.2614  2p  -1434.1754  3s   -218.3545  3p   -157.0400
       3d    -55.2531
```

The ground state in LAK, on a 5×4×3 mesh, where the highest filled level is at 1.9595 and the lowest empty one at 4.9677 eV. Its core levels, by atom, are:

```
       N       E                     dE             d eps       ncg     rms          rms(c)
DAV:   9    -0.346385453258E+02   -0.14174E-05   -0.31386E-06  3024   0.325E-02
   1 F= -.34638545E+02 E0= -.34638545E+02  d E =-.520716E-45

the core state eigenenergies are
   1-  1s   -516.1423
   2-  1s   -516.1423
   3-  1s   -516.1423
   4-  1s   -516.1423
   5-  1s   -516.1321
   6-  1s   -516.1321
   7-  1s   -516.2368
   8-  1s   -516.2368
   9-  1s   -516.2368
  10-  1s   -516.2368
  11-  1s   -516.1321
  12-  1s   -516.1321
  13-  1s  -4914.6668  2s   -548.1202  2p   -456.3184
  14-  1s  -4914.6668  2s   -548.1202  2p   -456.3184
  15-  1s -12586.6688  2s  -1633.4752  2p  -1442.2006  3s   -221.7738  3p   -160.1583
       3d    -57.6055
  16-  1s -12586.6688  2s  -1633.4752  2p  -1442.2007  3s   -221.7739  3p   -160.1584
       3d    -57.6054
  17-  1s -12586.6688  2s  -1633.4752  2p  -1442.2007  3s   -221.7739  3p   -160.1584
       3d    -57.6054
  18-  1s -12586.6688  2s  -1633.4752  2p  -1442.2006  3s   -221.7738  3p   -160.1583
       3d    -57.6055
```

A level's depth is the highest filled level less its own energy:

| Site | Shell | Depth in r²SCAN (eV) | Depth in LAK (eV) |
| --- | --- | --- | --- |
| O1 | 1s | 517.379 | 518.102 |
| O2 | 1s | 517.361 | 518.092 |
| O3 | 1s | 517.475 | 518.196 |
| Ti1 | 2p | 453.924 | 458.278 |
| Se1 | 3d | 57.083 | 59.565 |

Its holes are made in a supercell of 54 atoms, in which a hole's images lie at least 9.4 Å away. The electron leaves the cell, whose charge a uniform background cancels.

The charge's images are screened by the electrons' permittivity, which r²SCAN gives, for independent particles and at zero frequency, as:

```
  frequency dependent      REAL DIELECTRIC FUNCTION (independent particle, no local field effects) density-density
     E(ev)        X           Y           Z          XY          YZ          ZX
  --------------------------------------------------------------------------------------------------------------
    0.000000    4.856993    4.958404    4.352961    0.000000    0.000000    0.383390
```

With it, Ewald's sum for a point charge in this supercell gives 0.485 eV, which the images have taken off the hole's energy and is added back.

A hole in O1's 1s shell, on a 2×2×2 mesh. The settings with the hole are below, and then the last cycles without it and with it.

```
ENCUT = 450
LREAL = Auto
NBANDS = 183
ISMEAR = 0
SIGMA = 0.03
METAGGA = R2SCAN
ICORELEVEL = 2
CLNT = 1
CLN = 1
CLL = 0
CLZ = 1
NELECT = 348.0

       N       E                     dE             d eps       ncg     rms          rms(c)
DAV:   6    -0.552673924155E+03   -0.99369E-04   -0.17910E-03  4024   0.137E-01    0.656E-02
DAV:   7    -0.552673872292E+03    0.51863E-04   -0.20289E-04  2416   0.545E-02
   1 F= -.55267387E+03 E0= -.55267387E+03  d E =-.100333E-23
the core state eigenenergies are
   1-  1s   -516.5707

       N       E                     dE             d eps       ncg     rms          rms(c)
DAV:  13    -0.681768701857E+03   -0.93611E-04   -0.36285E-04  2992   0.800E-02    0.317E-02
DAV:  14    -0.681768741479E+03   -0.39622E-04   -0.10551E-04  2096   0.357E-02
   1 F= -.68176874E+03 E0= -.68176874E+03  d E =-.657971E-19
```

VASP's list of core levels for the supercell without the hole has it at -516.5707 eV. So the hole adds (-681.769) − (-552.674) + (-516.571) + 0.485 = -645.181 eV to the level's depth.

A hole in Ti1's 2p shell, on a 2×2×2 mesh. The settings with the hole are below, and then the last cycles without it and with it.

```
ENCUT = 450
LREAL = Auto
NBANDS = 184
ISMEAR = 0
SIGMA = 0.03
NELECT = 350.0
METAGGA = R2SCAN
ICORELEVEL = 2
CLNT = 2
CLN = 2
CLL = 1
CLZ = 1

       N       E                     dE             d eps       ncg     rms          rms(c)
DAV:   7    -0.555058821603E+03   -0.11994E-03   -0.13477E-03  4792   0.139E-01    0.560E-02
DAV:   8    -0.555058812819E+03    0.87836E-05   -0.16616E-04  2368   0.661E-02
   1 F= -.55505881E+03 E0= -.55505881E+03  d E =-.918059E-49
the core state eigenenergies are
  37-  1s  -4907.2031  2s   -545.0547  2p   -452.9038

       N       E                     dE             d eps       ncg     rms          rms(c)
DAV:  14    -0.798431834204E+03    0.65566E-04   -0.26546E-04  3016   0.786E-02    0.500E-02
DAV:  15    -0.798431809228E+03    0.24976E-04   -0.40160E-04  3112   0.735E-02
   1 F= -.79843181E+03 E0= -.79843181E+03  d E =-.395097E-19
```

VASP's list of core levels for the supercell without the hole has it at -452.9038 eV. So the hole adds (-798.432) − (-555.059) + (-452.904) + 0.485 = -695.792 eV to the level's depth.

A hole in Se1's 3d shell, on a 2×2×2 mesh. The settings with the hole are below, and then the last cycles without it and with it.

```
ENCUT = 450
LREAL = Auto
NBANDS = 183
ISMEAR = 0
SIGMA = 0.03
METAGGA = R2SCAN
ICORELEVEL = 2
CLNT = 3
CLN = 3
CLL = 2
CLZ = 1
NELECT = 348.0

       N       E                     dE             d eps       ncg     rms          rms(c)
DAV:   7    -0.552685156748E+03    0.62242E-04   -0.17242E-04  2096   0.485E-02    0.402E-02
DAV:   8    -0.552685191136E+03   -0.34388E-04   -0.20578E-04  2368   0.434E-02
   1 F= -.55268519E+03 E0= -.55268519E+03  d E =-.203201E-22
the core state eigenenergies are
  43-  1s -12573.3657  2s  -1627.1674  2p  -1435.0812  3s   -219.2646  3p   -157.9503
       3d    -56.1638

       N       E                     dE             d eps       ncg     rms          rms(c)
DAV:  11    -0.596969579494E+03    0.16470E-04   -0.68094E-04  3416   0.745E-02    0.473E-02
DAV:  12    -0.596969582894E+03   -0.34002E-05   -0.94981E-05  1832   0.345E-02
   1 F= -.59696958E+03 E0= -.59696958E+03  d E =-.249996E-15
```

VASP's list of core levels for the supercell without the hole has it at -56.1638 eV. So the hole adds (-596.970) − (-552.685) + (-56.164) + 0.485 = -99.963 eV to the level's depth.

| Site | Depth (eV) | Hole taken from | What it adds (eV) | Sum (eV) |
| --- | --- | --- | --- | --- |
| O1 | 517.379 | O1 | -645.181 | -127.802 |
| O2 | 517.361 | O1 | -645.181 | -127.820 |
| O3 | 517.475 | O1 | -645.181 | -127.706 |
| Ti1 | 453.924 | Ti1 | -695.792 | -241.868 |
| Se1 | 57.083 | Se1 | -99.963 | -42.880 |

### BeSeO3, a competing phase

Within 0.02 Å its space group is Pbca, and its cell of 40 atoms has these vectors in Å, which fix x, y and z: a₁ = (6.7462, 0.0000, 0.0000); a₂ = (0.0000, 6.7729, 0.0000); a₃ = (0.0000, 0.0000, 10.2628). Each atom's number in VASP's tables for this cell (a supercell has its own), its site and its fractional coordinates are:

(This output is printed above, under “NMR shieldings of TiBe2Se3O10, polymorph S1”.)

(This table is printed above, under “NMR shieldings of TiBe2Se3O10, polymorph S1”.)

The ground state in r²SCAN, on a 4×4×3 mesh, where the highest filled level is at 1.7550 and the lowest empty one at 6.7414 eV. Its core levels, by atom, are:

```
       N       E                     dE             d eps       ncg     rms          rms(c)
DAV:   7    -0.358502210134E+03   -0.21444E-05   -0.85382E-06  3544   0.217E-02
   1 F= -.35850221E+03 E0= -.35850221E+03  d E =-.141383E-21

the core state eigenenergies are
   1-  1s   -101.3294
   2-  1s   -101.3294
   3-  1s   -101.3294
   4-  1s   -101.3294
   5-  1s   -101.3294
   6-  1s   -101.3294
   7-  1s   -101.3294
   8-  1s   -101.3294
   9-  1s   -515.3436
  10-  1s   -515.3436
  11-  1s   -515.3436
  12-  1s   -515.3436
  13-  1s   -515.3436
  14-  1s   -515.3436
  15-  1s   -515.3436
  16-  1s   -515.3436
  17-  1s   -515.7632
  18-  1s   -515.7632
  19-  1s   -515.7632
  20-  1s   -515.7632
  21-  1s   -515.7632
  22-  1s   -515.7632
  23-  1s   -515.7632
  24-  1s   -515.7632
  25-  1s   -515.5177
  26-  1s   -515.5177
  27-  1s   -515.5177
  28-  1s   -515.5177
  29-  1s   -515.5177
  30-  1s   -515.5177
  31-  1s   -515.5177
  32-  1s   -515.5177
  33-  1s -12572.4664  2s  -1626.2688  2p  -1434.1826  3s   -218.3659  3p   -157.0517
       3d    -55.2652
  34-  1s -12572.4663  2s  -1626.2688  2p  -1434.1826  3s   -218.3659  3p   -157.0517
       3d    -55.2652
  35-  1s -12572.4664  2s  -1626.2688  2p  -1434.1826  3s   -218.3659  3p   -157.0517
       3d    -55.2652
  36-  1s -12572.4663  2s  -1626.2688  2p  -1434.1826  3s   -218.3659  3p   -157.0517
       3d    -55.2652
  37-  1s -12572.4663  2s  -1626.2688  2p  -1434.1826  3s   -218.3659  3p   -157.0517
       3d    -55.2652
  38-  1s -12572.4664  2s  -1626.2688  2p  -1434.1826  3s   -218.3659  3p   -157.0517
       3d    -55.2652
  39-  1s -12572.4663  2s  -1626.2688  2p  -1434.1826  3s   -218.3659  3p   -157.0517
       3d    -55.2652
  40-  1s -12572.4664  2s  -1626.2688  2p  -1434.1826  3s   -218.3659  3p   -157.0517
       3d    -55.2652
```

The ground state in LAK, on a 4×4×3 mesh, where the highest filled level is at 1.8516 and the lowest empty one at 7.0526 eV. Its core levels, by atom, are:

```
       N       E                     dE             d eps       ncg     rms          rms(c)
DAV:   8    -0.939303538250E+02   -0.48114E-05   -0.75908E-06  3400   0.176E-02
   1 F= -.93930354E+02 E0= -.93930354E+02  d E =-.594086E-26

the core state eigenenergies are
   1-  1s   -101.1535
   2-  1s   -101.1534
   3-  1s   -101.1535
   4-  1s   -101.1534
   5-  1s   -101.1534
   6-  1s   -101.1535
   7-  1s   -101.1534
   8-  1s   -101.1535
   9-  1s   -515.9507
  10-  1s   -515.9507
  11-  1s   -515.9507
  12-  1s   -515.9507
  13-  1s   -515.9507
  14-  1s   -515.9507
  15-  1s   -515.9507
  16-  1s   -515.9507
  17-  1s   -516.3888
  18-  1s   -516.3888
  19-  1s   -516.3888
  20-  1s   -516.3888
  21-  1s   -516.3888
  22-  1s   -516.3888
  23-  1s   -516.3888
  24-  1s   -516.3888
  25-  1s   -516.1358
  26-  1s   -516.1358
  27-  1s   -516.1358
  28-  1s   -516.1358
  29-  1s   -516.1358
  30-  1s   -516.1358
  31-  1s   -516.1358
  32-  1s   -516.1358
  33-  1s -12586.6708  2s  -1633.4820  2p  -1442.2068  3s   -221.7888  3p   -160.1739
       3d    -57.6224
  34-  1s -12586.6707  2s  -1633.4819  2p  -1442.2068  3s   -221.7888  3p   -160.1738
       3d    -57.6224
  35-  1s -12586.6708  2s  -1633.4820  2p  -1442.2068  3s   -221.7888  3p   -160.1739
       3d    -57.6224
  36-  1s -12586.6707  2s  -1633.4819  2p  -1442.2068  3s   -221.7888  3p   -160.1738
       3d    -57.6224
  37-  1s -12586.6707  2s  -1633.4819  2p  -1442.2068  3s   -221.7888  3p   -160.1738
       3d    -57.6224
  38-  1s -12586.6708  2s  -1633.4820  2p  -1442.2068  3s   -221.7888  3p   -160.1739
       3d    -57.6224
  39-  1s -12586.6707  2s  -1633.4819  2p  -1442.2068  3s   -221.7888  3p   -160.1738
       3d    -57.6224
  40-  1s -12586.6708  2s  -1633.4820  2p  -1442.2068  3s   -221.7888  3p   -160.1739
       3d    -57.6224
```

A level's depth is the highest filled level less its own energy:

| Site | Shell | Depth in r²SCAN (eV) | Depth in LAK (eV) |
| --- | --- | --- | --- |
| Be1 | 1s | 103.084 | 103.005 |
| O1 | 1s | 517.099 | 517.802 |
| O2 | 1s | 517.518 | 518.240 |
| O3 | 1s | 517.273 | 517.987 |
| Se1 | 3d | 57.020 | 59.474 |

Its holes are made in a supercell of 80 atoms, in which a hole's images lie at least 9.6 Å away. The electron leaves the cell, whose charge a uniform background cancels.

The charge's images are screened by the electrons' permittivity, which r²SCAN gives, for independent particles and at zero frequency, as:

```
  frequency dependent      REAL DIELECTRIC FUNCTION (independent particle, no local field effects) density-density
     E(ev)        X           Y           Z          XY          YZ          ZX
  --------------------------------------------------------------------------------------------------------------
    0.000000    3.185949    3.550814    3.812533   -0.000000    0.000000    0.000000
```

With it, Ewald's sum for a point charge in this supercell gives 0.601 eV, which the images have taken off the hole's energy and is added back.

A hole in Be1's 1s shell, on a 2×2×2 mesh. The settings with the hole are below, and then the last cycles without it and with it.

```
ENCUT = 450
LREAL = Auto
NBANDS = 220
ISMEAR = 0
SIGMA = 0.03
METAGGA = R2SCAN
ICORELEVEL = 2
CLNT = 1
CLN = 1
CLL = 0
CLZ = 1
NELECT = 416.0

       N       E                     dE             d eps       ncg     rms          rms(c)
DAV:   5    -0.716798480751E+03   -0.13790E-03   -0.26379E-03  3968   0.141E-01    0.710E-02
DAV:   6    -0.716798458157E+03    0.22594E-04   -0.25493E-04  2384   0.422E-02
   1 F= -.71679846E+03 E0= -.71679846E+03  d E =-.259541E-21
the core state eigenenergies are
   1-  1s   -101.7289

       N       E                     dE             d eps       ncg     rms          rms(c)
DAV:  13    -0.721271396292E+03   -0.23598E-04   -0.99964E-04  3592   0.960E-02    0.602E-02
DAV:  14    -0.721271396251E+03    0.41247E-07   -0.20304E-04  2480   0.480E-02
   1 F= -.72127140E+03 E0= -.72127140E+03  d E =-.106521E-14
```

VASP's list of core levels for the supercell without the hole has it at -101.7289 eV. So the hole adds (-721.271) − (-716.798) + (-101.729) + 0.601 = -105.601 eV to the level's depth.

A hole in O1's 1s shell, on a 2×2×2 mesh. The settings with the hole are below, and then the last cycles without it and with it.

```
ENCUT = 450
LREAL = Auto
NBANDS = 220
ISMEAR = 0
SIGMA = 0.03
METAGGA = R2SCAN
ICORELEVEL = 2
CLNT = 2
CLN = 1
CLL = 0
CLZ = 1
NELECT = 416.0

       N       E                     dE             d eps       ncg     rms          rms(c)
DAV:   6    -0.716876996619E+03    0.10840E-03   -0.37916E-04  3632   0.841E-02    0.483E-02
DAV:   7    -0.716877047262E+03   -0.50643E-04   -0.24186E-04  2880   0.502E-02
   1 F= -.71687705E+03 E0= -.71687705E+03  d E =-.129706E-22
the core state eigenenergies are
  17-  1s   -515.8735

       N       E                     dE             d eps       ncg     rms          rms(c)
DAV:  13    -0.846092048270E+03   -0.56329E-04   -0.13041E-03  3832   0.918E-02    0.386E-02
DAV:  14    -0.846092077552E+03   -0.29282E-04   -0.80433E-05  2192   0.413E-02
   1 F= -.84609208E+03 E0= -.84609208E+03  d E =-.564138E-20
```

VASP's list of core levels for the supercell without the hole has it at -515.8735 eV. So the hole adds (-846.092) − (-716.877) + (-515.874) + 0.601 = -644.487 eV to the level's depth.

A hole in O2's 1s shell, on a 2×2×2 mesh. The settings with the hole are below, and then the last cycles without it and with it.

```
ENCUT = 450
LREAL = Auto
NBANDS = 220
ISMEAR = 0
SIGMA = 0.03
METAGGA = R2SCAN
ICORELEVEL = 2
CLNT = 2
CLN = 1
CLL = 0
CLZ = 1
NELECT = 416.0

       N       E                     dE             d eps       ncg     rms          rms(c)
DAV:   6    -0.716864984411E+03    0.10017E-03   -0.30054E-04  2976   0.773E-02    0.464E-02
DAV:   7    -0.716865044018E+03   -0.59607E-04   -0.29155E-04  3144   0.497E-02
   1 F= -.71686504E+03 E0= -.71686504E+03  d E =-.381587E-25
the core state eigenenergies are
  17-  1s   -516.2853

       N       E                     dE             d eps       ncg     rms          rms(c)
DAV:  13    -0.845621742272E+03    0.76994E-04   -0.81179E-04  3872   0.976E-02    0.469E-02
DAV:  14    -0.845621750057E+03   -0.77845E-05   -0.91766E-05  2240   0.273E-02
   1 F= -.84562175E+03 E0= -.84562175E+03  d E =-.709455E-18
```

VASP's list of core levels for the supercell without the hole has it at -516.2853 eV. So the hole adds (-845.622) − (-716.865) + (-516.285) + 0.601 = -644.441 eV to the level's depth.

A hole in Se1's 3d shell, on a 2×2×2 mesh. The settings with the hole are below, and then the last cycles without it and with it.

```
ENCUT = 450
LREAL = Auto
NBANDS = 220
ISMEAR = 0
SIGMA = 0.03
METAGGA = R2SCAN
ICORELEVEL = 2
CLNT = 3
CLN = 3
CLL = 2
CLZ = 1
NELECT = 416.0

       N       E                     dE             d eps       ncg     rms          rms(c)
DAV:   5    -0.716892458635E+03   -0.14488E-03   -0.25642E-03  3924   0.139E-01    0.709E-02
DAV:   6    -0.716892437771E+03    0.20863E-04   -0.27841E-04  2384   0.425E-02
   1 F= -.71689244E+03 E0= -.71689244E+03  d E =-.379958E-21
the core state eigenenergies are
  65-  1s -12572.8683  2s  -1626.6717  2p  -1434.5854  3s   -218.7719  3p   -157.4578
       3d    -55.6717

       N       E                     dE             d eps       ncg     rms          rms(c)
DAV:  11    -0.761368826427E+03    0.19636E-03   -0.13760E-03  3928   0.104E-01    0.456E-02
DAV:  12    -0.761368785810E+03    0.40618E-04   -0.19544E-04  2376   0.551E-02
   1 F= -.76136879E+03 E0= -.76136879E+03  d E =-.572144E-24
```

VASP's list of core levels for the supercell without the hole has it at -55.6717 eV. So the hole adds (-761.369) − (-716.892) + (-55.672) + 0.601 = -99.547 eV to the level's depth.

| Site | Depth (eV) | Hole taken from | What it adds (eV) | Sum (eV) |
| --- | --- | --- | --- | --- |
| Be1 | 103.084 | Be1 | -105.601 | -2.516 |
| O1 | 517.099 | O1 | -644.487 | -127.389 |
| O2 | 517.518 | O2 | -644.441 | -126.923 |
| O3 | 517.273 | O1 | -644.487 | -127.215 |
| Se1 | 57.020 | Se1 | -99.547 | -42.527 |

### BeO, a competing phase

Within 0.02 Å its space group is P63mc, and its cell of 4 atoms has these vectors in Å, which fix x, y and z: a₁ = (2.6907, 0.0000, 0.0000); a₂ = (-1.3454, 2.3302, 0.0000); a₃ = (0.0000, 0.0000, 4.3698). Each atom's number in VASP's tables for this cell (a supercell has its own), its site and its fractional coordinates are:

```
  1 Be1   0.33333 0.66667 0.49982
  2 Be1   0.66667 0.33333 0.99982
  3 O1    0.33333 0.66667 0.87768
  4 O1    0.66667 0.33333 0.37768
```

| Site | Atoms in the cell | Neighbours (within 1.2 times either atom's nearest, as they are or scaled by covalent radii, with no atom but hydrogen between; a cation among anions lists only those) |
| --- | --- | --- |
| Be1 | 2 | 4 O at 1.64–1.65 Å |
| O1 | 2 | 4 Be at 1.64–1.65 Å |

The ground state in r²SCAN, on a 10×10×5 mesh, where the highest filled level is at 3.2971 and the lowest empty one at 11.8610 eV. Its core levels, by atom, are:

```
       N       E                     dE             d eps       ncg     rms          rms(c)
DAV:   8    -0.324648468916E+02    0.28579E-06   -0.18039E-07   968   0.503E-03
   1 F= -.32464847E+02 E0= -.32464847E+02  d E =-.122971E-21

the core state eigenenergies are
   1-  1s    -98.6971
   2-  1s    -98.6970
   3-  1s   -512.8367
   4-  1s   -512.8367
```

The ground state in LAK, on a 10×10×5 mesh, where the highest filled level is at 3.3826 and the lowest empty one at 12.4206 eV. Its core levels, by atom, are:

```
       N       E                     dE             d eps       ncg     rms          rms(c)
DAV:   9    -0.295704004728E+02   -0.49294E-06   -0.11663E-07   952   0.799E-03
   1 F= -.29570400E+02 E0= -.29570400E+02  d E =-.241102E-31

the core state eigenenergies are
   1-  1s    -98.4825
   2-  1s    -98.4824
   3-  1s   -513.3902
   4-  1s   -513.3901
```

A level's depth is the highest filled level less its own energy:

| Site | Shell | Depth in r²SCAN (eV) | Depth in LAK (eV) |
| --- | --- | --- | --- |
| Be1 | 1s | 101.994 | 101.865 |
| O1 | 1s | 516.134 | 516.773 |

Its holes are made in a supercell of 64 atoms, in which a hole's images lie at least 8.4 Å away. The electron leaves the cell, whose charge a uniform background cancels.

The charge's images are screened by the electrons' permittivity, which r²SCAN gives, for independent particles and at zero frequency, as:

```
  frequency dependent      REAL DIELECTRIC FUNCTION (independent particle, no local field effects) density-density
     E(ev)        X           Y           Z
  ------------------------------------------------
    0.000000    2.882284    2.882284    2.930504
```

Only the diagonal is shown and used.

With it, Ewald's sum for a point charge in this supercell gives 0.944 eV, which the images have taken off the hole's energy and is added back.

A hole in Be1's 1s shell, on a 3×3×3 mesh. The settings with the hole are below, and then the last cycles without it and with it.

```
ENCUT = 450
LREAL = Auto
NBANDS = 138
ISMEAR = 0
SIGMA = 0.03
METAGGA = R2SCAN
ICORELEVEL = 2
CLNT = 1
CLN = 1
CLL = 0
CLZ = 1
NELECT = 256.0

       N       E                     dE             d eps       ncg     rms          rms(c)
DAV:   6    -0.521566381615E+03    0.27269E-03   -0.20758E-03  3008   0.154E-01    0.154E-02
DAV:   7    -0.521566385214E+03   -0.35985E-05   -0.42467E-05  1652   0.268E-02
   1 F= -.52156639E+03 E0= -.52156639E+03  d E =-.522471E-12
the core state eigenenergies are
   1-  1s    -98.7276

       N       E                     dE             d eps       ncg     rms          rms(c)
DAV:  11    -0.529076730542E+03   -0.33602E-04   -0.14372E-03  2784   0.118E-01    0.489E-02
DAV:  12    -0.529076740309E+03   -0.97669E-05   -0.18383E-04  1968   0.636E-02
   1 F= -.52907674E+03 E0= -.52907674E+03  d E =-.283046E-13
```

VASP's list of core levels for the supercell without the hole has it at -98.7276 eV. So the hole adds (-529.077) − (-521.566) + (-98.728) + 0.944 = -105.294 eV to the level's depth.

A hole in O1's 1s shell, on a 3×3×3 mesh. The settings with the hole are below, and then the last cycles without it and with it.

```
ENCUT = 450
LREAL = Auto
NBANDS = 138
ISMEAR = 0
SIGMA = 0.03
METAGGA = R2SCAN
ICORELEVEL = 2
CLNT = 2
CLN = 1
CLL = 0
CLZ = 1
NELECT = 256.0

       N       E                     dE             d eps       ncg     rms          rms(c)
DAV:   8    -0.521624741517E+03    0.15051E-03   -0.44992E-04  2656   0.726E-02    0.954E-02
DAV:   9    -0.521624741368E+03    0.14912E-06   -0.34560E-05  1680   0.260E-02
   1 F= -.52162474E+03 E0= -.52162474E+03  d E =-.219903E-13
the core state eigenenergies are
  33-  1s   -512.9354

       N       E                     dE             d eps       ncg     rms          rms(c)
DAV:  13    -0.653201282762E+03    0.17354E-03   -0.11363E-03  2808   0.160E-01    0.270E-02
DAV:  14    -0.653201305822E+03   -0.23060E-04   -0.37259E-04  2560   0.690E-02
   1 F= -.65320131E+03 E0= -.65320131E+03  d E =-.686301E-11
```

VASP's list of core levels for the supercell without the hole has it at -512.9354 eV. So the hole adds (-653.201) − (-521.625) + (-512.935) + 0.944 = -643.568 eV to the level's depth.

| Site | Depth (eV) | Hole taken from | What it adds (eV) | Sum (eV) |
| --- | --- | --- | --- | --- |
| Be1 | 101.994 | Be1 | -105.294 | -3.300 |
| O1 | 516.134 | O1 | -643.568 | -127.434 |

### Shifts

The mean of Be's sums in BeSeO3, weighted by atoms, is -2.516 eV. So Be1's line lies at -3.266 − (-2.516) = -0.75 eV from it. The column without the hole is the same difference of the depths alone, and the error bar is how much that changes in LAK.

| Element | Reference | Mean of its sums (eV) |
| --- | --- | --- |
| Be | BeSeO3 | -2.516 |
| O | TiSe2O6 | -127.776 |
| Ti | TiSe2O6 | -241.868 |
| Se | TiSe2O6 | -42.880 |

| Line | Phase | Site | Atoms | Reference | Shift (eV) | That shell's level, without the hole (eV) | Own hole |
| --- | --- | --- | --- | --- | --- | --- | --- |
| Be 1s | S1 | Be1 | 1 | BeSeO3 | -0.75 ± 0.01 | -0.70 | yes |
| Be 1s | S1 | Be2 | 1 | BeSeO3 | -0.07 ± 0.04 | +0.00 | yes |
| Be 1s | BeO | Be1 | 2 | BeSeO3 | -0.78 ± 0.05 | -1.09 | yes |
| O 1s | S1 | O1 | 1 | TiSe2O6 | +0.10 ± 0.03 | -0.16 | no |
| O 1s | S1 | O2 | 1 | TiSe2O6 | +0.61 ± <0.01 | +0.15 | no |
| O 1s | S1 | O3 | 1 | TiSe2O6 | +0.64 ± <0.01 | +0.18 | yes |
| O 1s | S1 | O4 | 1 | TiSe2O6 | +0.37 ± <0.01 | -0.30 | yes |
| O 1s | S1 | O5 | 1 | TiSe2O6 | +0.89 ± 0.02 | +0.27 | yes |
| O 1s | S1 | O6 | 1 | TiSe2O6 | +0.14 ± <0.01 | -0.12 | yes |
| O 1s | S1 | O7 | 1 | TiSe2O6 | +0.44 ± 0.03 | -0.23 | no |
| O 1s | S1 | O8 | 1 | TiSe2O6 | -0.68 ± 0.03 | -0.88 | yes |
| O 1s | S1 | O9 | 1 | TiSe2O6 | +0.45 ± 0.02 | -0.22 | no |
| O 1s | S1 | O10 | 1 | TiSe2O6 | +0.24 ± 0.01 | -0.02 | no |
| O 1s | TiSe2O6 | O1 | 4 | TiSe2O6 | -0.03 ± <0.01 | -0.03 | yes |
| O 1s | TiSe2O6 | O2 | 4 | TiSe2O6 | -0.04 ± 0.01 | -0.04 | no |
| O 1s | TiSe2O6 | O3 | 4 | TiSe2O6 | +0.07 ± <0.01 | +0.07 | no |
| O 1s | BeSeO3 | O1 | 8 | TiSe2O6 | +0.39 ± 0.02 | -0.31 | yes |
| O 1s | BeSeO3 | O2 | 8 | TiSe2O6 | +0.85 ± <0.01 | +0.11 | yes |
| O 1s | BeSeO3 | O3 | 8 | TiSe2O6 | +0.56 ± 0.01 | -0.13 | no |
| O 1s | BeO | O1 | 2 | TiSe2O6 | +0.34 ± 0.09 | -1.27 | yes |
| Ti 2p | S1 | Ti1 | 1 | TiSe2O6 | -0.46 ± 0.05 | -0.93 | yes |
| Se 3d | S1 | Se1 | 1 | TiSe2O6 | +0.16 ± 0.01 | -0.07 | no |
| Se 3d | S1 | Se2 | 1 | TiSe2O6 | +0.04 ± <0.01 | -0.19 | yes |
| Se 3d | S1 | Se3 | 1 | TiSe2O6 | +0.37 ± <0.01 | +0.09 | yes |
| Se 3d | BeSeO3 | Se1 | 8 | TiSe2O6 | +0.35 ± 0.03 | -0.06 | yes |

The spacing of two elements' lines needs no valence top, and no correction for images while both holes stay compact, so its change from a competing phase is the surer mark. Its error bar is how much the same change, taken from the depths alone, differs in LAK.

| Lines | Phase | Competing phase | Difference of the mean sums (eV) | The same in the competing phase (eV) | Change (eV) |
| --- | --- | --- | --- | --- | --- |
| O 1s − Be 1s | S1 | BeSeO3 | -124.534 | -124.659 | +0.13 ± 0.01 |
| O 1s − Be 1s | S1 | BeO | -124.534 | -124.134 | -0.40 ± 0.01 |
| Se 3d − Be 1s | S1 | BeSeO3 | -39.765 | -40.010 | +0.25 ± <0.01 |
| Ti 2p − O 1s | S1 | TiSe2O6 | -114.867 | -114.092 | -0.78 ± 0.05 |
| Se 3d − O 1s | S1 | TiSe2O6 | 84.769 | 84.896 | -0.13 ± <0.01 |
| Se 3d − O 1s | S1 | BeSeO3 | 84.769 | 84.649 | +0.12 ± 0.01 |
| Se 3d − Ti 2p | S1 | TiSe2O6 | 199.636 | 198.988 | +0.65 ± 0.04 |

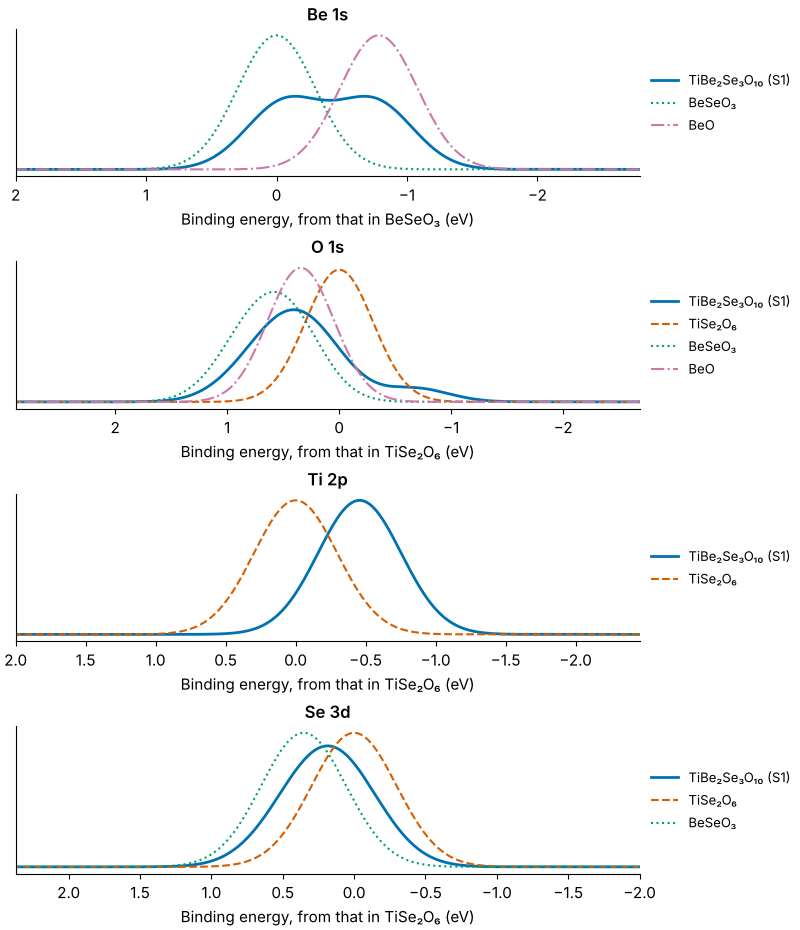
The core-level photoemission lines of TiBe2Se3O10 (S1) and of its competing phases, with a core hole, in r²SCAN. Each crystal's energies are counted from its own valence top, or Fermi level if it has no gap, so unless both are metals, an offset between two crystals' lines includes the difference between those zeros. Each panel's zero is the mean line of the phase that its axis names. Lines are drawn 0.7 eV wide, without spin–orbit partners or satellites.


Each is the whole time from the start to the converged result. Like runs can differ several times over from one machine to another.

```
```

## Valence photoemission of TiBe2Se3O10, polymorph S1

An X-ray ejects a valence electron from close to a nucleus, where its orbital is much as in the free atom. So the spectrum is the density of filled states, with each element's s, p, d and f parts weighted by that atomic shell's cross-section: I(E) = Σ (σ/s) × D(E), with s the share that is explained below. The weights fall at different rates as the photons harden, so two photon energies tell the orbitals apart.

The states are from r²SCAN, at a cutoff of 500 eV, on the structure that r²SCAN+rVV10 relaxed, and are repeated in LAK, a meta-GGA of another design, for an error bar. Their energies are Kohn–Sham levels, which put localised bands at too small a binding energy. Spin–orbit splitting, satellites, lifetimes and the angle of emission are left out. Spectra are broadened to 0.6 eV at half height.

A cross-section is for a whole electron, while D(E) counts only the part of each state that lies inside the atoms' spheres. So each cross-section is divided by the share of the free atom's orbital that lies inside the same sphere. That is rough where the share is small, as for a cation's empty outer shells.

Nothing bound by more than 34 eV is shown. That limit cuts through these bands, whose peaks may be missing or too low: Ti p in TiSe2O6.

Polymorph S1 has the space group P1 and 16 atoms in its cell.

For reference, TiSe2O6, BeSeO3 and BeO are relaxed in the same way and put through the same calculation. They made up the lowest mixture of competing phases at 0 K in the learned potential of the structure search. DFT may favour another mixture, so a sample that split could hold other phases, with other spectra.

The cross-sections are calculated for free atoms in their ground configurations, in the Hartree–Fock–Slater model, without relativity. For each electron of a shell l they are σ = (4π²αω/3)[l R(l − 1)² + (l + 1) R(l + 1)²]/(2l + 1), with R the radial dipole integral to the continuum. Each orbital is given the cross-section of the element's outermost shell of that kind. Where the filled s or p shell beneath is in the valence too, states within 6 eV of that deep band's peak are given the deep shell's cross-section instead. A d or f part with no such shell in the valence is mostly the neighbours' tails, and gets no weight.

| Shell | Level in the free atom (eV) | Barns per electron at 1.5 keV | Barns per electron at 6 keV | Radius set for the sphere (Å) | Share inside it |
| --- | --- | --- | --- | --- | --- |
| Be 2s | -8.2 | 48.1 | 0.629 | 1.1 | 0.376 |
| Be 2p | -4.6 | 0.39 | 0.00131 | 1.1 | 0.264 |
| O 2s | -29.2 | 934 | 18.3 | 0.85 | 0.85 |
| O 2p | -14.2 | 63.5 | 0.31 | 0.85 | 0.778 |
| Ti 4s | -6.2 | 237 | 10.4 | 1.45 | 0.315 |
| Ti 4p | -3.4 | 58.3 | 0.831 | 1.45 | 0.104 |
| Ti 3p | -44.6 | 1800 | 25.2 | 1.45 | 0.997 |
| Ti 3d | -8.6 | 90.9 | 0.285 | 1.45 | 0.938 |
| Se 4s | -20.4 | 1070 | 63.6 | 1.2 | 0.805 |
| Se 4p | -9.6 | 695 | 18 | 1.2 | 0.602 |

### TiBe2Se3O10, polymorph S1

In r²SCAN, on a 6×5×4 mesh, the highest filled level is at 1.2703 eV. The settings and the last cycles are below, and then, as a sample of VASP's projections, those of the highest filled band at the first k-point. The atoms are 2 Be, 10 O, 1 Ti, 3 Se, in that order.

```
ENCUT = 500
ISMEAR = 0
SIGMA = 0.03
METAGGA = R2SCAN
LORBIT = 1
RWIGS = 1.1 0.85 1.45 1.2

       N       E                     dE             d eps       ncg     rms          rms(c)
DAV:   7    -0.155461638258E+03   -0.24536E-04   -0.12137E-04 11348   0.116E-01    0.180E-02
DAV:   8    -0.155461625038E+03    0.13220E-04   -0.23796E-05  5750   0.609E-02
   1 F= -.15546163E+03 E0= -.15546163E+03  d E =-.286219E-34

band    47 # energy    1.18352613 # occ.  2.00000000
ion      s     py     pz     px    dxy    dyz    dz2    dxz  x2-y2  fy3x2   fxyz   fyz2    fz3   fxz2   fzx2    fx3    tot
    1  0.000  0.000  0.004  0.002  0.000  0.004  0.000  0.004  0.000  0.000  0.001  0.000  0.000  0.000  0.000  0.000  0.016
    2  0.000  0.000  0.000  0.000  0.000  0.000  0.001  0.002  0.000  0.000  0.000  0.000  0.000  0.000  0.000  0.000  0.005
    3  0.000  0.029  0.053  0.011  0.000  0.000  0.000  0.000  0.000  0.000  0.000  0.000  0.000  0.000  0.000  0.000  0.093
    4  0.000  0.008  0.025  0.001  0.000  0.000  0.000  0.000  0.000  0.000  0.000  0.000  0.000  0.000  0.000  0.000  0.034
    5  0.000  0.003  0.032  0.008  0.000  0.000  0.000  0.000  0.000  0.000  0.000  0.000  0.000  0.000  0.000  0.000  0.043
    6  0.000  0.004  0.058  0.015  0.000  0.000  0.000  0.000  0.000  0.000  0.000  0.000  0.000  0.000  0.000  0.000  0.078
    7  0.000  0.001  0.024  0.002  0.000  0.000  0.000  0.000  0.000  0.000  0.000  0.000  0.000  0.000  0.000  0.000  0.027
    8  0.001  0.009  0.026  0.000  0.000  0.000  0.000  0.000  0.000  0.000  0.000  0.000  0.000  0.000  0.000  0.000  0.036
    9  0.000  0.040  0.016  0.021  0.000  0.000  0.000  0.000  0.000  0.000  0.000  0.000  0.000  0.000  0.000  0.000  0.076
   10  0.000  0.003  0.047  0.000  0.000  0.000  0.000  0.000  0.000  0.000  0.000  0.000  0.000  0.000  0.000  0.000  0.051
   11  0.001  0.018  0.066  0.020  0.000  0.000  0.000  0.000  0.000  0.000  0.000  0.000  0.000  0.000  0.000  0.000  0.105
   12  0.000  0.040  0.005  0.001  0.000  0.000  0.000  0.000  0.000  0.000  0.000  0.000  0.000  0.000  0.000  0.000  0.046
   13  0.000  0.002  0.001  0.000  0.001  0.014  0.000  0.000  0.001  0.000  0.000  0.001  0.000  0.005  0.000  0.003  0.030
   14  0.019  0.008  0.028  0.007  0.001  0.002  0.002  0.005  0.000  0.001  0.001  0.001  0.000  0.000  0.001  0.001  0.074
   15  0.010  0.013  0.003  0.003  0.002  0.001  0.001  0.002  0.000  0.000  0.001  0.002  0.000  0.000  0.000  0.000  0.038
   16  0.012  0.015  0.003  0.001  0.002  0.001  0.001  0.000  0.001  0.000  0.000  0.000  0.000  0.002  0.000  0.000  0.039
tot    0.044  0.192  0.392  0.094  0.007  0.022  0.004  0.013  0.002  0.001  0.003  0.004  0.000  0.007  0.002  0.004  0.791
```

In LAK, on a 6×5×4 mesh, the highest filled level is at 1.3692 eV. The settings and the last cycles are below, and then, as a sample of VASP's projections, those of the highest filled band at the first k-point. The atoms are 2 Be, 10 O, 1 Ti, 3 Se, in that order.

```
ENCUT = 500
ISMEAR = 0
SIGMA = 0.03
METAGGA = LAK
LORBIT = 1
RWIGS = 1.1 0.85 1.45 1.2

       N       E                     dE             d eps       ncg     rms          rms(c)
DAV:   9    -0.434972070251E+02    0.37393E-04   -0.97412E-06  6366   0.459E-02    0.741E-03
DAV:  10    -0.434972025173E+02    0.45078E-05   -0.10926E-05  5342   0.544E-02
   1 F= -.43497203E+02 E0= -.43497203E+02  d E =-.926132E-14

band    47 # energy    1.28199579 # occ.  2.00000000
ion      s     py     pz     px    dxy    dyz    dz2    dxz  x2-y2  fy3x2   fxyz   fyz2    fz3   fxz2   fzx2    fx3    tot
    1  0.000  0.000  0.004  0.002  0.000  0.004  0.000  0.004  0.000  0.000  0.001  0.000  0.000  0.000  0.000  0.000  0.016
    2  0.000  0.000  0.000  0.000  0.000  0.000  0.001  0.002  0.000  0.000  0.000  0.000  0.000  0.000  0.000  0.000  0.005
    3  0.000  0.027  0.049  0.010  0.000  0.000  0.000  0.000  0.000  0.000  0.000  0.000  0.000  0.000  0.000  0.000  0.087
    4  0.000  0.008  0.023  0.001  0.000  0.000  0.000  0.000  0.000  0.000  0.000  0.000  0.000  0.000  0.000  0.000  0.032
    5  0.000  0.002  0.032  0.009  0.000  0.000  0.000  0.000  0.000  0.000  0.000  0.000  0.000  0.000  0.000  0.000  0.043
    6  0.000  0.005  0.057  0.015  0.000  0.000  0.000  0.000  0.000  0.000  0.000  0.000  0.000  0.000  0.000  0.000  0.077
    7  0.000  0.001  0.022  0.002  0.000  0.000  0.000  0.000  0.000  0.000  0.000  0.000  0.000  0.000  0.000  0.000  0.025
    8  0.001  0.010  0.024  0.001  0.000  0.000  0.000  0.000  0.000  0.000  0.000  0.000  0.000  0.000  0.000  0.000  0.035
    9  0.000  0.042  0.015  0.020  0.000  0.000  0.000  0.000  0.000  0.000  0.000  0.000  0.000  0.000  0.000  0.000  0.076
   10  0.000  0.003  0.046  0.000  0.000  0.000  0.000  0.000  0.000  0.000  0.000  0.000  0.000  0.000  0.000  0.000  0.050
   11  0.001  0.018  0.067  0.021  0.000  0.000  0.000  0.000  0.000  0.000  0.000  0.000  0.000  0.000  0.000  0.000  0.106
   12  0.000  0.039  0.006  0.000  0.000  0.000  0.000  0.000  0.000  0.000  0.000  0.000  0.000  0.000  0.000  0.000  0.046
   13  0.000  0.002  0.001  0.000  0.001  0.014  0.000  0.000  0.001  0.000  0.000  0.001  0.000  0.005  0.000  0.003  0.030
   14  0.020  0.008  0.030  0.007  0.001  0.002  0.002  0.005  0.000  0.001  0.001  0.001  0.000  0.000  0.001  0.001  0.078
   15  0.011  0.015  0.003  0.004  0.002  0.001  0.001  0.002  0.000  0.000  0.001  0.002  0.000  0.000  0.000  0.000  0.041
   16  0.012  0.015  0.003  0.001  0.002  0.001  0.001  0.000  0.001  0.000  0.000  0.000  0.000  0.002  0.000  0.000  0.039
tot    0.046  0.195  0.383  0.093  0.007  0.022  0.004  0.013  0.002  0.001  0.003  0.004  0.000  0.008  0.002  0.004  0.787
```

The filled states of r²SCAN, per eV and atom, summed from VASP's projections with a Gaussian of standard deviation 0.15 eV, and the two spectra in barns per eV and atom, are below. Rows with next to no filled states are left out.

| Binding energy (eV) | Be s | Be p | Be d | O s | O p | Ti s | Ti p | Ti d | Ti f | Se s | Se p | Se d | Se f | At 1.5 keV | At 6 keV |
| --- | --- | --- | --- | --- | --- | --- | --- | --- | --- | --- | --- | --- | --- | --- | --- |
| -0.4 | 0.000 | 0.000 | 0.000 | 0.000 | 0.001 | 0.000 | 0.000 | 0.000 | 0.000 | 0.000 | 0.000 | 0.000 | 0.000 | 6.18 | 0.177 |
| -0.2 | 0.000 | 0.000 | 0.000 | 0.000 | 0.026 | 0.000 | 0.000 | 0.001 | 0.000 | 0.002 | 0.003 | 0.001 | 0.000 | 23.9 | 0.673 |
| 0.0 | 0.000 | 0.001 | 0.002 | 0.001 | 0.177 | 0.000 | 0.002 | 0.006 | 0.003 | 0.011 | 0.022 | 0.005 | 0.003 | 55.5 | 1.53 |
| 0.2 | 0.000 | 0.002 | 0.004 | 0.002 | 0.360 | 0.001 | 0.003 | 0.012 | 0.005 | 0.018 | 0.038 | 0.009 | 0.005 | 84.3 | 2.2 |
| 0.4 | 0.000 | 0.003 | 0.005 | 0.002 | 0.449 | 0.001 | 0.004 | 0.013 | 0.005 | 0.015 | 0.032 | 0.009 | 0.006 | 95 | 2.26 |
| 0.6 | 0.001 | 0.005 | 0.006 | 0.002 | 0.526 | 0.001 | 0.004 | 0.018 | 0.006 | 0.010 | 0.025 | 0.009 | 0.007 | 93.3 | 1.93 |
| 0.8 | 0.001 | 0.006 | 0.006 | 0.003 | 0.599 | 0.001 | 0.005 | 0.025 | 0.006 | 0.007 | 0.019 | 0.010 | 0.007 | 89.1 | 1.59 |
| 1.0 | 0.001 | 0.007 | 0.007 | 0.003 | 0.589 | 0.001 | 0.004 | 0.025 | 0.005 | 0.005 | 0.017 | 0.011 | 0.007 | 85.6 | 1.39 |
| 1.2 | 0.002 | 0.009 | 0.007 | 0.004 | 0.549 | 0.001 | 0.004 | 0.025 | 0.005 | 0.004 | 0.018 | 0.012 | 0.007 | 83.6 | 1.34 |
| 1.4 | 0.003 | 0.012 | 0.007 | 0.005 | 0.517 | 0.001 | 0.005 | 0.027 | 0.004 | 0.004 | 0.021 | 0.013 | 0.006 | 83 | 1.35 |
| 1.6 | 0.003 | 0.014 | 0.006 | 0.005 | 0.481 | 0.002 | 0.006 | 0.028 | 0.004 | 0.004 | 0.022 | 0.013 | 0.006 | 81 | 1.35 |
| 1.8 | 0.003 | 0.014 | 0.005 | 0.005 | 0.428 | 0.002 | 0.007 | 0.028 | 0.004 | 0.004 | 0.019 | 0.011 | 0.005 | 77 | 1.29 |
| 2.0 | 0.003 | 0.016 | 0.005 | 0.005 | 0.394 | 0.003 | 0.008 | 0.030 | 0.003 | 0.003 | 0.015 | 0.011 | 0.004 | 75 | 1.25 |
| 2.2 | 0.003 | 0.019 | 0.006 | 0.007 | 0.444 | 0.005 | 0.010 | 0.034 | 0.004 | 0.003 | 0.016 | 0.014 | 0.005 | 77.2 | 1.29 |
| 2.4 | 0.004 | 0.018 | 0.006 | 0.007 | 0.441 | 0.005 | 0.010 | 0.034 | 0.004 | 0.003 | 0.018 | 0.015 | 0.004 | 79.2 | 1.36 |
| 2.6 | 0.004 | 0.018 | 0.005 | 0.006 | 0.402 | 0.006 | 0.009 | 0.030 | 0.003 | 0.003 | 0.020 | 0.015 | 0.004 | 76.9 | 1.37 |
| 2.8 | 0.005 | 0.018 | 0.004 | 0.005 | 0.336 | 0.005 | 0.008 | 0.025 | 0.002 | 0.003 | 0.019 | 0.013 | 0.003 | 70.6 | 1.3 |
| 3.0 | 0.006 | 0.019 | 0.004 | 0.005 | 0.287 | 0.004 | 0.006 | 0.027 | 0.002 | 0.003 | 0.017 | 0.010 | 0.003 | 63.2 | 1.18 |
| 3.2 | 0.008 | 0.021 | 0.004 | 0.005 | 0.263 | 0.003 | 0.006 | 0.031 | 0.002 | 0.003 | 0.015 | 0.008 | 0.002 | 55.9 | 1.05 |
| 3.4 | 0.007 | 0.019 | 0.003 | 0.004 | 0.212 | 0.003 | 0.005 | 0.026 | 0.002 | 0.003 | 0.013 | 0.006 | 0.001 | 48 | 0.91 |
| 3.6 | 0.007 | 0.013 | 0.002 | 0.003 | 0.140 | 0.002 | 0.004 | 0.017 | 0.002 | 0.002 | 0.011 | 0.004 | 0.001 | 41.9 | 0.819 |
| 3.8 | 0.009 | 0.012 | 0.002 | 0.003 | 0.149 | 0.002 | 0.003 | 0.016 | 0.001 | 0.002 | 0.015 | 0.004 | 0.001 | 40.8 | 0.843 |
| 4.0 | 0.006 | 0.007 | 0.001 | 0.003 | 0.106 | 0.001 | 0.002 | 0.010 | 0.001 | 0.002 | 0.017 | 0.003 | 0.001 | 45.8 | 1.03 |
| 4.2 | 0.002 | 0.004 | 0.001 | 0.004 | 0.077 | 0.000 | 0.001 | 0.004 | 0.000 | 0.002 | 0.033 | 0.002 | 0.000 | 61 | 1.48 |
| 4.4 | 0.002 | 0.005 | 0.002 | 0.005 | 0.109 | 0.001 | 0.001 | 0.005 | 0.001 | 0.004 | 0.055 | 0.002 | 0.000 | 86.3 | 2.14 |
| 4.6 | 0.003 | 0.008 | 0.002 | 0.007 | 0.152 | 0.001 | 0.002 | 0.008 | 0.001 | 0.005 | 0.075 | 0.003 | 0.000 | 114 | 2.81 |
| 4.8 | 0.004 | 0.012 | 0.003 | 0.010 | 0.196 | 0.001 | 0.003 | 0.009 | 0.001 | 0.005 | 0.092 | 0.004 | 0.001 | 136 | 3.3 |
| 5.0 | 0.005 | 0.013 | 0.003 | 0.012 | 0.211 | 0.002 | 0.003 | 0.008 | 0.001 | 0.003 | 0.096 | 0.005 | 0.001 | 151 | 3.6 |
| 5.2 | 0.007 | 0.012 | 0.003 | 0.014 | 0.225 | 0.002 | 0.004 | 0.011 | 0.002 | 0.003 | 0.101 | 0.005 | 0.001 | 163 | 3.84 |
| 5.4 | 0.007 | 0.012 | 0.003 | 0.017 | 0.258 | 0.003 | 0.005 | 0.017 | 0.002 | 0.003 | 0.115 | 0.005 | 0.001 | 172 | 4.02 |
| 5.6 | 0.008 | 0.013 | 0.003 | 0.016 | 0.257 | 0.004 | 0.004 | 0.019 | 0.002 | 0.002 | 0.113 | 0.005 | 0.000 | 168 | 3.9 |
| 5.8 | 0.007 | 0.012 | 0.002 | 0.012 | 0.205 | 0.003 | 0.003 | 0.014 | 0.001 | 0.002 | 0.090 | 0.004 | 0.000 | 151 | 3.51 |
| 6.0 | 0.009 | 0.014 | 0.002 | 0.010 | 0.192 | 0.002 | 0.002 | 0.009 | 0.001 | 0.002 | 0.085 | 0.004 | 0.000 | 135 | 3.16 |
| 6.2 | 0.010 | 0.013 | 0.002 | 0.008 | 0.179 | 0.003 | 0.002 | 0.007 | 0.001 | 0.002 | 0.080 | 0.004 | 0.000 | 122 | 2.89 |
| 6.4 | 0.011 | 0.011 | 0.001 | 0.006 | 0.162 | 0.003 | 0.002 | 0.005 | 0.000 | 0.002 | 0.071 | 0.004 | 0.000 | 107 | 2.55 |
| 6.6 | 0.014 | 0.010 | 0.001 | 0.004 | 0.149 | 0.002 | 0.002 | 0.005 | 0.000 | 0.002 | 0.063 | 0.004 | 0.000 | 82.4 | 1.97 |
| 6.8 | 0.007 | 0.004 | 0.000 | 0.002 | 0.062 | 0.001 | 0.001 | 0.002 | 0.000 | 0.001 | 0.026 | 0.002 | 0.000 | 47.7 | 1.14 |
| 7.0 | 0.001 | 0.000 | 0.000 | 0.000 | 0.007 | 0.000 | 0.000 | 0.000 | 0.000 | 0.000 | 0.003 | 0.000 | 0.000 | 17.9 | 0.429 |
| 10.2 | 0.000 | 0.000 | 0.000 | 0.005 | 0.004 | 0.000 | 0.000 | 0.000 | 0.000 | 0.009 | 0.000 | 0.000 | 0.000 | 67.8 | 3.08 |
| 10.4 | 0.002 | 0.003 | 0.001 | 0.046 | 0.031 | 0.001 | 0.002 | 0.002 | 0.001 | 0.080 | 0.001 | 0.000 | 0.000 | 167 | 7.61 |
| 10.6 | 0.004 | 0.006 | 0.002 | 0.092 | 0.061 | 0.002 | 0.004 | 0.005 | 0.002 | 0.161 | 0.002 | 0.000 | 0.000 | 263 | 12 |
| 10.8 | 0.004 | 0.007 | 0.003 | 0.089 | 0.060 | 0.001 | 0.002 | 0.005 | 0.001 | 0.159 | 0.002 | 0.000 | 0.000 | 297 | 13.6 |
| 11.0 | 0.004 | 0.007 | 0.002 | 0.077 | 0.055 | 0.001 | 0.002 | 0.004 | 0.001 | 0.141 | 0.002 | 0.000 | 0.000 | 274 | 12.6 |
| 11.2 | 0.005 | 0.006 | 0.001 | 0.068 | 0.052 | 0.001 | 0.002 | 0.003 | 0.000 | 0.130 | 0.002 | 0.000 | 0.000 | 209 | 9.65 |
| 11.4 | 0.002 | 0.002 | 0.000 | 0.023 | 0.018 | 0.000 | 0.001 | 0.001 | 0.000 | 0.044 | 0.001 | 0.000 | 0.000 | 115 | 5.33 |
| 11.6 | 0.000 | 0.000 | 0.000 | 0.002 | 0.001 | 0.000 | 0.000 | 0.000 | 0.000 | 0.003 | 0.000 | 0.000 | 0.000 | 39.9 | 1.85 |
| 16.6 | 0.000 | 0.001 | 0.000 | 0.017 | 0.000 | 0.000 | 0.001 | 0.001 | 0.000 | 0.000 | 0.000 | 0.000 | 0.000 | 65.6 | 1.3 |
| 16.8 | 0.003 | 0.006 | 0.002 | 0.148 | 0.001 | 0.004 | 0.010 | 0.011 | 0.004 | 0.000 | 0.000 | 0.000 | 0.000 | 140 | 2.78 |
| 17.0 | 0.004 | 0.009 | 0.003 | 0.225 | 0.001 | 0.006 | 0.015 | 0.016 | 0.006 | 0.000 | 0.000 | 0.000 | 0.000 | 162 | 3.21 |
| 17.2 | 0.001 | 0.002 | 0.001 | 0.058 | 0.000 | 0.002 | 0.004 | 0.004 | 0.001 | 0.000 | 0.000 | 0.000 | 0.000 | 101 | 2 |
| 17.4 | 0.000 | 0.000 | 0.000 | 0.003 | 0.000 | 0.000 | 0.000 | 0.000 | 0.000 | 0.000 | 0.000 | 0.000 | 0.000 | 34.6 | 0.684 |
| 17.8 | 0.000 | 0.000 | 0.000 | 0.001 | 0.000 | 0.000 | 0.000 | 0.000 | 0.000 | 0.000 | 0.000 | 0.000 | 0.000 | 40.8 | 0.82 |
| 18.0 | 0.000 | 0.000 | 0.000 | 0.040 | 0.001 | 0.000 | 0.001 | 0.001 | 0.000 | 0.000 | 0.004 | 0.001 | 0.000 | 166 | 3.35 |
| 18.2 | 0.001 | 0.004 | 0.002 | 0.319 | 0.007 | 0.001 | 0.005 | 0.005 | 0.002 | 0.000 | 0.030 | 0.010 | 0.002 | 409 | 8.24 |
| 18.4 | 0.002 | 0.011 | 0.004 | 0.666 | 0.014 | 0.003 | 0.008 | 0.007 | 0.003 | 0.001 | 0.063 | 0.022 | 0.004 | 631 | 12.7 |
| 18.6 | 0.004 | 0.013 | 0.005 | 0.620 | 0.012 | 0.002 | 0.003 | 0.004 | 0.001 | 0.001 | 0.058 | 0.019 | 0.004 | 669 | 13.5 |
| 18.8 | 0.007 | 0.010 | 0.004 | 0.451 | 0.008 | 0.002 | 0.002 | 0.002 | 0.001 | 0.002 | 0.039 | 0.013 | 0.003 | 550 | 11.1 |
| 19.0 | 0.009 | 0.006 | 0.002 | 0.313 | 0.005 | 0.002 | 0.001 | 0.001 | 0.000 | 0.002 | 0.024 | 0.008 | 0.002 | 383 | 7.79 |
| 19.2 | 0.007 | 0.003 | 0.001 | 0.179 | 0.002 | 0.001 | 0.001 | 0.001 | 0.000 | 0.002 | 0.013 | 0.004 | 0.001 | 223 | 4.54 |
| 19.4 | 0.002 | 0.001 | 0.000 | 0.038 | 0.000 | 0.000 | 0.000 | 0.000 | 0.000 | 0.000 | 0.003 | 0.001 | 0.000 | 96 | 1.96 |
| 19.6 | 0.000 | 0.000 | 0.000 | 0.002 | 0.000 | 0.000 | 0.000 | 0.000 | 0.000 | 0.000 | 0.000 | 0.000 | 0.000 | 26.8 | 0.548 |
| 20.4 | 0.000 | 0.000 | 0.000 | 0.001 | 0.000 | 0.000 | 0.000 | 0.000 | 0.000 | 0.001 | 0.000 | 0.000 | 0.000 | 38.3 | 1.29 |
| 20.6 | 0.000 | 0.000 | 0.000 | 0.034 | 0.002 | 0.000 | 0.000 | 0.000 | 0.000 | 0.016 | 0.002 | 0.000 | 0.001 | 138 | 4.64 |
| 20.8 | 0.001 | 0.002 | 0.001 | 0.183 | 0.013 | 0.000 | 0.002 | 0.002 | 0.001 | 0.086 | 0.009 | 0.000 | 0.003 | 302 | 10.1 |
| 21.0 | 0.002 | 0.005 | 0.002 | 0.302 | 0.021 | 0.001 | 0.002 | 0.002 | 0.001 | 0.140 | 0.015 | 0.001 | 0.004 | 420 | 14 |
| 21.2 | 0.004 | 0.004 | 0.001 | 0.265 | 0.017 | 0.001 | 0.001 | 0.001 | 0.000 | 0.120 | 0.013 | 0.001 | 0.004 | 391 | 13 |
| 21.4 | 0.003 | 0.001 | 0.000 | 0.131 | 0.008 | 0.001 | 0.000 | 0.000 | 0.000 | 0.057 | 0.006 | 0.000 | 0.002 | 249 | 8.24 |
| 21.6 | 0.001 | 0.000 | 0.000 | 0.029 | 0.002 | 0.000 | 0.000 | 0.000 | 0.000 | 0.012 | 0.001 | 0.000 | 0.000 | 107 | 3.52 |
| 21.8 | 0.000 | 0.000 | 0.000 | 0.002 | 0.000 | 0.000 | 0.000 | 0.000 | 0.000 | 0.001 | 0.000 | 0.000 | 0.000 | 29.7 | 0.975 |
| 33.0 | 0.000 | 0.000 | 0.000 | 0.000 | 0.000 | 0.000 | 0.011 | 0.000 | 0.000 | 0.000 | 0.000 | 0.000 | 0.000 | 194 | 2.72 |
| 33.2 | 0.000 | 0.000 | 0.000 | 0.001 | 0.001 | 0.000 | 0.213 | 0.000 | 0.000 | 0.000 | 0.000 | 0.000 | 0.000 | 579 | 8.13 |
| 33.4 | 0.000 | 0.000 | 0.000 | 0.006 | 0.003 | 0.000 | 0.811 | 0.000 | 0.000 | 0.000 | 0.000 | 0.000 | 0.000 | 959 | 13.5 |
| 33.6 | 0.000 | 0.000 | 0.000 | 0.007 | 0.004 | 0.000 | 0.646 | 0.000 | 0.000 | 0.000 | 0.000 | 0.000 | 0.000 | 884 | 12.4 |
| 33.8 | 0.000 | 0.000 | 0.000 | 0.002 | 0.001 | 0.000 | 0.116 | 0.000 | 0.000 | 0.000 | 0.000 | 0.000 | 0.000 | 461 | 6.48 |
| 34.0 | 0.000 | 0.000 | 0.000 | 0.000 | 0.000 | 0.000 | 0.004 | 0.000 | 0.000 | 0.000 | 0.000 | 0.000 | 0.000 | 187 | 2.63 |

The peaks at 1.5 keV are below. A peak's place in LAK is the energy that has the same share of the electrons above it.

| Phase | Binding energy (eV) | In LAK (eV) | Height (b/eV per atom) | Made of |
| --- | --- | --- | --- | --- |
| S1 | 0.4 ± <0.1 | 0.4 | 95 | O p 38%, Se p 37%, Se s 19% |
| S1 | 5.4 ± 0.1 | 5.5 | 172 | Se p 73%, O p 12% |
| S1 | 10.8 ± 0.1 | 10.9 | 297 | Se s 66%, O s 30% |
| S1 | 16.9 ± 0.6 | 17.5 | 163 | O s 94% |
| S1 | 18.5 ± 0.5 | 19.0 | 676 | O s 90% |
| S1 | 21.1 ± 0.4 | 21.5 | 425 | O s 62%, Se s 34% |
| S1 | 33.5 | none | 990 | Ti p 99% |

### TiSe2O6, a competing phase

In r²SCAN, on a 6×5×4 mesh, the highest filled level is at 1.8299 eV. The settings and the last cycles are below, and then, as a sample of VASP's projections, those of the highest filled band at the first k-point. The atoms are 12 O, 2 Ti, 4 Se, in that order.

```
ENCUT = 500
ISMEAR = 0
SIGMA = 0.03
METAGGA = R2SCAN
LORBIT = 1
RWIGS = 0.85 1.45 1.2

       N       E                     dE             d eps       ncg     rms          rms(c)
DAV:   6    -0.189361284475E+03   -0.22134E-04   -0.11222E-04 10248   0.868E-02    0.144E-02
DAV:   7    -0.189361288488E+03   -0.40134E-05   -0.21271E-05  6704   0.496E-02
   1 F= -.18936129E+03 E0= -.18936129E+03  d E =-.362729E-47

band    60 # energy    1.82988183 # occ.  2.00000000
ion      s     py     pz     px    dxy    dyz    dz2    dxz  x2-y2  fy3x2   fxyz   fyz2    fz3   fxz2   fzx2    fx3    tot
    1  0.000  0.019  0.039  0.018  0.000  0.000  0.000  0.000  0.000  0.000  0.000  0.000  0.000  0.000  0.000  0.000  0.076
    2  0.000  0.019  0.039  0.018  0.000  0.000  0.000  0.000  0.000  0.000  0.000  0.000  0.000  0.000  0.000  0.000  0.076
    3  0.000  0.019  0.039  0.018  0.000  0.000  0.000  0.000  0.000  0.000  0.000  0.000  0.000  0.000  0.000  0.000  0.076
    4  0.000  0.019  0.039  0.018  0.000  0.000  0.000  0.000  0.000  0.000  0.000  0.000  0.000  0.000  0.000  0.000  0.076
    5  0.000  0.006  0.017  0.022  0.000  0.000  0.000  0.000  0.000  0.000  0.000  0.000  0.000  0.000  0.000  0.000  0.045
    6  0.000  0.006  0.017  0.022  0.000  0.000  0.000  0.000  0.000  0.000  0.000  0.000  0.000  0.000  0.000  0.000  0.045
    7  0.000  0.019  0.003  0.001  0.000  0.000  0.000  0.000  0.000  0.000  0.000  0.000  0.000  0.000  0.000  0.000  0.024
    8  0.000  0.019  0.003  0.001  0.000  0.000  0.000  0.000  0.000  0.000  0.000  0.000  0.000  0.000  0.000  0.000  0.024
    9  0.000  0.019  0.003  0.001  0.000  0.000  0.000  0.000  0.000  0.000  0.000  0.000  0.000  0.000  0.000  0.000  0.024
   10  0.000  0.019  0.003  0.001  0.000  0.000  0.000  0.000  0.000  0.000  0.000  0.000  0.000  0.000  0.000  0.000  0.024
   11  0.000  0.006  0.017  0.022  0.000  0.000  0.000  0.000  0.000  0.000  0.000  0.000  0.000  0.000  0.000  0.000  0.045
   12  0.000  0.006  0.017  0.022  0.000  0.000  0.000  0.000  0.000  0.000  0.000  0.000  0.000  0.000  0.000  0.000  0.045
   13  0.000  0.000  0.004  0.003  0.000  0.000  0.000  0.000  0.000  0.000  0.009  0.000  0.001  0.001  0.000  0.000  0.019
   14  0.000  0.000  0.004  0.003  0.000  0.000  0.000  0.000  0.000  0.000  0.009  0.000  0.001  0.001  0.000  0.000  0.019
   15  0.013  0.003  0.018  0.004  0.000  0.001  0.002  0.001  0.000  0.001  0.000  0.000  0.000  0.001  0.000  0.001  0.046
   16  0.013  0.003  0.018  0.004  0.000  0.001  0.002  0.001  0.000  0.001  0.000  0.000  0.000  0.001  0.000  0.001  0.046
   17  0.013  0.003  0.018  0.004  0.000  0.001  0.002  0.001  0.000  0.001  0.000  0.000  0.000  0.001  0.000  0.001  0.046
   18  0.013  0.003  0.018  0.004  0.000  0.001  0.002  0.001  0.000  0.001  0.000  0.000  0.000  0.001  0.000  0.001  0.046
tot    0.052  0.189  0.315  0.189  0.001  0.004  0.008  0.005  0.000  0.002  0.018  0.001  0.003  0.005  0.001  0.003  0.797
```

In LAK, on a 6×5×4 mesh, the highest filled level is at 1.9592 eV. The settings and the last cycles are below, and then, as a sample of VASP's projections, those of the highest filled band at the first k-point. The atoms are 12 O, 2 Ti, 4 Se, in that order.

```
ENCUT = 500
ISMEAR = 0
SIGMA = 0.03
METAGGA = LAK
LORBIT = 1
RWIGS = 0.85 1.45 1.2

       N       E                     dE             d eps       ncg     rms          rms(c)
DAV:   6    -0.346396856260E+02   -0.53075E-04   -0.63354E-04 12480   0.175E-01    0.199E-02
DAV:   7    -0.346396935999E+02   -0.79739E-05   -0.52626E-05  7720   0.823E-02
   1 F= -.34639694E+02 E0= -.34639694E+02  d E =-.860288E-49

band    60 # energy    1.95918892 # occ.  2.00000000
ion      s     py     pz     px    dxy    dyz    dz2    dxz  x2-y2  fy3x2   fxyz   fyz2    fz3   fxz2   fzx2    fx3    tot
    1  0.000  0.018  0.039  0.017  0.000  0.000  0.000  0.000  0.000  0.000  0.000  0.000  0.000  0.000  0.000  0.000  0.074
    2  0.000  0.018  0.039  0.017  0.000  0.000  0.000  0.000  0.000  0.000  0.000  0.000  0.000  0.000  0.000  0.000  0.074
    3  0.000  0.018  0.039  0.017  0.000  0.000  0.000  0.000  0.000  0.000  0.000  0.000  0.000  0.000  0.000  0.000  0.074
    4  0.000  0.018  0.039  0.017  0.000  0.000  0.000  0.000  0.000  0.000  0.000  0.000  0.000  0.000  0.000  0.000  0.074
    5  0.000  0.005  0.016  0.022  0.000  0.000  0.000  0.000  0.000  0.000  0.000  0.000  0.000  0.000  0.000  0.000  0.043
    6  0.000  0.005  0.016  0.022  0.000  0.000  0.000  0.000  0.000  0.000  0.000  0.000  0.000  0.000  0.000  0.000  0.043
    7  0.000  0.018  0.004  0.002  0.000  0.000  0.000  0.000  0.000  0.000  0.000  0.000  0.000  0.000  0.000  0.000  0.024
    8  0.000  0.018  0.004  0.002  0.000  0.000  0.000  0.000  0.000  0.000  0.000  0.000  0.000  0.000  0.000  0.000  0.024
    9  0.000  0.018  0.004  0.002  0.000  0.000  0.000  0.000  0.000  0.000  0.000  0.000  0.000  0.000  0.000  0.000  0.024
   10  0.000  0.018  0.004  0.002  0.000  0.000  0.000  0.000  0.000  0.000  0.000  0.000  0.000  0.000  0.000  0.000  0.024
   11  0.000  0.005  0.016  0.022  0.000  0.000  0.000  0.000  0.000  0.000  0.000  0.000  0.000  0.000  0.000  0.000  0.043
   12  0.000  0.005  0.016  0.022  0.000  0.000  0.000  0.000  0.000  0.000  0.000  0.000  0.000  0.000  0.000  0.000  0.043
   13  0.000  0.000  0.004  0.003  0.000  0.000  0.000  0.000  0.000  0.000  0.008  0.000  0.001  0.001  0.000  0.000  0.018
   14  0.000  0.000  0.004  0.003  0.000  0.000  0.000  0.000  0.000  0.000  0.008  0.000  0.001  0.001  0.000  0.000  0.018
   15  0.014  0.003  0.019  0.004  0.000  0.001  0.002  0.001  0.000  0.001  0.000  0.000  0.000  0.001  0.000  0.001  0.048
   16  0.014  0.003  0.019  0.004  0.000  0.001  0.002  0.001  0.000  0.001  0.000  0.000  0.000  0.001  0.000  0.001  0.048
   17  0.014  0.003  0.019  0.004  0.000  0.001  0.002  0.001  0.000  0.001  0.000  0.000  0.000  0.001  0.000  0.001  0.048
   18  0.014  0.003  0.019  0.004  0.000  0.001  0.002  0.001  0.000  0.001  0.000  0.000  0.000  0.001  0.000  0.001  0.048
tot    0.055  0.177  0.323  0.186  0.002  0.005  0.008  0.005  0.000  0.002  0.017  0.001  0.003  0.005  0.001  0.003  0.792
```

The filled states of r²SCAN, per eV and atom, summed from VASP's projections with a Gaussian of standard deviation 0.15 eV, and the two spectra in barns per eV and atom, are below. Rows with next to no filled states are left out.

| Binding energy (eV) | O s | O p | Ti s | Ti p | Ti d | Ti f | Se s | Se p | Se d | Se f | At 1.5 keV | At 6 keV |
| --- | --- | --- | --- | --- | --- | --- | --- | --- | --- | --- | --- | --- |
| -0.4 | 0.000 | 0.001 | 0.000 | 0.000 | 0.000 | 0.000 | 0.000 | 0.000 | 0.000 | 0.000 | 5.8 | 0.16 |
| -0.2 | 0.000 | 0.027 | 0.000 | 0.000 | 0.001 | 0.000 | 0.001 | 0.003 | 0.001 | 0.000 | 23.6 | 0.646 |
| 0.0 | 0.000 | 0.188 | 0.000 | 0.002 | 0.004 | 0.003 | 0.010 | 0.021 | 0.005 | 0.003 | 58.3 | 1.57 |
| 0.2 | 0.001 | 0.406 | 0.001 | 0.004 | 0.010 | 0.007 | 0.020 | 0.044 | 0.010 | 0.007 | 92.8 | 2.42 |
| 0.4 | 0.002 | 0.467 | 0.001 | 0.004 | 0.012 | 0.008 | 0.017 | 0.040 | 0.011 | 0.008 | 107 | 2.61 |
| 0.6 | 0.003 | 0.539 | 0.001 | 0.005 | 0.016 | 0.009 | 0.011 | 0.029 | 0.011 | 0.009 | 109 | 2.36 |
| 0.8 | 0.004 | 0.675 | 0.002 | 0.007 | 0.024 | 0.013 | 0.010 | 0.027 | 0.014 | 0.011 | 110 | 2.13 |
| 1.0 | 0.005 | 0.727 | 0.002 | 0.010 | 0.031 | 0.014 | 0.009 | 0.024 | 0.017 | 0.011 | 110 | 1.96 |
| 1.2 | 0.006 | 0.685 | 0.003 | 0.011 | 0.033 | 0.012 | 0.007 | 0.020 | 0.019 | 0.010 | 104 | 1.76 |
| 1.4 | 0.006 | 0.576 | 0.002 | 0.013 | 0.032 | 0.010 | 0.006 | 0.017 | 0.017 | 0.008 | 93.4 | 1.53 |
| 1.6 | 0.006 | 0.491 | 0.002 | 0.014 | 0.029 | 0.008 | 0.005 | 0.014 | 0.016 | 0.006 | 83.4 | 1.34 |
| 1.8 | 0.005 | 0.434 | 0.003 | 0.012 | 0.030 | 0.007 | 0.003 | 0.013 | 0.015 | 0.005 | 78.1 | 1.25 |
| 2.0 | 0.006 | 0.458 | 0.005 | 0.012 | 0.038 | 0.006 | 0.003 | 0.015 | 0.017 | 0.006 | 78 | 1.27 |
| 2.2 | 0.006 | 0.435 | 0.005 | 0.013 | 0.042 | 0.005 | 0.004 | 0.016 | 0.017 | 0.005 | 78.5 | 1.33 |
| 2.4 | 0.005 | 0.392 | 0.006 | 0.011 | 0.046 | 0.003 | 0.004 | 0.016 | 0.015 | 0.005 | 76 | 1.32 |
| 2.6 | 0.005 | 0.375 | 0.006 | 0.009 | 0.057 | 0.003 | 0.004 | 0.015 | 0.015 | 0.004 | 70 | 1.2 |
| 2.8 | 0.004 | 0.336 | 0.005 | 0.007 | 0.061 | 0.002 | 0.003 | 0.011 | 0.014 | 0.004 | 60.7 | 0.978 |
| 3.0 | 0.003 | 0.288 | 0.003 | 0.006 | 0.059 | 0.001 | 0.002 | 0.007 | 0.013 | 0.003 | 50.8 | 0.753 |
| 3.2 | 0.002 | 0.272 | 0.004 | 0.005 | 0.059 | 0.001 | 0.001 | 0.006 | 0.014 | 0.003 | 41.3 | 0.577 |
| 3.4 | 0.002 | 0.201 | 0.003 | 0.003 | 0.043 | 0.001 | 0.001 | 0.004 | 0.011 | 0.002 | 30.4 | 0.436 |
| 3.6 | 0.000 | 0.056 | 0.001 | 0.001 | 0.012 | 0.000 | 0.000 | 0.002 | 0.003 | 0.001 | 23.9 | 0.451 |
| 3.8 | 0.000 | 0.023 | 0.000 | 0.001 | 0.002 | 0.000 | 0.001 | 0.012 | 0.001 | 0.000 | 34.6 | 0.866 |
| 4.0 | 0.002 | 0.067 | 0.000 | 0.002 | 0.005 | 0.001 | 0.005 | 0.043 | 0.001 | 0.000 | 62.1 | 1.65 |
| 4.2 | 0.003 | 0.101 | 0.001 | 0.004 | 0.007 | 0.001 | 0.007 | 0.066 | 0.002 | 0.000 | 89.7 | 2.37 |
| 4.4 | 0.003 | 0.113 | 0.001 | 0.004 | 0.008 | 0.002 | 0.006 | 0.073 | 0.002 | 0.000 | 108 | 2.8 |
| 4.6 | 0.006 | 0.122 | 0.001 | 0.005 | 0.008 | 0.003 | 0.005 | 0.073 | 0.003 | 0.000 | 128 | 3.2 |
| 4.8 | 0.013 | 0.183 | 0.001 | 0.009 | 0.010 | 0.006 | 0.003 | 0.099 | 0.004 | 0.000 | 164 | 3.94 |
| 5.0 | 0.021 | 0.282 | 0.002 | 0.016 | 0.015 | 0.009 | 0.003 | 0.143 | 0.006 | 0.001 | 206 | 4.84 |
| 5.2 | 0.020 | 0.297 | 0.003 | 0.018 | 0.021 | 0.008 | 0.004 | 0.148 | 0.006 | 0.001 | 231 | 5.41 |
| 5.4 | 0.019 | 0.306 | 0.005 | 0.020 | 0.027 | 0.006 | 0.004 | 0.150 | 0.006 | 0.001 | 240 | 5.62 |
| 5.6 | 0.019 | 0.314 | 0.006 | 0.020 | 0.037 | 0.005 | 0.004 | 0.150 | 0.007 | 0.000 | 239 | 5.59 |
| 5.8 | 0.017 | 0.307 | 0.008 | 0.015 | 0.054 | 0.003 | 0.003 | 0.141 | 0.007 | 0.000 | 229 | 5.36 |
| 6.0 | 0.015 | 0.295 | 0.012 | 0.010 | 0.061 | 0.002 | 0.003 | 0.132 | 0.007 | 0.001 | 209 | 4.95 |
| 6.2 | 0.012 | 0.260 | 0.019 | 0.005 | 0.051 | 0.001 | 0.003 | 0.116 | 0.006 | 0.001 | 170 | 4.11 |
| 6.4 | 0.006 | 0.147 | 0.015 | 0.002 | 0.025 | 0.000 | 0.001 | 0.065 | 0.004 | 0.000 | 109 | 2.67 |
| 6.6 | 0.001 | 0.027 | 0.003 | 0.000 | 0.004 | 0.000 | 0.000 | 0.012 | 0.001 | 0.000 | 47.4 | 1.18 |
| 6.8 | 0.000 | 0.001 | 0.000 | 0.000 | 0.000 | 0.000 | 0.000 | 0.001 | 0.000 | 0.000 | 12.8 | 0.323 |
| 10.0 | 0.001 | 0.001 | 0.000 | 0.000 | 0.000 | 0.000 | 0.002 | 0.000 | 0.000 | 0.000 | 37.7 | 1.68 |
| 10.2 | 0.019 | 0.012 | 0.000 | 0.002 | 0.001 | 0.001 | 0.031 | 0.000 | 0.000 | 0.000 | 129 | 5.75 |
| 10.4 | 0.088 | 0.054 | 0.002 | 0.010 | 0.007 | 0.004 | 0.144 | 0.002 | 0.000 | 0.000 | 274 | 12.3 |
| 10.6 | 0.131 | 0.085 | 0.005 | 0.012 | 0.015 | 0.005 | 0.219 | 0.002 | 0.000 | 0.000 | 394 | 17.7 |
| 10.8 | 0.136 | 0.095 | 0.010 | 0.009 | 0.022 | 0.003 | 0.234 | 0.002 | 0.000 | 0.000 | 410 | 18.5 |
| 11.0 | 0.101 | 0.071 | 0.007 | 0.006 | 0.019 | 0.002 | 0.177 | 0.002 | 0.000 | 0.000 | 307 | 13.9 |
| 11.2 | 0.022 | 0.016 | 0.001 | 0.001 | 0.004 | 0.000 | 0.039 | 0.000 | 0.000 | 0.000 | 151 | 6.84 |
| 11.4 | 0.001 | 0.001 | 0.000 | 0.000 | 0.000 | 0.000 | 0.002 | 0.000 | 0.000 | 0.000 | 45 | 2.04 |
| 17.8 | 0.002 | 0.000 | 0.000 | 0.000 | 0.000 | 0.000 | 0.000 | 0.000 | 0.000 | 0.000 | 77.7 | 1.56 |
| 18.0 | 0.082 | 0.002 | 0.000 | 0.003 | 0.001 | 0.001 | 0.000 | 0.008 | 0.003 | 0.001 | 311 | 6.23 |
| 18.2 | 0.607 | 0.013 | 0.000 | 0.018 | 0.008 | 0.007 | 0.000 | 0.058 | 0.020 | 0.004 | 723 | 14.5 |
| 18.4 | 1.170 | 0.023 | 0.002 | 0.027 | 0.026 | 0.009 | 0.001 | 0.113 | 0.038 | 0.007 | 1010 | 20.4 |
| 18.6 | 0.807 | 0.015 | 0.009 | 0.011 | 0.021 | 0.004 | 0.001 | 0.077 | 0.026 | 0.005 | 894 | 18.1 |
| 18.8 | 0.366 | 0.006 | 0.012 | 0.002 | 0.006 | 0.001 | 0.001 | 0.034 | 0.011 | 0.002 | 532 | 10.9 |
| 19.0 | 0.089 | 0.001 | 0.004 | 0.000 | 0.001 | 0.000 | 0.000 | 0.008 | 0.003 | 0.001 | 221 | 4.55 |
| 19.2 | 0.006 | 0.000 | 0.000 | 0.000 | 0.000 | 0.000 | 0.000 | 0.001 | 0.000 | 0.000 | 62.3 | 1.29 |
| 20.6 | 0.015 | 0.001 | 0.000 | 0.000 | 0.000 | 0.000 | 0.007 | 0.001 | 0.000 | 0.000 | 143 | 4.83 |
| 20.8 | 0.175 | 0.013 | 0.000 | 0.003 | 0.003 | 0.001 | 0.086 | 0.009 | 0.000 | 0.003 | 377 | 12.8 |
| 21.0 | 0.468 | 0.035 | 0.002 | 0.007 | 0.007 | 0.002 | 0.230 | 0.025 | 0.001 | 0.007 | 574 | 19.5 |
| 21.2 | 0.344 | 0.025 | 0.004 | 0.004 | 0.004 | 0.001 | 0.167 | 0.018 | 0.001 | 0.005 | 513 | 17.4 |
| 21.4 | 0.095 | 0.006 | 0.002 | 0.001 | 0.001 | 0.000 | 0.045 | 0.005 | 0.000 | 0.001 | 276 | 9.35 |
| 21.6 | 0.011 | 0.001 | 0.000 | 0.000 | 0.000 | 0.000 | 0.005 | 0.001 | 0.000 | 0.000 | 91.3 | 3.09 |
| 21.8 | 0.000 | 0.000 | 0.000 | 0.000 | 0.000 | 0.000 | 0.000 | 0.000 | 0.000 | 0.000 | 18.8 | 0.634 |
| 33.6 | 0.000 | 0.000 | 0.000 | 0.004 | 0.000 | 0.000 | 0.000 | 0.000 | 0.000 | 0.000 | 60.4 | 0.864 |
| 33.8 | 0.001 | 0.000 | 0.000 | 0.163 | 0.000 | 0.000 | 0.000 | 0.000 | 0.000 | 0.000 | 199 | 2.85 |
| 34.0 | 0.007 | 0.003 | 0.000 | 1.092 | 0.000 | 0.000 | 0.000 | 0.000 | 0.000 | 0.000 | 334 | 4.78 |

The peaks at 1.5 keV are below. A peak's place in LAK is the energy that has the same share of the electrons above it.

| Phase | Binding energy (eV) | In LAK (eV) | Height (b/eV per atom) | Made of |
| --- | --- | --- | --- | --- |
| TiSe2O6 | 0.9 ± <0.1 | 0.9 | 111 | O p 49%, Se p 27%, Se s 12% |
| TiSe2O6 | 5.5 ± 0.1 | 5.6 | 240 | Se p 71%, O p 10% |
| TiSe2O6 | 10.7 ± 0.1 | 10.8 | 417 | Se s 64%, O s 31% |
| TiSe2O6 | 18.4 ± 0.6 | 19.0 | 1010 | O s 89% |
| TiSe2O6 | 21.1 ± 0.4 | 21.5 | 579 | O s 60%, Se s 36% |

### BeSeO3, a competing phase

In r²SCAN, on a 4×4×3 mesh, the highest filled level is at 1.9525 eV. The settings and the last cycles are below, and then, as a sample of VASP's projections, those of the highest filled band at the first k-point. The atoms are 8 Be, 24 O, 8 Se, in that order.

```
ENCUT = 500
ISMEAR = 0
SIGMA = 0.03
METAGGA = R2SCAN
LORBIT = 1
RWIGS = 1.1 0.85 1.2

       N       E                     dE             d eps       ncg     rms          rms(c)
DAV:   5    -0.359071179383E+03   -0.26652E-04   -0.10084E-03  7624   0.157E-01    0.349E-02
DAV:   6    -0.359071195614E+03   -0.16231E-04   -0.10634E-04  3680   0.508E-02
   1 F= -.35907120E+03 E0= -.35907120E+03  d E =-.629291E-23

band   104 # energy    1.95246904 # occ.  2.00000000
ion      s     py     pz     px    dxy    dyz    dz2    dxz  x2-y2    tot
    1  0.000  0.000  0.000  0.000  0.000  0.000  0.000  0.000  0.000  0.001
    2  0.000  0.000  0.000  0.000  0.000  0.000  0.000  0.000  0.000  0.001
    3  0.000  0.000  0.000  0.000  0.000  0.000  0.000  0.000  0.000  0.001
    4  0.000  0.000  0.000  0.000  0.000  0.000  0.000  0.000  0.000  0.001
    5  0.000  0.000  0.000  0.000  0.000  0.000  0.000  0.000  0.000  0.001
    6  0.000  0.000  0.000  0.000  0.000  0.000  0.000  0.000  0.000  0.001
    7  0.000  0.000  0.000  0.000  0.000  0.000  0.000  0.000  0.000  0.001
    8  0.000  0.000  0.000  0.000  0.000  0.000  0.000  0.000  0.000  0.001
    9  0.000  0.013  0.022  0.001  0.000  0.000  0.000  0.000  0.000  0.036
   10  0.000  0.013  0.022  0.001  0.000  0.000  0.000  0.000  0.000  0.036
   11  0.000  0.013  0.022  0.001  0.000  0.000  0.000  0.000  0.000  0.036
   12  0.000  0.013  0.022  0.001  0.000  0.000  0.000  0.000  0.000  0.036
   13  0.000  0.013  0.022  0.001  0.000  0.000  0.000  0.000  0.000  0.036
   14  0.000  0.013  0.022  0.001  0.000  0.000  0.000  0.000  0.000  0.036
   15  0.000  0.013  0.022  0.001  0.000  0.000  0.000  0.000  0.000  0.036
   16  0.000  0.013  0.022  0.001  0.000  0.000  0.000  0.000  0.000  0.036
   17  0.000  0.001  0.002  0.026  0.000  0.000  0.000  0.000  0.000  0.030
   18  0.000  0.001  0.002  0.026  0.000  0.000  0.000  0.000  0.000  0.030
   19  0.000  0.001  0.002  0.026  0.000  0.000  0.000  0.000  0.000  0.030
   20  0.000  0.001  0.002  0.026  0.000  0.000  0.000  0.000  0.000  0.030
   21  0.000  0.001  0.002  0.026  0.000  0.000  0.000  0.000  0.000  0.030
   22  0.000  0.001  0.002  0.026  0.000  0.000  0.000  0.000  0.000  0.030
   23  0.000  0.001  0.002  0.026  0.000  0.000  0.000  0.000  0.000  0.030
   24  0.000  0.001  0.002  0.026  0.000  0.000  0.000  0.000  0.000  0.030
   25  0.000  0.021  0.002  0.001  0.000  0.000  0.000  0.000  0.000  0.024
   26  0.000  0.021  0.002  0.001  0.000  0.000  0.000  0.000  0.000  0.024
   27  0.000  0.021  0.002  0.001  0.000  0.000  0.000  0.000  0.000  0.024
   28  0.000  0.021  0.002  0.001  0.000  0.000  0.000  0.000  0.000  0.024
   29  0.000  0.021  0.002  0.001  0.000  0.000  0.000  0.000  0.000  0.024
   30  0.000  0.021  0.002  0.001  0.000  0.000  0.000  0.000  0.000  0.024
   31  0.000  0.021  0.002  0.001  0.000  0.000  0.000  0.000  0.000  0.024
   32  0.000  0.021  0.002  0.001  0.000  0.000  0.000  0.000  0.000  0.024
   33  0.001  0.000  0.000  0.002  0.000  0.000  0.001  0.000  0.000  0.005
   34  0.001  0.000  0.000  0.002  0.000  0.000  0.001  0.000  0.000  0.005
   35  0.001  0.000  0.000  0.002  0.000  0.000  0.001  0.000  0.000  0.005
   36  0.001  0.000  0.000  0.002  0.000  0.000  0.001  0.000  0.000  0.005
   37  0.001  0.000  0.000  0.002  0.000  0.000  0.001  0.000  0.000  0.005
   38  0.001  0.000  0.000  0.002  0.000  0.000  0.001  0.000  0.000  0.005
   39  0.001  0.000  0.000  0.002  0.000  0.000  0.001  0.000  0.000  0.005
   40  0.001  0.000  0.000  0.002  0.000  0.000  0.001  0.000  0.000  0.005
tot    0.013  0.291  0.211  0.241  0.001  0.000  0.005  0.001  0.001  0.765
```

In LAK, on a 4×4×3 mesh, the highest filled level is at 2.0472 eV. The settings and the last cycles are below, and then, as a sample of VASP's projections, those of the highest filled band at the first k-point. The atoms are 8 Be, 24 O, 8 Se, in that order.

```
ENCUT = 500
ISMEAR = 0
SIGMA = 0.03
METAGGA = LAK
LORBIT = 1
RWIGS = 1.1 0.85 1.2

       N       E                     dE             d eps       ncg     rms          rms(c)
DAV:   6    -0.945381877162E+02   -0.73498E-04   -0.59556E-04  6808   0.964E-02    0.212E-02
DAV:   7    -0.945382047588E+02   -0.17043E-04   -0.33842E-05  3296   0.288E-02
   1 F= -.94538205E+02 E0= -.94538205E+02  d E =-.102279E-11

band   104 # energy    2.04720375 # occ.  2.00000000
ion      s     py     pz     px    dxy    dyz    dz2    dxz  x2-y2    tot
    1  0.000  0.000  0.000  0.000  0.000  0.000  0.000  0.000  0.000  0.001
    2  0.000  0.000  0.000  0.000  0.000  0.000  0.000  0.000  0.000  0.001
    3  0.000  0.000  0.000  0.000  0.000  0.000  0.000  0.000  0.000  0.001
    4  0.000  0.000  0.000  0.000  0.000  0.000  0.000  0.000  0.000  0.001
    5  0.000  0.000  0.000  0.000  0.000  0.000  0.000  0.000  0.000  0.001
    6  0.000  0.000  0.000  0.000  0.000  0.000  0.000  0.000  0.000  0.001
    7  0.000  0.000  0.000  0.000  0.000  0.000  0.000  0.000  0.000  0.001
    8  0.000  0.000  0.000  0.000  0.000  0.000  0.000  0.000  0.000  0.001
    9  0.000  0.013  0.022  0.001  0.000  0.000  0.000  0.000  0.000  0.036
   10  0.000  0.013  0.022  0.001  0.000  0.000  0.000  0.000  0.000  0.036
   11  0.000  0.013  0.022  0.001  0.000  0.000  0.000  0.000  0.000  0.036
   12  0.000  0.013  0.022  0.001  0.000  0.000  0.000  0.000  0.000  0.036
   13  0.000  0.013  0.022  0.001  0.000  0.000  0.000  0.000  0.000  0.036
   14  0.000  0.013  0.022  0.001  0.000  0.000  0.000  0.000  0.000  0.036
   15  0.000  0.013  0.022  0.001  0.000  0.000  0.000  0.000  0.000  0.036
   16  0.000  0.013  0.022  0.001  0.000  0.000  0.000  0.000  0.000  0.036
   17  0.000  0.001  0.002  0.025  0.000  0.000  0.000  0.000  0.000  0.029
   18  0.000  0.001  0.002  0.025  0.000  0.000  0.000  0.000  0.000  0.029
   19  0.000  0.001  0.002  0.025  0.000  0.000  0.000  0.000  0.000  0.029
   20  0.000  0.001  0.002  0.025  0.000  0.000  0.000  0.000  0.000  0.029
   21  0.000  0.001  0.002  0.025  0.000  0.000  0.000  0.000  0.000  0.029
   22  0.000  0.001  0.002  0.025  0.000  0.000  0.000  0.000  0.000  0.029
   23  0.000  0.001  0.002  0.025  0.000  0.000  0.000  0.000  0.000  0.029
   24  0.000  0.001  0.002  0.025  0.000  0.000  0.000  0.000  0.000  0.029
   25  0.000  0.021  0.002  0.001  0.000  0.000  0.000  0.000  0.000  0.024
   26  0.000  0.021  0.002  0.001  0.000  0.000  0.000  0.000  0.000  0.024
   27  0.000  0.021  0.002  0.001  0.000  0.000  0.000  0.000  0.000  0.024
   28  0.000  0.021  0.002  0.001  0.000  0.000  0.000  0.000  0.000  0.024
   29  0.000  0.021  0.002  0.001  0.000  0.000  0.000  0.000  0.000  0.024
   30  0.000  0.021  0.002  0.001  0.000  0.000  0.000  0.000  0.000  0.024
   31  0.000  0.021  0.002  0.001  0.000  0.000  0.000  0.000  0.000  0.024
   32  0.000  0.021  0.002  0.001  0.000  0.000  0.000  0.000  0.000  0.024
   33  0.001  0.000  0.000  0.003  0.000  0.000  0.001  0.000  0.000  0.006
   34  0.001  0.000  0.000  0.003  0.000  0.000  0.001  0.000  0.000  0.006
   35  0.001  0.000  0.000  0.003  0.000  0.000  0.001  0.000  0.000  0.006
   36  0.001  0.000  0.000  0.003  0.000  0.000  0.001  0.000  0.000  0.006
   37  0.001  0.000  0.000  0.003  0.000  0.000  0.001  0.000  0.000  0.006
   38  0.001  0.000  0.000  0.003  0.000  0.000  0.001  0.000  0.000  0.006
   39  0.001  0.000  0.000  0.003  0.000  0.000  0.001  0.000  0.000  0.006
   40  0.001  0.000  0.000  0.003  0.000  0.000  0.001  0.000  0.000  0.006
tot    0.014  0.287  0.213  0.239  0.001  0.000  0.005  0.001  0.001  0.763
```

The filled states of r²SCAN, per eV and atom, summed from VASP's projections with a Gaussian of standard deviation 0.15 eV, and the two spectra in barns per eV and atom, are below. Rows with next to no filled states are left out.

| Binding energy (eV) | Be s | Be p | Be d | O s | O p | Se s | Se p | Se d | At 1.5 keV | At 6 keV |
| --- | --- | --- | --- | --- | --- | --- | --- | --- | --- | --- |
| -0.4 | 0.000 | 0.000 | 0.000 | 0.000 | 0.001 | 0.000 | 0.000 | 0.000 | 4.79 | 0.137 |
| -0.2 | 0.000 | 0.000 | 0.000 | 0.000 | 0.019 | 0.001 | 0.002 | 0.000 | 20.5 | 0.58 |
| 0.0 | 0.001 | 0.003 | 0.003 | 0.001 | 0.154 | 0.009 | 0.018 | 0.003 | 53.3 | 1.48 |
| 0.2 | 0.002 | 0.007 | 0.007 | 0.003 | 0.394 | 0.020 | 0.041 | 0.008 | 89.4 | 2.4 |
| 0.4 | 0.002 | 0.009 | 0.009 | 0.003 | 0.514 | 0.019 | 0.040 | 0.010 | 108 | 2.77 |
| 0.6 | 0.002 | 0.009 | 0.009 | 0.003 | 0.514 | 0.016 | 0.036 | 0.011 | 107 | 2.63 |
| 0.8 | 0.002 | 0.011 | 0.008 | 0.004 | 0.462 | 0.014 | 0.033 | 0.011 | 98.6 | 2.32 |
| 1.0 | 0.002 | 0.011 | 0.008 | 0.004 | 0.456 | 0.011 | 0.028 | 0.012 | 88.6 | 1.96 |
| 1.2 | 0.002 | 0.011 | 0.009 | 0.004 | 0.465 | 0.008 | 0.023 | 0.012 | 78.6 | 1.6 |
| 1.4 | 0.002 | 0.012 | 0.008 | 0.003 | 0.432 | 0.006 | 0.018 | 0.012 | 68.8 | 1.28 |
| 1.6 | 0.002 | 0.013 | 0.009 | 0.003 | 0.409 | 0.004 | 0.013 | 0.014 | 61.9 | 1.05 |
| 1.8 | 0.003 | 0.016 | 0.010 | 0.004 | 0.434 | 0.004 | 0.013 | 0.017 | 59 | 0.95 |
| 2.0 | 0.004 | 0.017 | 0.009 | 0.005 | 0.386 | 0.003 | 0.013 | 0.015 | 57.7 | 0.92 |
| 2.2 | 0.005 | 0.020 | 0.008 | 0.005 | 0.367 | 0.003 | 0.013 | 0.014 | 57.7 | 0.915 |
| 2.4 | 0.008 | 0.028 | 0.009 | 0.006 | 0.422 | 0.003 | 0.013 | 0.016 | 59 | 0.933 |
| 2.6 | 0.008 | 0.027 | 0.008 | 0.007 | 0.386 | 0.003 | 0.014 | 0.015 | 58.7 | 0.951 |
| 2.8 | 0.007 | 0.025 | 0.006 | 0.007 | 0.321 | 0.003 | 0.015 | 0.012 | 56.1 | 0.937 |
| 3.0 | 0.009 | 0.029 | 0.006 | 0.006 | 0.302 | 0.002 | 0.015 | 0.011 | 53.5 | 0.897 |
| 3.2 | 0.012 | 0.033 | 0.005 | 0.005 | 0.310 | 0.002 | 0.016 | 0.012 | 50.5 | 0.832 |
| 3.4 | 0.013 | 0.032 | 0.005 | 0.005 | 0.281 | 0.002 | 0.013 | 0.011 | 43.8 | 0.704 |
| 3.6 | 0.012 | 0.025 | 0.004 | 0.004 | 0.218 | 0.001 | 0.008 | 0.008 | 31.8 | 0.501 |
| 3.8 | 0.006 | 0.009 | 0.001 | 0.002 | 0.082 | 0.000 | 0.003 | 0.003 | 18.9 | 0.311 |
| 4.0 | 0.001 | 0.001 | 0.000 | 0.000 | 0.013 | 0.000 | 0.002 | 0.000 | 15.5 | 0.342 |
| 4.2 | 0.001 | 0.001 | 0.000 | 0.001 | 0.020 | 0.001 | 0.012 | 0.000 | 30.2 | 0.786 |
| 4.4 | 0.003 | 0.004 | 0.001 | 0.003 | 0.062 | 0.004 | 0.038 | 0.001 | 62.2 | 1.63 |
| 4.6 | 0.005 | 0.009 | 0.003 | 0.006 | 0.119 | 0.006 | 0.068 | 0.002 | 103 | 2.65 |
| 4.8 | 0.006 | 0.014 | 0.004 | 0.009 | 0.184 | 0.007 | 0.099 | 0.004 | 139 | 3.52 |
| 5.0 | 0.006 | 0.019 | 0.006 | 0.013 | 0.230 | 0.006 | 0.117 | 0.005 | 160 | 3.96 |
| 5.2 | 0.006 | 0.018 | 0.005 | 0.012 | 0.208 | 0.005 | 0.103 | 0.005 | 165 | 4.01 |
| 5.4 | 0.007 | 0.021 | 0.006 | 0.013 | 0.231 | 0.003 | 0.112 | 0.005 | 169 | 4.03 |
| 5.6 | 0.009 | 0.025 | 0.006 | 0.014 | 0.253 | 0.003 | 0.118 | 0.006 | 173 | 4.09 |
| 5.8 | 0.014 | 0.030 | 0.006 | 0.014 | 0.270 | 0.003 | 0.118 | 0.006 | 171 | 3.98 |
| 6.0 | 0.018 | 0.028 | 0.005 | 0.013 | 0.252 | 0.002 | 0.107 | 0.006 | 155 | 3.58 |
| 6.2 | 0.021 | 0.023 | 0.004 | 0.010 | 0.221 | 0.001 | 0.091 | 0.005 | 123 | 2.82 |
| 6.4 | 0.010 | 0.011 | 0.002 | 0.005 | 0.102 | 0.001 | 0.042 | 0.002 | 83 | 1.93 |
| 6.6 | 0.004 | 0.007 | 0.001 | 0.002 | 0.054 | 0.002 | 0.022 | 0.002 | 65.2 | 1.59 |
| 6.8 | 0.012 | 0.015 | 0.002 | 0.004 | 0.123 | 0.005 | 0.051 | 0.004 | 76.1 | 1.92 |
| 7.0 | 0.021 | 0.018 | 0.003 | 0.006 | 0.171 | 0.007 | 0.071 | 0.005 | 81.3 | 2.06 |
| 7.2 | 0.012 | 0.008 | 0.001 | 0.003 | 0.088 | 0.003 | 0.037 | 0.003 | 58.1 | 1.46 |
| 7.4 | 0.003 | 0.001 | 0.000 | 0.001 | 0.017 | 0.001 | 0.007 | 0.001 | 25.9 | 0.65 |
| 7.6 | 0.000 | 0.000 | 0.000 | 0.000 | 0.001 | 0.000 | 0.000 | 0.000 | 7.12 | 0.178 |
| 10.2 | 0.000 | 0.000 | 0.000 | 0.000 | 0.000 | 0.000 | 0.000 | 0.000 | 21 | 0.961 |
| 10.4 | 0.001 | 0.001 | 0.000 | 0.008 | 0.006 | 0.014 | 0.000 | 0.000 | 82.5 | 3.77 |
| 10.6 | 0.004 | 0.009 | 0.004 | 0.058 | 0.041 | 0.102 | 0.001 | 0.000 | 186 | 8.5 |
| 10.8 | 0.006 | 0.016 | 0.006 | 0.101 | 0.072 | 0.179 | 0.001 | 0.000 | 252 | 11.6 |
| 11.0 | 0.004 | 0.010 | 0.003 | 0.056 | 0.043 | 0.102 | 0.001 | 0.000 | 245 | 11.3 |
| 11.2 | 0.008 | 0.010 | 0.002 | 0.052 | 0.050 | 0.102 | 0.002 | 0.000 | 236 | 10.9 |
| 11.4 | 0.016 | 0.016 | 0.003 | 0.081 | 0.083 | 0.164 | 0.004 | 0.001 | 226 | 10.5 |
| 11.6 | 0.008 | 0.008 | 0.002 | 0.040 | 0.042 | 0.082 | 0.002 | 0.000 | 157 | 7.26 |
| 11.8 | 0.001 | 0.001 | 0.000 | 0.004 | 0.005 | 0.009 | 0.000 | 0.000 | 65.4 | 3.04 |
| 18.0 | 0.000 | 0.000 | 0.000 | 0.001 | 0.000 | 0.000 | 0.000 | 0.000 | 53.1 | 1.07 |
| 18.2 | 0.000 | 0.002 | 0.001 | 0.051 | 0.001 | 0.000 | 0.005 | 0.002 | 223 | 4.49 |
| 18.4 | 0.002 | 0.015 | 0.006 | 0.436 | 0.007 | 0.000 | 0.041 | 0.014 | 541 | 10.9 |
| 18.6 | 0.007 | 0.032 | 0.013 | 0.943 | 0.016 | 0.001 | 0.088 | 0.030 | 771 | 15.5 |
| 18.8 | 0.007 | 0.020 | 0.008 | 0.609 | 0.010 | 0.001 | 0.056 | 0.019 | 685 | 13.8 |
| 19.0 | 0.007 | 0.007 | 0.002 | 0.232 | 0.003 | 0.002 | 0.019 | 0.006 | 465 | 9.44 |
| 19.2 | 0.016 | 0.008 | 0.002 | 0.322 | 0.004 | 0.005 | 0.024 | 0.008 | 326 | 6.68 |
| 19.4 | 0.011 | 0.004 | 0.001 | 0.189 | 0.002 | 0.003 | 0.014 | 0.005 | 212 | 4.35 |
| 19.6 | 0.002 | 0.000 | 0.000 | 0.025 | 0.000 | 0.000 | 0.002 | 0.001 | 92.2 | 1.9 |
| 19.8 | 0.000 | 0.000 | 0.000 | 0.001 | 0.000 | 0.000 | 0.000 | 0.000 | 23.5 | 0.483 |
| 20.6 | 0.000 | 0.000 | 0.000 | 0.005 | 0.000 | 0.002 | 0.000 | 0.000 | 70.2 | 2.34 |
| 20.8 | 0.001 | 0.002 | 0.001 | 0.075 | 0.005 | 0.034 | 0.004 | 0.000 | 222 | 7.4 |
| 21.0 | 0.003 | 0.007 | 0.003 | 0.301 | 0.018 | 0.136 | 0.015 | 0.001 | 420 | 13.9 |
| 21.2 | 0.006 | 0.008 | 0.003 | 0.378 | 0.022 | 0.169 | 0.018 | 0.001 | 484 | 16 |
| 21.4 | 0.006 | 0.003 | 0.001 | 0.201 | 0.011 | 0.088 | 0.009 | 0.000 | 353 | 11.7 |
| 21.6 | 0.002 | 0.001 | 0.000 | 0.059 | 0.003 | 0.025 | 0.003 | 0.000 | 169 | 5.59 |
| 21.8 | 0.000 | 0.000 | 0.000 | 0.008 | 0.000 | 0.003 | 0.000 | 0.000 | 54.3 | 1.79 |

The peaks at 1.5 keV are below. A peak's place in LAK is the energy that has the same share of the electrons above it.

| Phase | Binding energy (eV) | In LAK (eV) | Height (b/eV per atom) | Made of |
| --- | --- | --- | --- | --- |
| BeSeO3 | 0.5 ± <0.1 | 0.5 | 109 | Se p 39%, O p 36%, Se s 21% |
| BeSeO3 | 5.7 ± <0.1 | 5.7 | 173 | Se p 76%, O p 12% |
| BeSeO3 | 6.9 ± <0.1 | 6.9 | 81.9 | Se p 72%, O p 12% |
| BeSeO3 | 10.9 ± 0.1 | 11.0 | 254 | Se s 67%, O s 31% |
| BeSeO3 | 18.6 ± 0.5 | 19.1 | 771 | O s 91% |
| BeSeO3 | 21.2 ± 0.4 | 21.6 | 484 | O s 63%, Se s 34% |

### BeO, a competing phase

In r²SCAN, on a 12×12×6 mesh, the highest filled level is at 4.1349 eV. The settings and the last cycles are below, and then, as a sample of VASP's projections, those of the highest filled band at the first k-point. The atoms are 2 Be, 2 O, in that order.

```
ENCUT = 500
ISMEAR = 0
SIGMA = 0.03
METAGGA = R2SCAN
LORBIT = 1
RWIGS = 1.1 0.85

       N       E                     dE             d eps       ncg     rms          rms(c)
DAV:   6    -0.326060838150E+02   -0.72641E-05   -0.11551E-05  2624   0.302E-02    0.445E-03
DAV:   7    -0.326060861366E+02   -0.23215E-05   -0.15206E-07  1584   0.864E-03
   1 F= -.32606086E+02 E0= -.32606086E+02  d E =-.189709E-12

band     8 # energy    4.13492229 # occ.  2.00000000
ion      s     py     pz     px    dxy    dyz    dz2    dxz  x2-y2    tot
    1  0.000  0.000  0.022  0.000  0.000  0.000  0.041  0.000  0.000  0.063
    2  0.000  0.000  0.022  0.000  0.000  0.000  0.041  0.000  0.000  0.063
    3  0.000  0.000  0.379  0.000  0.000  0.000  0.000  0.000  0.000  0.380
    4  0.000  0.000  0.379  0.000  0.000  0.000  0.000  0.000  0.000  0.380
tot    0.000  0.000  0.803  0.000  0.000  0.000  0.083  0.000  0.000  0.886
```

In LAK, on a 12×12×6 mesh, the highest filled level is at 4.2162 eV. The settings and the last cycles are below, and then, as a sample of VASP's projections, those of the highest filled band at the first k-point. The atoms are 2 Be, 2 O, in that order.

```
ENCUT = 500
ISMEAR = 0
SIGMA = 0.03
METAGGA = LAK
LORBIT = 1
RWIGS = 1.1 0.85

       N       E                     dE             d eps       ncg     rms          rms(c)
DAV:   7    -0.297293290533E+02   -0.94874E-05   -0.50628E-06  2760   0.497E-02    0.192E-03
DAV:   8    -0.297293287459E+02    0.30740E-06   -0.19491E-06  1640   0.180E-02
   1 F= -.29729329E+02 E0= -.29729329E+02  d E =-.138955E-16

band     8 # energy    4.21616323 # occ.  2.00000000
ion      s     py     pz     px    dxy    dyz    dz2    dxz  x2-y2    tot
    1  0.000  0.000  0.023  0.000  0.000  0.000  0.042  0.000  0.000  0.064
    2  0.000  0.000  0.023  0.000  0.000  0.000  0.042  0.000  0.000  0.064
    3  0.000  0.000  0.378  0.000  0.000  0.000  0.000  0.000  0.000  0.378
    4  0.000  0.000  0.378  0.000  0.000  0.000  0.000  0.000  0.000  0.378
tot    0.000  0.000  0.801  0.000  0.000  0.000  0.084  0.000  0.000  0.885
```

The filled states of r²SCAN, per eV and atom, summed from VASP's projections with a Gaussian of standard deviation 0.15 eV, and the two spectra in barns per eV and atom, are below. Rows with next to no filled states are left out.

| Binding energy (eV) | Be s | Be p | Be d | O s | O p | At 1.5 keV | At 6 keV |
| --- | --- | --- | --- | --- | --- | --- | --- |
| -0.2 | 0.000 | 0.000 | 0.001 | 0.000 | 0.005 | 1.64 | 0.00807 |
| 0.0 | 0.000 | 0.003 | 0.004 | 0.000 | 0.041 | 4.83 | 0.0241 |
| 0.2 | 0.000 | 0.010 | 0.012 | 0.000 | 0.117 | 10.1 | 0.0509 |
| 0.4 | 0.000 | 0.020 | 0.020 | 0.000 | 0.199 | 16.5 | 0.0847 |
| 0.6 | 0.001 | 0.032 | 0.025 | 0.000 | 0.270 | 23.7 | 0.124 |
| 0.8 | 0.002 | 0.050 | 0.031 | 0.001 | 0.365 | 32.2 | 0.17 |
| 1.0 | 0.004 | 0.080 | 0.039 | 0.001 | 0.504 | 41.9 | 0.223 |
| 1.2 | 0.008 | 0.109 | 0.043 | 0.001 | 0.621 | 50.1 | 0.271 |
| 1.4 | 0.013 | 0.123 | 0.043 | 0.002 | 0.664 | 53.3 | 0.299 |
| 1.6 | 0.017 | 0.109 | 0.036 | 0.002 | 0.577 | 51 | 0.298 |
| 1.8 | 0.020 | 0.096 | 0.030 | 0.002 | 0.491 | 45.9 | 0.279 |
| 2.0 | 0.020 | 0.087 | 0.024 | 0.002 | 0.428 | 41.4 | 0.263 |
| 2.2 | 0.022 | 0.080 | 0.022 | 0.003 | 0.386 | 38.8 | 0.259 |
| 2.4 | 0.028 | 0.076 | 0.020 | 0.004 | 0.375 | 37.5 | 0.26 |
| 2.6 | 0.030 | 0.078 | 0.017 | 0.003 | 0.364 | 35.7 | 0.252 |
| 2.8 | 0.031 | 0.068 | 0.015 | 0.003 | 0.319 | 32.8 | 0.239 |
| 3.0 | 0.031 | 0.051 | 0.013 | 0.003 | 0.261 | 29.9 | 0.229 |
| 3.2 | 0.032 | 0.044 | 0.011 | 0.003 | 0.230 | 28.8 | 0.232 |
| 3.4 | 0.040 | 0.051 | 0.013 | 0.004 | 0.267 | 29.2 | 0.248 |
| 3.6 | 0.037 | 0.043 | 0.011 | 0.005 | 0.228 | 28.9 | 0.26 |
| 3.8 | 0.035 | 0.036 | 0.011 | 0.006 | 0.201 | 27.2 | 0.257 |
| 4.0 | 0.034 | 0.030 | 0.010 | 0.005 | 0.176 | 25.7 | 0.247 |
| 4.2 | 0.037 | 0.031 | 0.009 | 0.005 | 0.178 | 25.7 | 0.246 |
| 4.4 | 0.041 | 0.037 | 0.011 | 0.005 | 0.201 | 27.3 | 0.263 |
| 4.6 | 0.044 | 0.039 | 0.011 | 0.006 | 0.206 | 29.6 | 0.285 |
| 4.8 | 0.052 | 0.048 | 0.012 | 0.007 | 0.240 | 31 | 0.293 |
| 5.0 | 0.048 | 0.055 | 0.010 | 0.005 | 0.238 | 30.2 | 0.274 |
| 5.2 | 0.040 | 0.063 | 0.008 | 0.004 | 0.225 | 28.1 | 0.244 |
| 5.4 | 0.039 | 0.066 | 0.007 | 0.003 | 0.222 | 25.4 | 0.215 |
| 5.6 | 0.035 | 0.057 | 0.005 | 0.003 | 0.186 | 21 | 0.176 |
| 5.8 | 0.025 | 0.036 | 0.003 | 0.002 | 0.121 | 14.4 | 0.122 |
| 6.0 | 0.010 | 0.012 | 0.001 | 0.001 | 0.042 | 7.53 | 0.064 |
| 6.2 | 0.003 | 0.003 | 0.000 | 0.000 | 0.011 | 2.93 | 0.0247 |
| 6.4 | 0.001 | 0.001 | 0.000 | 0.000 | 0.004 | 0.908 | 0.00746 |
| 6.6 | 0.000 | 0.000 | 0.000 | 0.000 | 0.000 | 0.24 | 0.00191 |
| 17.0 | 0.000 | 0.000 | 0.000 | 0.003 | 0.000 | 52.8 | 1.03 |
| 17.2 | 0.000 | 0.010 | 0.004 | 0.075 | 0.000 | 193 | 3.77 |
| 17.4 | 0.004 | 0.052 | 0.020 | 0.418 | 0.000 | 428 | 8.35 |
| 17.6 | 0.013 | 0.084 | 0.032 | 0.693 | 0.001 | 616 | 12 |
| 17.8 | 0.023 | 0.072 | 0.027 | 0.636 | 0.001 | 640 | 12.5 |
| 18.0 | 0.028 | 0.051 | 0.018 | 0.494 | 0.001 | 537 | 10.5 |
| 18.2 | 0.026 | 0.032 | 0.011 | 0.337 | 0.001 | 402 | 7.83 |
| 18.4 | 0.024 | 0.021 | 0.007 | 0.246 | 0.001 | 292 | 5.69 |
| 18.6 | 0.022 | 0.014 | 0.004 | 0.182 | 0.001 | 219 | 4.26 |
| 18.8 | 0.022 | 0.009 | 0.003 | 0.151 | 0.001 | 170 | 3.3 |
| 19.0 | 0.019 | 0.006 | 0.002 | 0.114 | 0.000 | 133 | 2.58 |
| 19.2 | 0.017 | 0.004 | 0.001 | 0.091 | 0.000 | 101 | 1.97 |
| 19.4 | 0.013 | 0.002 | 0.000 | 0.064 | 0.000 | 71.7 | 1.39 |
| 19.6 | 0.008 | 0.001 | 0.000 | 0.036 | 0.000 | 42.8 | 0.83 |
| 19.8 | 0.002 | 0.000 | 0.000 | 0.010 | 0.000 | 19.4 | 0.376 |
| 20.0 | 0.000 | 0.000 | 0.000 | 0.001 | 0.000 | 6 | 0.116 |

The peaks at 1.5 keV are below. A peak's place in LAK is the energy that has the same share of the electrons above it.

| Phase | Binding energy (eV) | In LAK (eV) | Height (b/eV per atom) | Made of |
| --- | --- | --- | --- | --- |
| BeO | 1.4 ± <0.1 | 1.4 | 53.3 | O p 93% |
| BeO | 4.8 ± 0.1 | 4.7 | 31 | O p 60%, O s 20%, Be s 20% |
| BeO | 17.7 ± 0.5 | 18.2 | 650 | O s 100% |

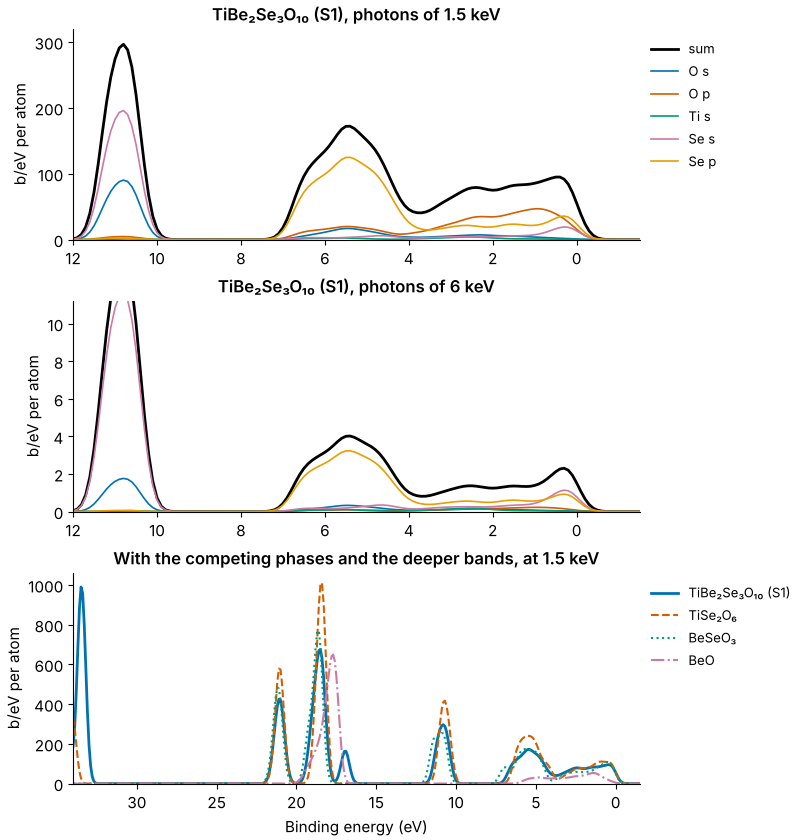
The valence photoemission of TiBe2Se3O10 (S1) in r²SCAN without spin–orbit coupling, by orbital at two photon energies, and beside its competing phases. Each crystal's energies are counted from its own valence top, or Fermi level if it has no gap, and lines are drawn 0.6 eV wide. The first two panels are scaled to the upper band, so a deeper peak may run off them.


Each is the whole time from the start to the converged result. Like runs can differ several times over from one machine to another.

```
```

## X-ray absorption at the K edges of TiBe2Se3O10, polymorph S1

At a K edge an X-ray lifts a 1s electron into the empty states that have p character at the same atom. The edge's place follows the atom's charge, and its shape the neighbours' arrangement, so it is a fingerprint of the site that needs no long-range order. An electron-loss spectrum at small angles has the same shape.

The hole pulls those states down, so it is put in. For each absorbing site a supercell is converged in r²SCAN at a cutoff of 450 eV, with the atoms held and one electron taken from that atom's 1s shell. With that density held, many more bands are found on a mesh at least as fine, and VASP sums the dipole transitions into the imaginary permittivity ε₂. It prints that multiplied by the factor CH_AMPLIFICATION, and the cross-section is σ = ωε₂V/c, with V the supercell's volume.

A transition's energy is the cost of making the hole, plus the empty level's own energy, which in a metal is counted from the Fermi level. That holds a constant of the absorber's PAW file, so only differences between crystals have meaning. The absorbing atom can have a fuller PAW file than the others, with its hole or without, so one supercell's energy and count of electrons can differ from one absorbing element to the next. The holes are made on sites that are picked to differ in the ground state's core levels and in neighbours, and each stands for the sites that are most like it in both. Quadrupole transitions, spin–orbit coupling, vibrations, multiplets and the hole's lifetime are left out.

Polymorph S1 has the space group P1 and 16 atoms in its cell.

For reference, TiSe2O6, BeSeO3 and BeO are relaxed in the same way and put through the same calculation. They made up the lowest mixture of competing phases at 0 K in the learned potential of the structure search. DFT may favour another mixture, so a sample that split could hold other phases, with other spectra.

### TiBe2Se3O10, polymorph S1

Within 0.02 Å its space group is P1, and its cell of 16 atoms has these vectors in Å, which fix x, y and z: a₁ = (4.5127, -0.0027, -0.0139); a₂ = (2.0658, 6.7133, -0.0053); a₃ = (1.5776, 2.8432, 6.9926). Each atom's number in VASP's tables for this cell (a supercell has its own), its site and its fractional coordinates are:

(This output is printed above, under “NMR shieldings of TiBe2Se3O10, polymorph S1”.)

(This table is printed above, under “NMR shieldings of TiBe2Se3O10, polymorph S1”.)

Its holes are made in a supercell of 64 atoms, in which a hole's images lie at least 9.4 Å away. The electron leaves the cell, whose charge a uniform background cancels.

With this electronic permittivity, from r²SCAN for independent particles, the images' energy is 0.579 eV.

```
  frequency dependent      REAL DIELECTRIC FUNCTION (independent particle, no local field effects) density-density
     E(ev)        X           Y           Z
  ------------------------------------------------
    0.000000    3.738391    3.736191    3.749023
```

Only the diagonal is shown and used.

A hole in Be1's 1s shell, on a 2×2×2 mesh. The settings with the hole are below, and then the last cycles without it and with it.

(This output is printed above, under “Core-level photoemission of TiBe2Se3O10, polymorph S1”.)

The transitions use 672 bands on a 3×3×3 mesh, and are amplified 400 times. These are VASP's rows round the strongest, with the energy in eV on its own scale and ε₂ along xx, yy and zz, cut of the off-diagonal columns, which aren't used:

```
    116.567443284819      1.208495537477      0.995736271510      0.014340254692
    116.589829040033      1.459907468234      1.255731227966      0.016762924543
    116.612214795247      1.644622157429      1.479307866840      0.015729033080
    116.634600550461      2.165725743215      2.021905886081      0.014196887044
    116.656986305675      3.302151220127      3.122916596427      0.014595632471
    116.679372060889      4.552464855095      4.308865482212      0.015346637858
    116.701757816103      4.924812970214      4.656006815211      0.013606530647
    116.724143571317      4.006494815781      3.786554381735      0.009315103717
    116.746529326531      2.413884727630      2.284415642008      0.004815653149
    116.768915081745      1.077528797514      1.025835241646      0.002015226723
    116.791300836959      0.432659792974      0.431578199204      0.001495308991
    116.813686592173      0.436911141653      0.489263163489      0.003847271248
    116.836072347387      0.957026934056      1.102342576238      0.010500525131
```

In the strongest row the mean of xx, yy and zz is 3.2, so before any further broadening σ = 116.7 eV × (3.2/400) × 848 Å³/(ħc = 1973.3 eV Å) = 40.1 Mb, as 1 Å² is 100 Mb. The table's scale differs from the bands' by a constant, and on theirs that row is at 9.62 eV.

With the PAW file's arbitrary constant, the hole changes the energy by (-615.369) − (-611.006) = -4.363 eV, and the lowest empty level is at 4.000 eV. So on the scale with that constant, which isn't the photon's energy, the transitions begin at -0.363 eV. This site stands for Be1.

A hole in Be2's 1s shell, on a 2×2×2 mesh. The settings with the hole are below, and then the last cycles without it and with it.

(This output is printed above, under “Core-level photoemission of TiBe2Se3O10, polymorph S1”.)

The transitions use 672 bands on a 3×3×3 mesh, and are amplified 400 times. These are VASP's rows round the strongest, with the energy in eV on its own scale and ε₂ along xx, yy and zz, cut of the off-diagonal columns, which aren't used:

```
    117.758473047391      0.251826416471      0.350662002929      1.756073355840
    117.780700678333      0.410155158232      0.472044271577      2.494195233733
    117.802928309274      0.558967120138      0.568398647009      3.044069117669
    117.825155940216      0.652190586094      0.666820814396      3.575806194016
    117.847383571157      0.690606310782      0.778378318736      4.413226978499
    117.869611202098      0.690084103371      0.848500364808      5.523638607965
    117.891838833040      0.655892927946      0.838721225016      6.298302461371
    117.914066463981      0.602075139273      0.790164043830      6.074001520954
    117.936294094923      0.562398071594      0.749387034880      4.964247282712
    117.958521725864      0.551549207098      0.698499919665      3.703587218479
    117.980749356805      0.551794299540      0.648824154508      2.800752598051
    118.002976987747      0.558492602717      0.686525651935      2.307331849004
    118.025204618688      0.587769482765      0.822518987974      2.093190371669
```

In the strongest row the mean of xx, yy and zz is 2.6, so before any further broadening σ = 117.9 eV × (2.6/400) × 848 Å³/(ħc = 1973.3 eV Å) = 32.9 Mb, as 1 Å² is 100 Mb. The table's scale differs from the bands' by a constant, and on theirs that row is at 10.81 eV.

With the PAW file's arbitrary constant, the hole changes the energy by (-614.684) − (-611.004) = -3.680 eV, and the lowest empty level is at 4.239 eV. So on the scale with that constant, which isn't the photon's energy, the transitions begin at 0.559 eV. This site stands for Be2.

A hole in O3's 1s shell, on a 2×2×2 mesh. The settings with the hole are below, and then the last cycles without it and with it.

(This output is printed above, under “Core-level photoemission of TiBe2Se3O10, polymorph S1”.)

The transitions use 672 bands on a 3×3×3 mesh, and are amplified 10000 times. These are VASP's rows round the strongest, with the energy in eV on its own scale and ε₂ along xx, yy and zz, cut of the off-diagonal columns, which aren't used:

```
    518.177029979692      0.000118334574      0.009196508824      0.014895320659
    518.199999655382      0.000925755465      0.072531137019      0.117536981960
    518.222969331072      0.004841361201      0.383037917592      0.620997045344
    518.245939006763      0.016967335510      1.358014174895      2.202499126159
    518.268908682453      0.039945128941      3.239810333644      5.255978176797
    518.291878358143      0.063295953471      5.210094484097      8.453893578621
    518.314848033834      0.067595997531      5.652955986187      9.173151351782
    518.337817709524      0.048673507009      4.137797783341      6.714330681639
    518.360787385214      0.023619486257      2.041049568954      3.311645753187
    518.383757060905      0.007713459235      0.677164055523      1.098542601107
    518.406726736595      0.001691708818      0.150734463464      0.244485799837
    518.429696412285      0.000248551573      0.022450193707      0.036405995199
    518.452666087976      0.000024412343      0.002231175290      0.003617408912
```

In the strongest row the mean of xx, yy and zz is 4.96, so before any further broadening σ = 518.3 eV × (4.96/10000) × 848 Å³/(ħc = 1973.3 eV Å) = 11.1 Mb, as 1 Å² is 100 Mb. The table's scale differs from the bands' by a constant, and on theirs that row is at 3.61 eV.

With the PAW file's arbitrary constant, the hole changes the energy by (-739.208) − (-611.076) = -128.132 eV, and the lowest empty level is at 3.589 eV. So on the scale with that constant, which isn't the photon's energy, the transitions begin at -124.543 eV. This site stands for O2, O3.

A hole in O4's 1s shell, on a 2×2×2 mesh. The settings with the hole are below, and then the last cycles without it and with it.

(This output is printed above, under “Core-level photoemission of TiBe2Se3O10, polymorph S1”.)

The transitions use 672 bands on a 3×3×3 mesh, and are amplified 10000 times. These are VASP's rows round the strongest, with the energy in eV on its own scale and ε₂ along xx, yy and zz, cut of the off-diagonal columns, which aren't used:

```
    518.752728921142      0.050009457277      0.006301820847      0.003793558458
    518.775632866353      0.042342663256      0.048593648956      0.011830285183
    518.798536811565      0.221132046330      0.286620090585      0.068349521224
    518.821440756776      0.870604037563      1.130031711048      0.269508465508
    518.844344701988      2.299016773833      2.982875486509      0.711752483776
    518.867248647199      4.080961108484      5.291988047913      1.263588631769
    518.890152592411      4.888245339883      6.335585027384      1.514201911835
    518.913056537622      3.964857523087      5.137275154248      1.229391133544
    518.935960482834      2.183207935851      2.829097563731      0.678162266898
    518.958864428045      0.817056801736      1.059482305230      0.254491135415
    518.981768373257      0.207733885689      0.269705533450      0.064938105321
    519.004672318468      0.036025988108      0.046591308402      0.011243727241
    519.027576263680      0.007184100847      0.005656881468      0.001323972999
```

In the strongest row the mean of xx, yy and zz is 4.25, so before any further broadening σ = 518.9 eV × (4.25/10000) × 848 Å³/(ħc = 1973.3 eV Å) = 9.47 Mb, as 1 Å² is 100 Mb. The table's scale differs from the bands' by a constant, and on theirs that row is at 4.19 eV.

With the PAW file's arbitrary constant, the hole changes the energy by (-739.500) − (-611.096) = -128.404 eV, and the lowest empty level is at 3.908 eV. So on the scale with that constant, which isn't the photon's energy, the transitions begin at -124.496 eV. This site stands for O4, O7, O9.

A hole in O5's 1s shell, on a 2×2×2 mesh. The settings with the hole are below, and then the last cycles without it and with it.

(This output is printed above, under “Core-level photoemission of TiBe2Se3O10, polymorph S1”.)

The transitions use 672 bands on a 3×3×3 mesh, and are amplified 10000 times. These are VASP's rows round the strongest, with the energy in eV on its own scale and ε₂ along xx, yy and zz, cut of the off-diagonal columns, which aren't used:

```
    517.982634894454      0.006849681069      0.000169167518      0.008877435190
    518.005523301297      0.065628781281      0.001621376592      0.085009738598
    518.028411708138      0.417985259278      0.010330201540      0.541116417392
    518.051300114980      1.769492662216      0.043748740699      2.289476841101
    518.074188521823      4.978074376256      0.123126845607      6.437435876050
    518.097076928664      9.303226534632      0.230197208660     12.024277928448
    518.119965335506     11.543614892488      0.285745285541     14.912615623115
    518.142853742349      9.504245014220      0.235351605675     12.272442976992
    518.165742149190      5.188746331488      0.128532334886      6.697201606054
    518.188630556032      1.876990867447      0.046510192606      2.421738854993
    518.211518962874      0.449572816131      0.011143099385      0.579850447257
    518.234407369716      0.071247126042      0.001766348511      0.091865000622
    518.257295776558      0.007465713431      0.000185125546      0.009623561390
```

In the strongest row the mean of xx, yy and zz is 8.91, so before any further broadening σ = 518.1 eV × (8.91/10000) × 848 Å³/(ħc = 1973.3 eV Å) = 19.8 Mb, as 1 Å² is 100 Mb. The table's scale differs from the bands' by a constant, and on theirs that row is at 3.42 eV.

With the PAW file's arbitrary constant, the hole changes the energy by (-738.958) − (-611.071) = -127.887 eV, and the lowest empty level is at 3.406 eV. So on the scale with that constant, which isn't the photon's energy, the transitions begin at -124.481 eV. This site stands for O5.

A hole in O6's 1s shell, on a 2×2×2 mesh. The settings with the hole are below, and then the last cycles without it and with it.

(This output is printed above, under “Core-level photoemission of TiBe2Se3O10, polymorph S1”.)

The transitions use 672 bands on a 3×3×3 mesh, and are amplified 10000 times. These are VASP's rows round the strongest, with the energy in eV on its own scale and ε₂ along xx, yy and zz, cut of the off-diagonal columns, which aren't used:

```
    519.905760688988      0.758707349875      0.400433673487      0.314389142735
    519.928807535251      0.981822102744      0.436680673466      0.458390448050
    519.951854381514      1.231254444988      0.379031656078      0.619853380471
    519.974901227777      1.935351714114      0.359863244253      0.926757087923
    519.997948074040      3.579849076693      0.502345542414      1.568468579831
    520.020994920302      5.830881102529      0.744384277583      2.439282212005
    520.044041766565      7.102888650797      0.870676855474      2.926684910645
    520.067088612828      6.187267430233      0.777647988842      2.554556007837
    520.090135459091      3.990536091089      0.612488614558      1.666199467484
    520.113182305354      2.350399955436      0.553088716135      0.948083848997
    520.136229151617      1.999466865405      0.620883455250      0.656425325381
    520.159275997880      2.449036787602      0.763683662094      0.631281967243
    520.182322844143      2.833850364575      0.904668667590      0.658153922519
```

In the strongest row the mean of xx, yy and zz is 3.63, so before any further broadening σ = 520.0 eV × (3.63/10000) × 848 Å³/(ħc = 1973.3 eV Å) = 8.12 Mb, as 1 Å² is 100 Mb. The table's scale differs from the bands' by a constant, and on theirs that row is at 5.34 eV.

With the PAW file's arbitrary constant, the hole changes the energy by (-739.706) − (-611.083) = -128.623 eV, and the lowest empty level is at 3.528 eV. So on the scale with that constant, which isn't the photon's energy, the transitions begin at -125.095 eV. This site stands for O1, O6, O10.

A hole in O8's 1s shell, on a 2×2×2 mesh. The settings with the hole are below, and then the last cycles without it and with it.

(This output is printed above, under “Core-level photoemission of TiBe2Se3O10, polymorph S1”.)

The transitions use 672 bands on a 3×3×3 mesh, and are amplified 10000 times. These are VASP's rows round the strongest, with the energy in eV on its own scale and ε₂ along xx, yy and zz, cut of the off-diagonal columns, which aren't used:

```
    517.551703790231      0.046652598675      0.000562988022      0.029175546242
    517.575006294762      0.302240191593      0.004487990690      0.190104994279
    517.598308799293      1.275747791436      0.028093044977      0.809383149966
    517.621611303824      3.521868528383      0.144407626505      2.271153996336
    517.644913808355      6.423949933505      0.582818393728      4.292817419520
    517.668216312887      7.942634549573      1.699707873051      5.737964779001
    517.691518817418      7.036675337987      3.376169345698      5.880395741625
    517.714821321949      4.866861498292      4.437879206092      4.946481407342
    517.738123826480      2.789838907764      3.818938335369      3.354814180411
    517.761426331011      1.305784013530      2.169480939680      1.690855345008
    517.784728835542      0.560922741954      0.922600765589      0.596436601067
    517.808031340073      0.447066706018      0.563155687494      0.158938286384
    517.831333844604      0.598894899817      0.663290693059      0.059225781323
```

In the strongest row the mean of xx, yy and zz is 5.43, so before any further broadening σ = 517.7 eV × (5.43/10000) × 848 Å³/(ħc = 1973.3 eV Å) = 12.1 Mb, as 1 Å² is 100 Mb. The table's scale differs from the bands' by a constant, and on theirs that row is at 2.99 eV.

With the PAW file's arbitrary constant, the hole changes the energy by (-740.511) − (-611.072) = -129.440 eV, and the lowest empty level is at 2.955 eV. So on the scale with that constant, which isn't the photon's energy, the transitions begin at -126.485 eV. This site stands for O8.

A hole in Ti1's 1s shell, on a 2×2×2 mesh. The settings with the hole are below, and then the last cycles without it and with it.

```
ENCUT = 450
LREAL = Auto
NBANDS = 195
ISMEAR = 0
SIGMA = 0.03
NELECT = 370.0
METAGGA = R2SCAN
ICORELEVEL = 2
CLNT = 3
CLN = 1
CLL = 0
CLZ = 1

       N       E                     dE             d eps       ncg     rms          rms(c)
DAV:   7    -0.613496262819E+03    0.13025E-03   -0.69783E-04  4176   0.107E-01    0.532E-02
DAV:   8    -0.613496274771E+03   -0.11952E-04   -0.28176E-04  2608   0.603E-02
   1 F= -.61349627E+03 E0= -.61349627E+03  d E =-.157171E-12
the core state eigenenergies are
  49-  1s  -4906.8228  2s   -544.5248  2p   -452.3856

       N       E                     dE             d eps       ncg     rms          rms(c)
DAV:  14    -0.722360414030E+03   -0.19626E-03   -0.13773E-03  4800   0.144E-01    0.598E-02
DAV:  15    -0.722360477704E+03   -0.63674E-04   -0.17747E-04  2336   0.537E-02
   1 F= -.72236048E+03 E0= -.72236048E+03  d E =-.274186E-37
```

The transitions use 672 bands on a 3×3×3 mesh, and are amplified 900000 times. These are VASP's rows round the strongest, with the energy in eV on its own scale and ε₂ along xx, yy and zz, cut of the off-diagonal columns, which aren't used:

```
   4868.245221179981      0.000017136287      0.000056101625      0.000025371725
   4868.271188005268      0.000364720524      0.001195314017      0.000540666880
   4868.297154830557      0.004596683688      0.015082736116      0.006823793679
   4868.323121655844      0.034343430552      0.112831699831      0.051062256991
   4868.349088481133      0.152216352453      0.500751911422      0.226693142066
   4868.375055306420      0.400311145247      1.318670122868      0.597199689986
   4868.401022131708      0.624508321153      2.059864519399      0.933267383179
   4868.426988956996      0.577522012222      1.907213582047      0.864494036746
   4868.452955782283      0.316235981310      1.045510466376      0.474124271330
   4868.478922607572      0.102394495213      0.338866135998      0.153742553374
   4868.504889432859      0.019575633996      0.064840560200      0.029431451202
   4868.530856258148      0.002206325652      0.007313501979      0.003321108596
   4868.556823083435      0.000146387948      0.000485550926      0.000220585476
```

In the strongest row the mean of xx, yy and zz is 1.21, so before any further broadening σ = 4868.4 eV × (1.21/900000) × 848 Å³/(ħc = 1973.3 eV Å) = 0.28 Mb, as 1 Å² is 100 Mb. The table's scale differs from the bands' by a constant, and on theirs that row is at 4.05 eV.

With the PAW file's arbitrary constant, the hole changes the energy by (-722.360) − (-613.496) = -108.864 eV, and the lowest empty level is at 1.739 eV. So on the scale with that constant, which isn't the photon's energy, the transitions begin at -107.125 eV. This site stands for Ti1.

A hole in Se2's 1s shell, on a 2×2×2 mesh. The settings with the hole are below, and then the last cycles without it and with it.

```
ENCUT = 450
LREAL = Auto
NBANDS = 194
ISMEAR = 0
SIGMA = 0.03
METAGGA = R2SCAN
ICORELEVEL = 2
CLNT = 4
CLN = 1
CLL = 0
CLZ = 1
NELECT = 368.0

       N       E                     dE             d eps       ncg     rms          rms(c)
DAV:   8    -0.611096261746E+03    0.14555E-04   -0.13586E-03  3448   0.101E-01    0.414E-02
DAV:   9    -0.611096256635E+03    0.51109E-05   -0.86258E-05  1808   0.367E-02
   1 F= -.61109626E+03 E0= -.61109626E+03  d E =-.260739E-16
the core state eigenenergies are
  53-  1s -12573.5526  2s  -1627.3634  2p  -1435.2759  3s   -219.4768  3p   -158.1631
       3d    -56.3785

       N       E                     dE             d eps       ncg     rms          rms(c)
DAV:  11    -0.301694761350E+03   -0.98505E-04   -0.90918E-04  3816   0.944E-02    0.572E-02
DAV:  12    -0.301694796878E+03   -0.35529E-04   -0.21555E-04  2672   0.530E-02
   1 F= -.30169480E+03 E0= -.30169480E+03  d E =-.217183E-24
```

The transitions use 672 bands on a 3×3×3 mesh, and are amplified 6e+06 times. These are VASP's rows round the strongest, with the energy in eV on its own scale and ε₂ along xx, yy and zz, cut of the off-diagonal columns, which aren't used:

```
  12506.037637792320      0.018318144539      0.012117480559      0.000687427777
  12506.062279340240      0.211996941373      0.140201038074      0.008031811514
  12506.086920888158      1.513849247736      1.000901437518      0.057926394138
  12506.111562436077      6.670872048897      4.409352125460      0.257895684011
  12506.136203983995     18.141290622487     11.987827633144      0.708824017860
  12506.160845531915     30.449070034645     20.115154622457      1.202750419877
  12506.185487079832     31.544989812274     20.833102093659      1.259983571740
  12506.210128627752     20.172631174125     13.318575942154      0.814909752490
  12506.234770175670      7.963252356599      5.255998488036      0.325391278390
  12506.259411723589      1.940566580974      1.280445148974      0.080212900527
  12506.284053271507      0.291934430094      0.192567929010      0.012206989510
  12506.308694819427      0.027112119119      0.017878341111      0.001146772942
  12506.333336367346      0.001554389329      0.001024679259      0.000066500390
```

In the strongest row the mean of xx, yy and zz is 17.9, so before any further broadening σ = 12506.2 eV × (17.9/6e+06) × 848 Å³/(ħc = 1973.3 eV Å) = 1.6 Mb, as 1 Å² is 100 Mb. The table's scale differs from the bands' by a constant, and on theirs that row is at 2.64 eV.

With the PAW file's arbitrary constant, the hole changes the energy by (-301.695) − (-611.096) = 309.401 eV, and the lowest empty level is at 2.630 eV. So on the scale with that constant, which isn't the photon's energy, the transitions begin at 312.031 eV. This site stands for Se1, Se2.

A hole in Se3's 1s shell, on a 2×2×2 mesh. The settings with the hole are below, and then the last cycles without it and with it.

```
ENCUT = 450
LREAL = Auto
NBANDS = 194
ISMEAR = 0
SIGMA = 0.03
METAGGA = R2SCAN
ICORELEVEL = 2
CLNT = 4
CLN = 1
CLL = 0
CLZ = 1
NELECT = 368.0

       N       E                     dE             d eps       ncg     rms          rms(c)
DAV:   8    -0.611096614601E+03    0.17892E-04   -0.14406E-03  3464   0.104E-01    0.422E-02
DAV:   9    -0.611096607654E+03    0.69475E-05   -0.90866E-05  1816   0.377E-02
   1 F= -.61109661E+03 E0= -.61109661E+03  d E =-.643374E-20
the core state eigenenergies are
  53-  1s -12573.8909  2s  -1627.6926  2p  -1435.6077  3s   -219.7520  3p   -158.4370
       3d    -56.6498

       N       E                     dE             d eps       ncg     rms          rms(c)
DAV:  12    -0.301320057532E+03   -0.98324E-04   -0.28111E-04  2800   0.634E-02    0.319E-02
DAV:  13    -0.301320118681E+03   -0.61149E-04   -0.12934E-04  2016   0.426E-02
   1 F= -.30132012E+03 E0= -.30132012E+03  d E =-.251289E-33
```

The transitions use 672 bands on a 3×3×3 mesh, and are amplified 6e+06 times. These are VASP's rows round the strongest, with the energy in eV on its own scale and ε₂ along xx, yy and zz, cut of the off-diagonal columns, which aren't used:

```
  12505.527909196348      0.000538558846      0.000693210896      0.003364962040
  12505.552545564302      0.008611970184      0.011062235521      0.053626478125
  12505.577181932256      0.085630098709      0.109761031245      0.531513137619
  12505.601818300211      0.529390853690      0.677125739897      3.276102461724
  12505.626454668165      2.034505590399      2.596746466669     12.554938322737
  12505.651091036119      4.858704344869      6.188585540112     29.903894897060
  12505.675727404076      7.207041160436      9.161459137424     44.247271938513
  12505.700363772030      6.636280229406      8.420093333598     40.648021963823
  12505.725000139984      3.790990088505      4.801595795941     23.169002746341
  12505.749636507939      1.342625304601      1.697814100013      8.188346058415
  12505.774272875893      0.294605818578      0.372000194140      1.793116491493
  12505.798909243847      0.040024642204      0.050473125013      0.243138104086
  12505.823545611802      0.003364658272      0.004238060840      0.020401023983
```

In the strongest row the mean of xx, yy and zz is 20.2, so before any further broadening σ = 12505.7 eV × (20.2/6e+06) × 848 Å³/(ħc = 1973.3 eV Å) = 1.81 Mb, as 1 Å² is 100 Mb. The table's scale differs from the bands' by a constant, and on theirs that row is at 2.13 eV.

With the PAW file's arbitrary constant, the hole changes the energy by (-301.320) − (-611.097) = 309.776 eV, and the lowest empty level is at 2.132 eV. So on the scale with that constant, which isn't the photon's energy, the transitions begin at 311.908 eV. This site stands for Se3.

### TiSe2O6, a competing phase

Within 0.02 Å its space group is P21/c, and its cell of 18 atoms has these vectors in Å, which fix x, y and z: a₁ = (-4.7270, 0.0000, -0.0033); a₂ = (2.2996, 0.0000, -6.3112); a₃ = (0.0000, -8.2829, 0.0000). Each atom's number in VASP's tables for this cell (a supercell has its own), its site and its fractional coordinates are:

(This output is printed above, under “NMR shieldings of TiBe2Se3O10, polymorph S1”.)

(This table is printed above, under “NMR shieldings of TiBe2Se3O10, polymorph S1”.)

Its holes are made in a supercell of 54 atoms, in which a hole's images lie at least 9.4 Å away. The electron leaves the cell, whose charge a uniform background cancels.

With this electronic permittivity, from r²SCAN for independent particles, the images' energy is 0.485 eV.

(This output is printed above, under “Core-level photoemission of TiBe2Se3O10, polymorph S1”.)

A hole in O1's 1s shell, on a 2×2×2 mesh. The settings with the hole are below, and then the last cycles without it and with it.

(This output is printed above, under “Core-level photoemission of TiBe2Se3O10, polymorph S1”.)

The transitions use 592 bands on a 3×3×3 mesh, and are amplified 10000 times. These are VASP's rows round the strongest, with the energy in eV on its own scale and ε₂ along xx, yy and zz, cut of the off-diagonal columns, which aren't used:

```
    519.523617586176      0.121114388262      0.106367762128      1.216392487856
    519.546490423177      0.156047671948      0.138183593815      1.745853970367
    519.569363260177      0.236440051282      0.208913028358      2.898102746437
    519.592236097177      0.416260204130      0.354310601602      5.340451040568
    519.615108934178      0.709330282869      0.571568697299      9.168987313134
    519.637981771178      0.983622944305      0.742848053661     12.526547074401
    519.660854608178      1.035651311787      0.723519722459     12.827339201560
    519.683727445179      0.813891072318      0.520288903518      9.740199389450
    519.706600282179      0.473518902045      0.276340366025      5.472407396218
    519.729473119179      0.201425238212      0.108063606694      2.257412982576
    519.752345956180      0.061673954698      0.030800890233      0.674660160658
    519.775218793180      0.013386663854      0.006310260809      0.143900099353
    519.798091630180      0.002032623264      0.000915976305      0.021595050363
```

In the strongest row the mean of xx, yy and zz is 4.86, so before any further broadening σ = 519.7 eV × (4.86/10000) × 741 Å³/(ħc = 1973.3 eV Å) = 9.49 Mb, as 1 Å² is 100 Mb. The table's scale differs from the bands' by a constant, and on theirs that row is at 4.96 eV.

With the PAW file's arbitrary constant, the hole changes the energy by (-681.769) − (-552.674) = -129.095 eV, and the lowest empty level is at 3.622 eV. So on the scale with that constant, which isn't the photon's energy, the transitions begin at -125.473 eV. This site stands for O1, O2, O3.

A hole in Ti1's 1s shell, on a 2×2×2 mesh. The settings with the hole are below, and then the last cycles without it and with it.

```
ENCUT = 450
LREAL = Auto
NBANDS = 184
ISMEAR = 0
SIGMA = 0.03
NELECT = 350.0
METAGGA = R2SCAN
ICORELEVEL = 2
CLNT = 2
CLN = 1
CLL = 0
CLZ = 1

       N       E                     dE             d eps       ncg     rms          rms(c)
DAV:   7    -0.555058821604E+03   -0.11994E-03   -0.13477E-03  4792   0.139E-01    0.560E-02
DAV:   8    -0.555058812819E+03    0.87845E-05   -0.16616E-04  2368   0.661E-02
   1 F= -.55505881E+03 E0= -.55505881E+03  d E =-.918058E-49
the core state eigenenergies are
  37-  1s  -4907.2031  2s   -545.0547  2p   -452.9038

       N       E                     dE             d eps       ncg     rms          rms(c)
DAV:  15    -0.663872478875E+03    0.16788E-04   -0.60965E-04  4064   0.928E-02    0.358E-02
DAV:  16    -0.663872489267E+03   -0.10391E-04   -0.72468E-05  1832   0.659E-02
   1 F= -.66387249E+03 E0= -.66387249E+03  d E =-.153502E-13
```

The transitions use 592 bands on a 3×3×3 mesh, and are amplified 900000 times. These are VASP's rows round the strongest, with the energy in eV on its own scale and ε₂ along xx, yy and zz, cut of the off-diagonal columns, which aren't used:

```
   4883.818784564572      0.472760421238      0.498856526174      0.639731019553
   4883.844695198390      0.320981058510      0.282998713794      0.469276257539
   4883.870605832208      0.250387245023      0.257829442881      0.447420476892
   4883.896516466026      0.250373832013      0.505236894731      0.545773219200
   4883.922427099844      0.312223054322      0.941009981599      0.742968164176
   4883.948337733662      0.438823668646      1.223148346180      0.971038904491
   4883.974248367480      0.578021477940      1.173395126171      1.073285314854
   4884.000159001298      0.650116489819      1.027913770676      1.008465553850
   4884.026069635116      0.604388811498      0.989860162835      0.891181901559
   4884.051980268933      0.478087642227      1.071669971042      0.833873300798
   4884.077890902751      0.350865695953      1.158980562382      0.803305932715
   4884.103801536569      0.262456558946      1.044228630228      0.669114343584
   4884.129712170387      0.247934087627      0.793470148852      0.450449938895
```

In the strongest row the mean of xx, yy and zz is 0.942, so before any further broadening σ = 4884.0 eV × (0.942/900000) × 741 Å³/(ħc = 1973.3 eV Å) = 0.192 Mb, as 1 Å² is 100 Mb. The table's scale differs from the bands' by a constant, and on theirs that row is at 19.63 eV.

With the PAW file's arbitrary constant, the hole changes the energy by (-663.872) − (-555.059) = -108.814 eV, and the lowest empty level is at 2.000 eV. So on the scale with that constant, which isn't the photon's energy, the transitions begin at -106.814 eV. This site stands for Ti1.

A hole in Se1's 1s shell, on a 2×2×2 mesh. The settings with the hole are below, and then the last cycles without it and with it.

```
ENCUT = 450
LREAL = Auto
NBANDS = 183
ISMEAR = 0
SIGMA = 0.03
METAGGA = R2SCAN
ICORELEVEL = 2
CLNT = 3
CLN = 1
CLL = 0
CLZ = 1
NELECT = 348.0

       N       E                     dE             d eps       ncg     rms          rms(c)
DAV:   7    -0.552685156748E+03    0.62242E-04   -0.17242E-04  2096   0.485E-02    0.402E-02
DAV:   8    -0.552685191136E+03   -0.34388E-04   -0.20578E-04  2368   0.434E-02
   1 F= -.55268519E+03 E0= -.55268519E+03  d E =-.203201E-22
the core state eigenenergies are
  43-  1s -12573.3657  2s  -1627.1674  2p  -1435.0812  3s   -219.2646  3p   -157.9503
       3d    -56.1638

       N       E                     dE             d eps       ncg     rms          rms(c)
DAV:  11    -0.243610507439E+03   -0.51298E-04   -0.10067E-03  3304   0.930E-02    0.483E-02
DAV:  12    -0.243610493153E+03    0.14286E-04   -0.10244E-04  1960   0.496E-02
   1 F= -.24361049E+03 E0= -.24361049E+03  d E =-.145989E-13
```

The transitions use 592 bands on a 3×3×3 mesh, and are amplified 6e+06 times. These are VASP's rows round the strongest, with the energy in eV on its own scale and ε₂ along xx, yy and zz, cut of the off-diagonal columns, which aren't used:

```
  12506.664989560315      0.054240009289      0.021528734558      0.003211749407
  12506.689619709898      0.413662887485      0.162864591036      0.022888410504
  12506.714249859482      2.021706608037      0.803823932857      0.109074516507
  12506.738880009065      6.530944155787      2.641018508740      0.343447599814
  12506.763510158649     14.707223999579      6.095768542170      0.757770272382
  12506.788140308232     24.446475194195     10.410252646020      1.247933335313
  12506.812770457816     30.517055333608     13.260483174739      1.558148304149
  12506.837400607399     27.487025448635     12.058210585375      1.405874670162
  12506.862030756982     16.831301493946      7.396491941635      0.859515927162
  12506.886660906566      6.704688746545      2.940001588649      0.340708689147
  12506.911291056149      1.696101238541      0.741044438586      0.085863841969
  12506.935921205733      0.269484463176      0.117926986305      0.017107195452
  12506.960551355316      0.027987792211      0.018074662124      0.033294176540
```

In the strongest row the mean of xx, yy and zz is 15.1, so before any further broadening σ = 12506.8 eV × (15.1/6e+06) × 741 Å³/(ħc = 1973.3 eV Å) = 1.18 Mb, as 1 Å² is 100 Mb. The table's scale differs from the bands' by a constant, and on theirs that row is at 3.27 eV.

With the PAW file's arbitrary constant, the hole changes the energy by (-243.610) − (-552.685) = 309.075 eV, and the lowest empty level is at 2.888 eV. So on the scale with that constant, which isn't the photon's energy, the transitions begin at 311.962 eV. This site stands for Se1.

### BeSeO3, a competing phase

Within 0.02 Å its space group is Pbca, and its cell of 40 atoms has these vectors in Å, which fix x, y and z: a₁ = (6.7462, 0.0000, 0.0000); a₂ = (0.0000, 6.7729, 0.0000); a₃ = (0.0000, 0.0000, 10.2628). Each atom's number in VASP's tables for this cell (a supercell has its own), its site and its fractional coordinates are:

(This output is printed above, under “NMR shieldings of TiBe2Se3O10, polymorph S1”.)

(This table is printed above, under “NMR shieldings of TiBe2Se3O10, polymorph S1”.)

Its holes are made in a supercell of 80 atoms, in which a hole's images lie at least 9.6 Å away. The electron leaves the cell, whose charge a uniform background cancels.

With this electronic permittivity, from r²SCAN for independent particles, the images' energy is 0.601 eV.

(This output is printed above, under “Core-level photoemission of TiBe2Se3O10, polymorph S1”.)

A hole in Be1's 1s shell, on a 2×2×2 mesh. The settings with the hole are below, and then the last cycles without it and with it.

(This output is printed above, under “Core-level photoemission of TiBe2Se3O10, polymorph S1”.)

The transitions use 736 bands on a 3×3×3 mesh, and are amplified 400 times. These are VASP's rows round the strongest, with the energy in eV on its own scale and ε₂ along xx, yy and zz, cut of the off-diagonal columns, which aren't used:

```
    116.692217958279      0.029024796454      0.117111413704      0.046679398299
    116.711082142008      0.098270637404      0.397448678783      0.138595572008
    116.729946325737      0.288606481062      1.163200916592      0.399263819215
    116.748810509467      0.670962619028      2.691800549949      0.920082966544
    116.767674693196      1.235468741128      4.928020482782      1.680979402097
    116.786538876925      1.818737492564      7.200387912537      2.454523822810
    116.805403060655      2.167419826596      8.495114051750      2.896412540038
    116.824267244384      2.123554666260      8.212220209913      2.799403401470
    116.843131428114      1.739851354964      6.613983666566      2.249548184033
    116.861995611843      1.209162245181      4.505679482252      1.523866942108
    116.880859795572      0.716502773268      2.615828207860      0.876737118527
    116.899723979302      0.359078409060      1.287376306842      0.426816718552
    116.918588163031      0.149309147013      0.527838197510      0.173160561200
```

In the strongest row the mean of xx, yy and zz is 4.52, so before any further broadening σ = 116.8 eV × (4.52/400) × 938 Å³/(ħc = 1973.3 eV Å) = 62.7 Mb, as 1 Å² is 100 Mb. The table's scale differs from the bands' by a constant, and on theirs that row is at 9.72 eV.

With the PAW file's arbitrary constant, the hole changes the energy by (-721.271) − (-716.798) = -4.473 eV, and the lowest empty level is at 5.990 eV. So on the scale with that constant, which isn't the photon's energy, the transitions begin at 1.517 eV. This site stands for Be1.

A hole in O1's 1s shell, on a 2×2×2 mesh. The settings with the hole are below, and then the last cycles without it and with it.

(This output is printed above, under “Core-level photoemission of TiBe2Se3O10, polymorph S1”.)

The transitions use 736 bands on a 3×3×3 mesh, and are amplified 10000 times. These are VASP's rows round the strongest, with the energy in eV on its own scale and ε₂ along xx, yy and zz, cut of the off-diagonal columns, which aren't used:

```
    519.677498121627      0.019604014424      0.002388166612      0.001984532681
    519.698797718756      0.152421102171      0.018586117590      0.015436277886
    519.720097315886      0.827688489428      0.101025870409      0.083858195440
    519.741396913015      3.139036321988      0.383513101646      0.318164524481
    519.762696510145      8.314007705341      1.016732310445      0.843018893672
    519.783996107274     15.377228401098      1.882257453574      1.559804413706
    519.805295704404     19.859159959768      2.433086109561      2.015167134674
    519.826595301533     17.906640865308      2.195816053659      1.817668627890
    519.847894898663     11.271657920823      1.383385997226      1.144538885686
    519.869194495792      4.952536408386      0.608337634558      0.503041738112
    519.890494092922      1.518715339787      0.186698967045      0.154304126478
    519.911793690051      0.324993298087      0.039982982509      0.033028704759
    519.933093287181      0.048524499884      0.005974253345      0.004932707900
```

In the strongest row the mean of xx, yy and zz is 8.1, so before any further broadening σ = 519.8 eV × (8.1/10000) × 938 Å³/(ħc = 1973.3 eV Å) = 20 Mb, as 1 Å² is 100 Mb. The table's scale differs from the bands' by a constant, and on theirs that row is at 5.10 eV.

With the PAW file's arbitrary constant, the hole changes the energy by (-846.092) − (-716.877) = -129.215 eV, and the lowest empty level is at 5.099 eV. So on the scale with that constant, which isn't the photon's energy, the transitions begin at -124.116 eV. This site stands for O1, O3.

A hole in O2's 1s shell, on a 2×2×2 mesh. The settings with the hole are below, and then the last cycles without it and with it.

(This output is printed above, under “Core-level photoemission of TiBe2Se3O10, polymorph S1”.)

The transitions use 736 bands on a 3×3×3 mesh, and are amplified 10000 times. These are VASP's rows round the strongest, with the energy in eV on its own scale and ε₂ along xx, yy and zz, cut of the off-diagonal columns, which aren't used:

```
    519.174152699362      0.001411415091      0.052088496996      0.013183129131
    519.195495922166      0.009139863547      0.337065203644      0.085354436193
    519.216839144971      0.041349660206      1.523730088520      0.386061045805
    519.238182367775      0.130724330694      4.813145485702      1.220148306792
    519.259525590580      0.288866796093     10.626286288641      2.695258592544
    519.280868813385      0.446270104164     16.400938208012      4.162192629734
    519.302212036189      0.482119717480     17.700678252708      4.494452977987
    519.323555258994      0.364300819582     13.360984039676      3.394355334086
    519.344898481799      0.192572982220      7.055029155561      1.793277874302
    519.366241704603      0.071224603906      2.606416866246      0.662857240483
    519.387584927408      0.018433959882      0.673801501423      0.171447926303
    519.408928150213      0.003338857260      0.121900134122      0.031033062579
    519.430271373017      0.000423237810      0.015434123301      0.003931134181
```

In the strongest row the mean of xx, yy and zz is 7.56, so before any further broadening σ = 519.3 eV × (7.56/10000) × 938 Å³/(ħc = 1973.3 eV Å) = 18.7 Mb, as 1 Å² is 100 Mb. The table's scale differs from the bands' by a constant, and on theirs that row is at 4.60 eV.

With the PAW file's arbitrary constant, the hole changes the energy by (-845.622) − (-716.865) = -128.757 eV, and the lowest empty level is at 4.584 eV. So on the scale with that constant, which isn't the photon's energy, the transitions begin at -124.173 eV. This site stands for O2.

A hole in Se1's 1s shell, on a 2×2×2 mesh. The settings with the hole are below, and then the last cycles without it and with it.

```
ENCUT = 450
LREAL = Auto
NBANDS = 220
ISMEAR = 0
SIGMA = 0.03
METAGGA = R2SCAN
ICORELEVEL = 2
CLNT = 3
CLN = 1
CLL = 0
CLZ = 1
NELECT = 416.0

       N       E                     dE             d eps       ncg     rms          rms(c)
DAV:   5    -0.716892458635E+03   -0.14488E-03   -0.25642E-03  3924   0.139E-01    0.709E-02
DAV:   6    -0.716892437771E+03    0.20863E-04   -0.27841E-04  2384   0.425E-02
   1 F= -.71689244E+03 E0= -.71689244E+03  d E =-.379958E-21
the core state eigenenergies are
  65-  1s -12572.8683  2s  -1626.6717  2p  -1434.5854  3s   -218.7719  3p   -157.4578
       3d    -55.6717

       N       E                     dE             d eps       ncg     rms          rms(c)
DAV:  11    -0.407997500149E+03    0.99530E-04   -0.38746E-04  3112   0.570E-02    0.363E-02
DAV:  12    -0.407997485519E+03    0.14630E-04   -0.10509E-04  2176   0.380E-02
   1 F= -.40799749E+03 E0= -.40799749E+03  d E =-.175548E-23
```

The transitions use 736 bands on a 3×3×3 mesh, and are amplified 6e+06 times. These are VASP's rows round the strongest, with the energy in eV on its own scale and ε₂ along xx, yy and zz, cut of the off-diagonal columns, which aren't used:

```
  12506.634080590187      0.000476139389      0.007150458449      0.002020329663
  12506.658499016581      0.006630822630      0.099461123719      0.028099931985
  12506.682917442975      0.057548511226      0.862143106774      0.243541731912
  12506.707335869369      0.311301465176      4.657564916533      1.315447689312
  12506.731754295761      1.049672806913     15.683303204647      4.428447775082
  12506.756172722155      2.206459617242     32.919947929521      9.292906097087
  12506.780591148548      2.891671329619     43.079032746207     12.156722915772
  12506.805009574942      2.362938291093     35.147816056327      9.914885715268
  12506.829428001336      1.204047572563     17.881119471717      5.042020485050
  12506.853846427730      0.382610993579      5.672716375587      1.598838422373
  12506.878264854122      0.075827284101      1.122330597024      0.316171358264
  12506.902683280516      0.009372945015      0.138488628727      0.038993335944
  12506.927101706910      0.000722658903      0.010658534950      0.002999415126
```

In the strongest row the mean of xx, yy and zz is 19.4, so before any further broadening σ = 12506.8 eV × (19.4/6e+06) × 938 Å³/(ħc = 1973.3 eV Å) = 1.92 Mb, as 1 Å² is 100 Mb. The table's scale differs from the bands' by a constant, and on theirs that row is at 3.24 eV.

With the PAW file's arbitrary constant, the hole changes the energy by (-407.997) − (-716.892) = 308.895 eV, and the lowest empty level is at 3.235 eV. So on the scale with that constant, which isn't the photon's energy, the transitions begin at 312.130 eV. This site stands for Se1.

### BeO, a competing phase

Within 0.02 Å its space group is P63mc, and its cell of 4 atoms has these vectors in Å, which fix x, y and z: a₁ = (2.6907, 0.0000, 0.0000); a₂ = (-1.3454, 2.3302, 0.0000); a₃ = (0.0000, 0.0000, 4.3698). Each atom's number in VASP's tables for this cell (a supercell has its own), its site and its fractional coordinates are:

```
  1 Be1   0.33333 0.66667 0.49982
  2 Be1   0.66667 0.33333 0.99982
  3 O1    0.33333 0.66667 0.87768
  4 O1    0.66667 0.33333 0.37768
```

| Site | Atoms in the cell | Neighbours (within 1.2 times either atom's nearest, as they are or scaled by covalent radii, with no atom but hydrogen between; a cation among anions lists only those) |
| --- | --- | --- |
| Be1 | 2 | 4 O at 1.64–1.65 Å |
| O1 | 2 | 4 Be at 1.64–1.65 Å |

Its holes are made in a supercell of 64 atoms, in which a hole's images lie at least 8.4 Å away. The electron leaves the cell, whose charge a uniform background cancels.

With this electronic permittivity, from r²SCAN for independent particles, the images' energy is 0.944 eV.

```
  frequency dependent      REAL DIELECTRIC FUNCTION (independent particle, no local field effects) density-density
     E(ev)        X           Y           Z
  ------------------------------------------------
    0.000000    2.882284    2.882284    2.930504
```

Only the diagonal is shown and used.

A hole in Be1's 1s shell, on a 3×3×3 mesh. The settings with the hole are below, and then the last cycles without it and with it.

(This output is printed above, under “Core-level photoemission of TiBe2Se3O10, polymorph S1”.)

The transitions use 384 bands on a 4×4×4 mesh, and are amplified 400 times. These are VASP's rows round the strongest, with the energy in eV on its own scale and ε₂ along xx, yy and zz, cut of the off-diagonal columns, which aren't used:

```
    119.030243273215      9.591726703691      8.042434744034      1.764799656495
    119.048587201306     12.099376842398     10.733521676832      2.297008729199
    119.066931129396     14.166908642180     13.992820476173      2.966137499021
    119.085275057486     16.137690835790     17.895852852112      3.889418034661
    119.103618985576     18.337978757898     21.724356278383      5.167765113076
    119.121962913667     20.386988137686     24.102730958351      6.750929270910
    119.140306841757     21.372614080322     24.047829224407      8.377925421835
    119.158650769847     20.697351045005     21.766060196774      9.685767563558
    119.176994697937     18.479259009706     18.259372451609     10.384296394041
    119.195338626027     15.198220913882     14.377050996145     10.374849851705
    119.213682554118     11.373510778829     10.503701650261      9.806485386291
    119.232026482208      7.639968398637      6.932967319137      9.069862805312
    119.250370410298      4.688682713869      4.074777427457      8.652679434331
```

In the strongest row the mean of xx, yy and zz is 17.9, so before any further broadening σ = 119.1 eV × (17.9/400) × 438 Å³/(ħc = 1973.3 eV Å) = 119 Mb, as 1 Å² is 100 Mb. The table's scale differs from the bands' by a constant, and on theirs that row is at 12.06 eV.

With the PAW file's arbitrary constant, the hole changes the energy by (-529.077) − (-521.566) = -7.510 eV, and the lowest empty level is at 11.507 eV. So on the scale with that constant, which isn't the photon's energy, the transitions begin at 3.997 eV. This site stands for Be1.

A hole in O1's 1s shell, on a 3×3×3 mesh. The settings with the hole are below, and then the last cycles without it and with it.

(This output is printed above, under “Core-level photoemission of TiBe2Se3O10, polymorph S1”.)

The transitions use 384 bands on a 4×4×4 mesh, and are amplified 10000 times. These are VASP's rows round the strongest, with the energy in eV on its own scale and ε₂ along xx, yy and zz, cut of the off-diagonal columns, which aren't used:

```
    527.749065546654      0.883447065233      1.027971051591      0.620059842711
    527.770211236532      1.361744996472      1.700944913460      1.085409565849
    527.791356926410      2.156100290475      2.715785999935      1.837398645176
    527.812502616288      2.957035095181      3.826861288649      2.832051278374
    527.833648306167      3.448856404918      4.615934295486      3.899916486049
    527.854793996045      3.642114177213      4.849658565248      4.771874397575
    527.875939685923      3.773135463772      4.662276880469      5.234466638222
    527.897085375801      3.889967369478      4.310843539993      5.218124936133
    527.918231065679      3.809302572718      3.908878785982      4.825157640511
    527.939376755557      3.508143777991      3.537791683208      4.398167870341
    527.960522445435      3.228926244522      3.353244775780      4.297469920549
    527.981668135314      3.123867574676      3.343074898284      4.464155494907
    528.002813825192      3.097005659805      3.279722296656      4.470942805308
```

In the strongest row the mean of xx, yy and zz is 4.56, so before any further broadening σ = 527.9 eV × (4.56/10000) × 438 Å³/(ħc = 1973.3 eV Å) = 5.34 Mb, as 1 Å² is 100 Mb. The table's scale differs from the bands' by a constant, and on theirs that row is at 13.17 eV.

With the PAW file's arbitrary constant, the hole changes the energy by (-653.201) − (-521.625) = -131.577 eV, and the lowest empty level is at 11.416 eV. So on the scale with that constant, which isn't the photon's energy, the transitions begin at -120.160 eV. This site stands for O1.

### The spectra

Each is the mean over directions and sites, broadened by a Gaussian of 0.7 eV and a Lorentzian of 0.4 eV. Energies are counted from where the reference's curve first reaches half its greatest height. Two crystals' maxima need not be the same features. So the reference's whole curve is moved, in steps of 0.01 eV up to 4 either way, and scaled, until it fits the other best by least squares, leaving out the last 4 eV. The misfit is the root mean square of what is left, as a share of the curve's own, and the shift is given only where that is under 15%. Transitions are kept up to 20 eV above the lowest empty level, or until bands run out, so an edge with weak low states ends soon after its main peak. A charged cell's images would raise a tightly bound final state by their energy and lower a free one by as much, so they aren't corrected for. The error bar is the largest of the difference between two crystals' image energies, the fit's own uncertainty, taken as half the range of shifts whose misfit is within a tenth of the best, and the spectra's step of 0.05 eV. In S1 these sites' edges stand in for their element's other sites: O3, O4, O5, O6 and O8 (of 10 sites); Se2 and Se3 (of 3 sites). Transitions were kept up to at most 20 eV above the lowest empty level, and these curves end within 1 eV of their highest point: Ti's in TiBe2Se3O10 (S1). So their main peak may be missing from the maxima, and a zero that one of them sets is only at half the height that it had reached.

#### Be

The curves' zero, the half height of BeSeO3's, lies at 4.56 eV on the scale with the file's constant. The cross-sections are in Mb per atom.

| Energy (eV) | TiBe2Se3O10 (S1) | BeSeO3 | BeO |
| --- | --- | --- | --- |
| -7.95 | 0.0101 | 0.0108 | 0 |
| -7.70 | 0.0121 | 0.0136 | 0 |
| -7.45 | 0.0145 | 0.0168 | 0 |
| -7.20 | 0.0177 | 0.0205 | 0 |
| -6.95 | 0.0214 | 0.0246 | 0 |
| -6.70 | 0.0257 | 0.0291 | 0 |
| -6.45 | 0.0315 | 0.0338 | 0 |
| -6.20 | 0.0393 | 0.0392 | 0 |
| -5.95 | 0.0509 | 0.0463 | 0 |
| -5.70 | 0.0683 | 0.0552 | 0.0464 |
| -5.45 | 0.102 | 0.0656 | 0.0587 |
| -5.20 | 0.171 | 0.0869 | 0.0666 |
| -4.95 | 0.27 | 0.107 | 0.0739 |
| -4.70 | 0.36 | 0.134 | 0.0826 |
| -4.45 | 0.412 | 0.171 | 0.0927 |
| -4.20 | 0.474 | 0.228 | 0.105 |
| -3.95 | 0.639 | 0.333 | 0.119 |
| -3.70 | 0.936 | 0.558 | 0.137 |
| -3.45 | 1.3 | 1.02 | 0.159 |
| -3.20 | 1.63 | 1.78 | 0.186 |
| -2.95 | 1.88 | 2.69 | 0.221 |
| -2.70 | 2.04 | 3.49 | 0.265 |
| -2.45 | 2.12 | 3.93 | 0.325 |
| -2.20 | 2.11 | 3.92 | 0.406 |
| -1.95 | 2.12 | 3.73 | 0.523 |
| -1.70 | 2.21 | 3.62 | 0.703 |
| -1.45 | 2.36 | 3.56 | 1 |
| -1.20 | 2.51 | 3.44 | 1.57 |
| -0.95 | 2.71 | 3.23 | 2.85 |
| -0.70 | 3.05 | 3.04 | 5.93 |
| -0.45 | 3.51 | 3.08 | 12.1 |
| -0.20 | 4 | 3.54 | 19.7 |
| +0.05 | 4.69 | 4.54 | 23 |
| +0.30 | 5.92 | 6.15 | 18.6 |
| +0.55 | 7.42 | 7.8 | 11.1 |
| +0.80 | 8.3 | 8.18 | 5.75 |
| +1.05 | 8.52 | 7.16 | 3.36 |
| +1.30 | 8.88 | 5.83 | 2.57 |
| +1.55 | 9.49 | 4.83 | 2.37 |
| +1.80 | 9.84 | 4.57 | 2.41 |
| +2.05 | 9.87 | 5.26 | 2.56 |
| +2.30 | 9.84 | 6.58 | 2.75 |
| +2.55 | 9.49 | 7.79 | 3 |
| +2.80 | 8.45 | 8.27 | 3.31 |
| +3.05 | 7.09 | 8.08 | 3.69 |
| +3.30 | 6.01 | 7.49 | 4.2 |
| +3.55 | 5.35 | 6.76 | 4.93 |
| +3.80 | 5.04 | 6.22 | 6.08 |
| +4.05 | 4.95 | 6.04 | 7.62 |
| +4.30 | 4.88 | 6.16 | 9.12 |
| +4.55 | 4.64 | 6.33 | 9.98 |
| +4.80 | 4.24 | 6.23 | 9.71 |
| +5.05 | 3.86 | 5.72 | 8.14 |
| +5.30 | 3.61 | 4.91 | 5.86 |
| +5.55 | 3.44 | 4.13 | 3.98 |
| +5.80 | 3.28 | 3.64 | 2.94 |
| +6.05 | 3.15 | 3.46 | 2.5 |
| +6.30 | 3.05 | 3.42 | 2.33 |
| +6.55 | 2.94 | 3.42 | 2.26 |
| +6.80 | 2.81 | 3.39 | 2.22 |
| +7.05 | 2.69 | 3.3 | 2.22 |
| +7.30 | 2.61 | 3.19 | 2.22 |
| +7.55 | 2.54 | 3.09 | 2.09 |
| +7.80 | 2.44 | 2.94 | 1.82 |
| +8.05 | 2.35 | 2.74 | 1.57 |
| +8.30 | 2.29 | 2.55 | 1.43 |
| +8.55 | 2.26 | 2.4 | 1.39 |
| +8.80 | 2.27 | 2.31 | 1.39 |
| +9.05 | 2.27 | 2.26 | 1.37 |
| +9.30 | 2.2 | 2.21 | 1.35 |
| +9.55 | 2.11 | 2.1 | 1.34 |
| +9.80 | 2.05 | 1.97 | 1.33 |
| +10.05 | 2 | 1.86 | 1.34 |
| +10.30 | 1.96 | 1.8 | 1.38 |
| +10.55 | 1.95 | 1.8 | 1.44 |
| +10.80 | 1.95 | 1.82 | 1.47 |
| +11.05 | 1.94 | 1.84 | 1.44 |
| +11.30 | 1.93 | 1.83 | 1.3 |
| +11.55 | 1.96 | 1.74 | 1.1 |
| +11.80 | 2.03 | 1.61 | 0.935 |
| +12.05 | 2.12 | 1.52 | 0.87 |
| +12.30 | 2.18 | 1.49 | 0.876 |
| +12.55 | 2.18 | 1.53 | 0.88 |
| +12.80 | 2.11 | 1.58 | 0.871 |
| +13.05 | 2.02 | 1.61 | 0.892 |
| +13.30 | 1.95 | 1.64 | 0.967 |
| +13.55 | 1.91 | 1.63 | 1.07 |
| +13.80 | 1.9 | 1.58 | 1.17 |
| +14.05 |  | 1.54 | 1.26 |
| +14.30 |  | 1.56 | 1.35 |
| +14.55 |  | 1.61 | 1.43 |
| +14.80 |  | 1.66 | 1.47 |
| +15.05 |  | 1.72 | 1.45 |
| +15.30 |  | 1.77 | 1.41 |
| +15.55 |  | 1.77 | 1.4 |
| +15.80 |  | 1.73 | 1.43 |
| +16.05 |  |  | 1.46 |
| +16.30 |  |  | 1.48 |
| +16.55 |  |  | 1.49 |
| +16.80 |  |  | 1.45 |
| +17.05 |  |  | 1.33 |
| +17.30 |  |  | 1.23 |
| +17.55 |  |  | 1.34 |
| +17.80 |  |  | 1.72 |
| +18.05 |  |  | 2.26 |
| +18.30 |  |  | 2.74 |

#### O

The curves' zero, the half height of TiSe2O6's, lies at -125.11 eV on the scale with the file's constant. The cross-sections are in Mb per atom.

| Energy (eV) | TiBe2Se3O10 (S1) | TiSe2O6 | BeSeO3 | BeO |
| --- | --- | --- | --- | --- |
| -4.35 | 0.00577 | 0.00584 | 0.00454 | 0 |
| -4.10 | 0.00703 | 0.00714 | 0.00515 | 0 |
| -3.85 | 0.00848 | 0.00861 | 0.00573 | 0 |
| -3.60 | 0.0102 | 0.0101 | 0.00682 | 0 |
| -3.35 | 0.0122 | 0.0118 | 0.00809 | 0 |
| -3.10 | 0.0146 | 0.0138 | 0.00939 | 0 |
| -2.85 | 0.0179 | 0.0162 | 0.0109 | 0 |
| -2.60 | 0.0227 | 0.0191 | 0.0126 | 0 |
| -2.35 | 0.0309 | 0.0228 | 0.0148 | 0 |
| -2.10 | 0.048 | 0.0277 | 0.0173 | 0 |
| -1.85 | 0.0832 | 0.0342 | 0.0204 | 0 |
| -1.60 | 0.134 | 0.0432 | 0.0244 | 0 |
| -1.35 | 0.169 | 0.0573 | 0.0297 | 0 |
| -1.10 | 0.161 | 0.0828 | 0.037 | 0 |
| -0.85 | 0.137 | 0.136 | 0.0475 | 0 |
| -0.60 | 0.146 | 0.246 | 0.0637 | 0 |
| -0.35 | 0.217 | 0.429 | 0.0913 | 0 |
| -0.10 | 0.377 | 0.647 | 0.146 | 0 |
| +0.15 | 0.645 | 0.84 | 0.276 | 0 |
| +0.40 | 0.974 | 1.03 | 0.582 | 0 |
| +0.65 | 1.22 | 1.26 | 1.11 | 0 |
| +0.90 | 1.26 | 1.39 | 1.61 | 0.00276 |
| +1.15 | 1.15 | 1.28 | 1.64 | 0.00473 |
| +1.40 | 1.04 | 1.1 | 1.25 | 0.00599 |
| +1.65 | 0.985 | 1.06 | 0.837 | 0.00715 |
| +1.90 | 0.967 | 1.06 | 0.645 | 0.00845 |
| +2.15 | 0.924 | 0.997 | 0.655 | 0.00991 |
| +2.40 | 0.846 | 0.883 | 0.707 | 0.0115 |
| +2.65 | 0.758 | 0.8 | 0.683 | 0.0133 |
| +2.90 | 0.676 | 0.769 | 0.609 | 0.0154 |
| +3.15 | 0.6 | 0.767 | 0.543 | 0.0178 |
| +3.40 | 0.516 | 0.765 | 0.482 | 0.0207 |
| +3.65 | 0.431 | 0.737 | 0.412 | 0.0244 |
| +3.90 | 0.363 | 0.663 | 0.345 | 0.0291 |
| +4.15 | 0.313 | 0.555 | 0.299 | 0.0354 |
| +4.40 | 0.268 | 0.448 | 0.277 | 0.0439 |
| +4.65 | 0.226 | 0.356 | 0.264 | 0.0566 |
| +4.90 | 0.192 | 0.281 | 0.242 | 0.0757 |
| +5.15 | 0.169 | 0.228 | 0.211 | 0.104 |
| +5.40 | 0.153 | 0.198 | 0.183 | 0.149 |
| +5.65 | 0.143 | 0.187 | 0.17 | 0.239 |
| +5.90 | 0.141 | 0.181 | 0.187 | 0.442 |
| +6.15 | 0.153 | 0.171 | 0.247 | 0.85 |
| +6.40 | 0.181 | 0.161 | 0.34 | 1.45 |
| +6.65 | 0.226 | 0.162 | 0.454 | 2.01 |
| +6.90 | 0.285 | 0.181 | 0.577 | 2.16 |
| +7.15 | 0.361 | 0.224 | 0.674 | 1.88 |
| +7.40 | 0.457 | 0.298 | 0.721 | 1.48 |
| +7.65 | 0.568 | 0.398 | 0.75 | 1.22 |
| +7.90 | 0.676 | 0.508 | 0.809 | 1.07 |
| +8.15 | 0.766 | 0.606 | 0.892 | 0.975 |
| +8.40 | 0.824 | 0.662 | 0.945 | 0.885 |
| +8.65 | 0.846 | 0.67 | 0.939 | 0.807 |
| +8.90 | 0.845 | 0.662 | 0.901 | 0.752 |
| +9.15 | 0.852 | 0.678 | 0.86 | 0.744 |
| +9.40 | 0.879 | 0.718 | 0.822 | 0.809 |
| +9.65 | 0.903 | 0.738 | 0.783 | 0.964 |
| +9.90 | 0.897 | 0.711 | 0.747 | 1.19 |
| +10.15 | 0.865 | 0.661 | 0.719 | 1.47 |
| +10.40 | 0.831 | 0.609 | 0.688 | 1.79 |
| +10.65 | 0.809 | 0.555 | 0.646 | 2.02 |
| +10.90 | 0.797 | 0.498 | 0.604 | 2.02 |
| +11.15 | 0.785 | 0.456 | 0.584 | 1.83 |
| +11.40 | 0.766 | 0.459 | 0.6 | 1.61 |
| +11.65 | 0.74 | 0.512 | 0.644 | 1.41 |
| +11.90 | 0.716 | 0.576 | 0.695 | 1.26 |
| +12.15 | 0.702 | 0.608 | 0.733 | 1.15 |
| +12.40 | 0.697 | 0.607 | 0.746 | 1.09 |
| +12.65 | 0.699 | 0.581 | 0.733 | 1.08 |
| +12.90 | 0.699 | 0.534 | 0.712 | 1.09 |
| +13.15 | 0.689 | 0.485 | 0.694 | 1.07 |
| +13.40 | 0.667 | 0.461 | 0.676 | 1.02 |
| +13.65 | 0.636 | 0.472 | 0.649 | 0.96 |
| +13.90 | 0.602 | 0.503 | 0.616 | 0.93 |
| +14.15 | 0.567 | 0.538 | 0.59 | 0.912 |
| +14.40 | 0.534 | 0.556 | 0.578 | 0.879 |
| +14.65 | 0.502 | 0.551 | 0.576 | 0.821 |
| +14.90 | 0.471 | 0.533 | 0.57 | 0.75 |
| +15.15 | 0.443 | 0.52 | 0.553 | 0.68 |
| +15.40 | 0.421 | 0.511 | 0.532 | 0.61 |
| +15.65 | 0.406 | 0.502 | 0.525 | 0.544 |
| +15.90 | 0.399 | 0.491 | 0.542 | 0.488 |
| +16.15 | 0.399 | 0.479 | 0.576 | 0.439 |
| +16.40 | 0.401 | 0.467 | 0.607 | 0.397 |
| +16.65 | 0.404 | 0.454 | 0.612 | 0.368 |
| +16.90 | 0.407 | 0.437 | 0.587 | 0.353 |
| +17.15 | 0.41 | 0.418 | 0.551 | 0.341 |
| +17.40 | 0.41 | 0.401 | 0.523 | 0.329 |
| +17.65 |  | 0.394 | 0.506 | 0.321 |
| +17.90 |  | 0.401 | 0.489 | 0.315 |
| +18.15 |  | 0.414 | 0.475 | 0.296 |
| +18.40 |  | 0.422 | 0.468 | 0.262 |
| +18.65 |  |  | 0.465 | 0.228 |
| +18.90 |  |  | 0.457 | 0.211 |
| +19.15 |  |  | 0.442 | 0.212 |
| +19.40 |  |  | 0.426 | 0.216 |
| +19.65 |  |  | 0.412 | 0.217 |
| +19.90 |  |  |  | 0.215 |
| +20.15 |  |  |  | 0.214 |
| +20.40 |  |  |  | 0.212 |
| +20.65 |  |  |  | 0.202 |
| +20.90 |  |  |  | 0.186 |
| +21.15 |  |  |  | 0.174 |
| +21.40 |  |  |  | 0.171 |
| +21.65 |  |  |  | 0.169 |
| +21.90 |  |  |  | 0.161 |
| +22.15 |  |  |  | 0.151 |
| +22.40 |  |  |  | 0.142 |
| +22.65 |  |  |  | 0.129 |
| +22.90 |  |  |  | 0.109 |
| +23.15 |  |  |  | 0.0918 |
| +23.40 |  |  |  | 0.0881 |
| +23.65 |  |  |  | 0.101 |

#### Ti

The curves' zero, the half height of TiSe2O6's, lies at -90.94 eV on the scale with the file's constant. The cross-sections are in Mb per atom.

| Energy (eV) | TiBe2Se3O10 (S1) | TiSe2O6 |
| --- | --- | --- |
| -19.20 | 0.000101 | 0 |
| -18.95 | 0.000114 | 0 |
| -18.70 | 0.00013 | 0 |
| -18.45 | 0.000148 | 0 |
| -18.20 | 0.000174 | 0 |
| -17.95 | 0.00021 | 0 |
| -17.70 | 0.000259 | 0 |
| -17.45 | 0.000328 | 0 |
| -17.20 | 0.000443 | 0 |
| -16.95 | 0.00067 | 0 |
| -16.70 | 0.00113 | 0 |
| -16.45 | 0.00184 | 0 |
| -16.20 | 0.00246 | 0 |
| -15.95 | 0.00266 | 0 |
| -15.70 | 0.00258 | 0 |
| -15.45 | 0.00278 | 0 |
| -15.20 | 0.004 | 0.000132 |
| -14.95 | 0.00658 | 0.000163 |
| -14.70 | 0.0098 | 0.000211 |
| -14.45 | 0.0135 | 0.000296 |
| -14.20 | 0.019 | 0.000456 |
| -13.95 | 0.024 | 0.000741 |
| -13.70 | 0.0227 | 0.00113 |
| -13.45 | 0.0156 | 0.00143 |
| -13.20 | 0.00903 | 0.00146 |
| -12.95 | 0.00581 | 0.0013 |
| -12.70 | 0.00524 | 0.00129 |
| -12.45 | 0.00642 | 0.00175 |
| -12.20 | 0.00845 | 0.00281 |
| -11.95 | 0.0101 | 0.00443 |
| -11.70 | 0.0108 | 0.00643 |
| -11.45 | 0.011 | 0.00845 |
| -11.20 | 0.0108 | 0.00992 |
| -10.95 | 0.00979 | 0.0108 |
| -10.70 | 0.00794 | 0.0114 |
| -10.45 | 0.00619 | 0.0121 |
| -10.20 | 0.00543 | 0.0124 |
| -9.95 | 0.00557 | 0.0119 |
| -9.70 | 0.00581 | 0.0112 |
| -9.45 | 0.00541 | 0.0108 |
| -9.20 | 0.00431 | 0.011 |
| -8.95 | 0.00305 | 0.0111 |
| -8.70 | 0.00218 | 0.0105 |
| -8.45 | 0.00185 | 0.00889 |
| -8.20 | 0.00199 | 0.0072 |
| -7.95 | 0.0025 | 0.00593 |
| -7.70 | 0.0033 | 0.0048 |
| -7.45 | 0.00447 | 0.00358 |
| -7.20 | 0.00603 | 0.00259 |
| -6.95 | 0.0079 | 0.00216 |
| -6.70 | 0.00982 | 0.00234 |
| -6.45 | 0.0116 | 0.00302 |
| -6.20 | 0.013 | 0.00412 |
| -5.95 | 0.0138 | 0.00545 |
| -5.70 | 0.0142 | 0.00661 |
| -5.45 | 0.0148 | 0.00731 |
| -5.20 | 0.0163 | 0.00766 |
| -4.95 | 0.0192 | 0.00802 |
| -4.70 | 0.0227 | 0.00889 |
| -4.45 | 0.0257 | 0.0107 |
| -4.20 | 0.0273 | 0.0132 |
| -3.95 | 0.0282 | 0.0156 |
| -3.70 | 0.0298 | 0.0175 |
| -3.45 | 0.0333 | 0.0193 |
| -3.20 | 0.0384 | 0.0209 |
| -2.95 | 0.0439 | 0.0216 |
| -2.70 | 0.0489 | 0.0211 |
| -2.45 | 0.0541 | 0.0209 |
| -2.20 | 0.0594 | 0.0223 |
| -1.95 | 0.063 | 0.025 |
| -1.70 | 0.0641 | 0.0278 |
| -1.45 | 0.0637 | 0.0306 |
| -1.20 | 0.0629 | 0.0338 |
| -0.95 | 0.0625 | 0.037 |
| -0.70 | 0.0638 | 0.0393 |
| -0.45 | 0.0671 | 0.0423 |
| -0.20 | 0.0713 | 0.0493 |
| +0.05 | 0.0751 | 0.062 |
| +0.30 | 0.0773 | 0.0785 |
| +0.55 | 0.0772 | 0.0932 |
| +0.80 | 0.0757 | 0.103 |
| +1.05 | 0.0755 | 0.109 |
| +1.30 | 0.0772 | 0.114 |
| +1.55 | 0.0794 | 0.115 |
| +1.80 | 0.0806 | 0.111 |
| +2.05 | 0.0806 | 0.104 |
| +2.30 | 0.0798 | 0.0939 |
| +2.55 | 0.0779 | 0.0847 |
| +2.80 |  | 0.0769 |

#### Se

The curves' zero, the half height of TiSe2O6's, lies at 311.70 eV on the scale with the file's constant. The cross-sections are in Mb per atom.

| Energy (eV) | TiBe2Se3O10 (S1) | TiSe2O6 | BeSeO3 |
| --- | --- | --- | --- |
| -2.80 | 0.00232 | 0.00214 | 0.00228 |
| -2.55 | 0.00271 | 0.0025 | 0.00265 |
| -2.30 | 0.00322 | 0.00296 | 0.00311 |
| -2.05 | 0.00388 | 0.00357 | 0.00371 |
| -1.80 | 0.00479 | 0.00439 | 0.00451 |
| -1.55 | 0.00607 | 0.00554 | 0.00563 |
| -1.30 | 0.00799 | 0.00726 | 0.00724 |
| -1.05 | 0.0112 | 0.01 | 0.00975 |
| -0.80 | 0.0172 | 0.0151 | 0.0141 |
| -0.55 | 0.0307 | 0.0263 | 0.0231 |
| -0.30 | 0.0617 | 0.0527 | 0.0441 |
| -0.05 | 0.118 | 0.105 | 0.0894 |
| +0.20 | 0.182 | 0.174 | 0.159 |
| +0.45 | 0.224 | 0.221 | 0.221 |
| +0.70 | 0.228 | 0.214 | 0.245 |
| +0.95 | 0.202 | 0.166 | 0.229 |
| +1.20 | 0.164 | 0.117 | 0.19 |
| +1.45 | 0.129 | 0.0926 | 0.161 |
| +1.70 | 0.0976 | 0.0892 | 0.145 |
| +1.95 | 0.0691 | 0.091 | 0.113 |
| +2.20 | 0.0476 | 0.0853 | 0.0679 |
| +2.45 | 0.0357 | 0.0677 | 0.0349 |
| +2.70 | 0.0299 | 0.0446 | 0.0189 |
| +2.95 | 0.0256 | 0.0284 | 0.0121 |
| +3.20 | 0.0223 | 0.023 | 0.00908 |
| +3.45 | 0.0205 | 0.0237 | 0.00795 |
| +3.70 | 0.0197 | 0.0249 | 0.00798 |
| +3.95 | 0.019 | 0.0245 | 0.00849 |
| +4.20 | 0.0177 | 0.0231 | 0.00886 |
| +4.45 | 0.0158 | 0.0208 | 0.00891 |
| +4.70 | 0.0137 | 0.0174 | 0.00875 |
| +4.95 | 0.0118 | 0.0136 | 0.0083 |
| +5.20 | 0.0102 | 0.0106 | 0.00754 |
| +5.45 | 0.00872 | 0.0088 | 0.00672 |
| +5.70 | 0.00764 | 0.00761 | 0.00609 |
| +5.95 | 0.00694 | 0.00685 | 0.00558 |
| +6.20 | 0.00629 | 0.00669 | 0.00493 |
| +6.45 | 0.00545 | 0.0071 | 0.00397 |
| +6.70 | 0.00495 | 0.00775 | 0.00318 |
| +6.95 | 0.00497 | 0.00792 | 0.00272 |
| +7.20 | 0.00606 | 0.00711 | 0.00301 |
| +7.45 | 0.00797 | 0.00595 | 0.00414 |
| +7.70 | 0.0105 | 0.00533 | 0.00604 |
| +7.95 | 0.0134 | 0.00564 | 0.00879 |
| +8.20 | 0.0161 | 0.0071 | 0.0127 |
| +8.45 | 0.0177 | 0.01 | 0.017 |
| +8.70 | 0.0179 | 0.0149 | 0.0205 |
| +8.95 | 0.018 | 0.0211 | 0.0223 |
| +9.20 | 0.0189 | 0.0268 | 0.0223 |
| +9.45 | 0.0197 | 0.0294 | 0.0212 |
| +9.70 | 0.0198 | 0.0283 | 0.0199 |
| +9.95 | 0.0196 | 0.0258 | 0.019 |
| +10.20 | 0.0196 | 0.0243 | 0.0186 |
| +10.45 | 0.0196 | 0.0241 | 0.019 |
| +10.70 | 0.0192 | 0.0251 | 0.0202 |
| +10.95 | 0.0189 | 0.0269 | 0.022 |
| +11.20 | 0.0187 | 0.0287 | 0.0239 |
| +11.45 | 0.0186 | 0.0297 | 0.0248 |
| +11.70 | 0.0188 | 0.0299 | 0.0246 |
| +11.95 | 0.0192 | 0.0296 | 0.0242 |
| +12.20 | 0.0199 | 0.0289 | 0.0247 |
| +12.45 | 0.0206 | 0.0283 | 0.0261 |
| +12.70 | 0.0216 | 0.0293 | 0.0278 |
| +12.95 | 0.023 | 0.0322 | 0.0292 |
| +13.20 | 0.0247 | 0.035 | 0.0296 |
| +13.45 | 0.026 | 0.0356 | 0.0288 |
| +13.70 | 0.0267 | 0.0337 | 0.027 |
| +13.95 | 0.0273 | 0.0307 | 0.0258 |
| +14.20 | 0.0281 | 0.0276 | 0.026 |
| +14.45 | 0.0292 | 0.0251 | 0.0273 |
| +14.70 | 0.0305 | 0.0238 | 0.028 |
| +14.95 | 0.0319 | 0.0242 | 0.0275 |
| +15.20 | 0.0327 | 0.0255 | 0.0264 |
| +15.45 | 0.0326 | 0.027 | 0.0258 |
| +15.70 | 0.0317 | 0.028 | 0.0262 |
| +15.95 | 0.0307 | 0.0279 | 0.0275 |
| +16.20 | 0.03 | 0.0269 | 0.0299 |
| +16.45 | 0.0299 | 0.0257 | 0.0326 |
| +16.70 | 0.0301 | 0.0249 | 0.0342 |
| +16.95 | 0.03 | 0.0248 | 0.0336 |
| +17.20 | 0.029 | 0.0249 | 0.0316 |
| +17.45 | 0.0271 | 0.0243 | 0.0296 |
| +17.70 | 0.0251 | 0.0228 | 0.028 |
| +17.95 | 0.0237 | 0.021 | 0.0262 |
| +18.20 | 0.0229 | 0.0192 | 0.0236 |
| +18.45 | 0.0221 | 0.0178 | 0.0213 |
| +18.70 | 0.0211 | 0.0165 | 0.0195 |
| +18.95 | 0.0197 | 0.0155 | 0.0182 |
| +19.20 |  |  | 0.017 |

| Element | Phase | Reference | Up to five most prominent maxima, in eV (height in Mb) | Misfit to the reference (%) | Shift that aligns them (eV) |
| --- | --- | --- | --- | --- | --- |
| Be | TiBe2Se3O10 (S1) | BeSeO3 | +1.9 (9.87) | 30.3 | shapes differ |
| Be | BeSeO3 | BeSeO3 | -2.3 (3.97), +0.7 (8.24), +2.8 (8.28), +4.6 (6.34) | the reference |  |
| Be | BeO | BeSeO3 | +0.0 (23), +4.6 (10) | 63.0 | shapes differ |
| O | TiBe2Se3O10 (S1) | TiSe2O6 | +0.8 (1.27), +9.7 (0.904) | 24.2 | shapes differ |
| O | TiSe2O6 | TiSe2O6 | +0.9 (1.39), +9.6 (0.738), +12.2 (0.611), +14.4 (0.557) | the reference |  |
| O | BeSeO3 | TiSe2O6 | +1.0 (1.69), +2.5 (0.71), +8.5 (0.949), +12.4 (0.746), +16.5 (0.614) | 34.3 | shapes differ |
| O | BeO | TiSe2O6 | +6.8 (2.17), +10.7 (2.05) | 77.4 | shapes differ |
| Ti | TiBe2Se3O10 (S1) | TiSe2O6 | -13.8 (0.0245), -11.4 (0.011), +1.9 (0.0807) | none | a curve ends too soon |
| Ti | TiSe2O6 | TiSe2O6 | -10.2 (0.0124), +1.5 (0.115) | the reference |  |
| Se | TiBe2Se3O10 (S1) | TiSe2O6 | +0.6 (0.231), +15.3 (0.0328) | 19.1 | shapes differ |
| Se | TiSe2O6 | TiSe2O6 | +0.5 (0.225), +13.4 (0.0357) | the reference |  |
| Se | BeSeO3 | TiSe2O6 | +0.7 (0.245), +16.7 (0.0342) | 22.7 | shapes differ |

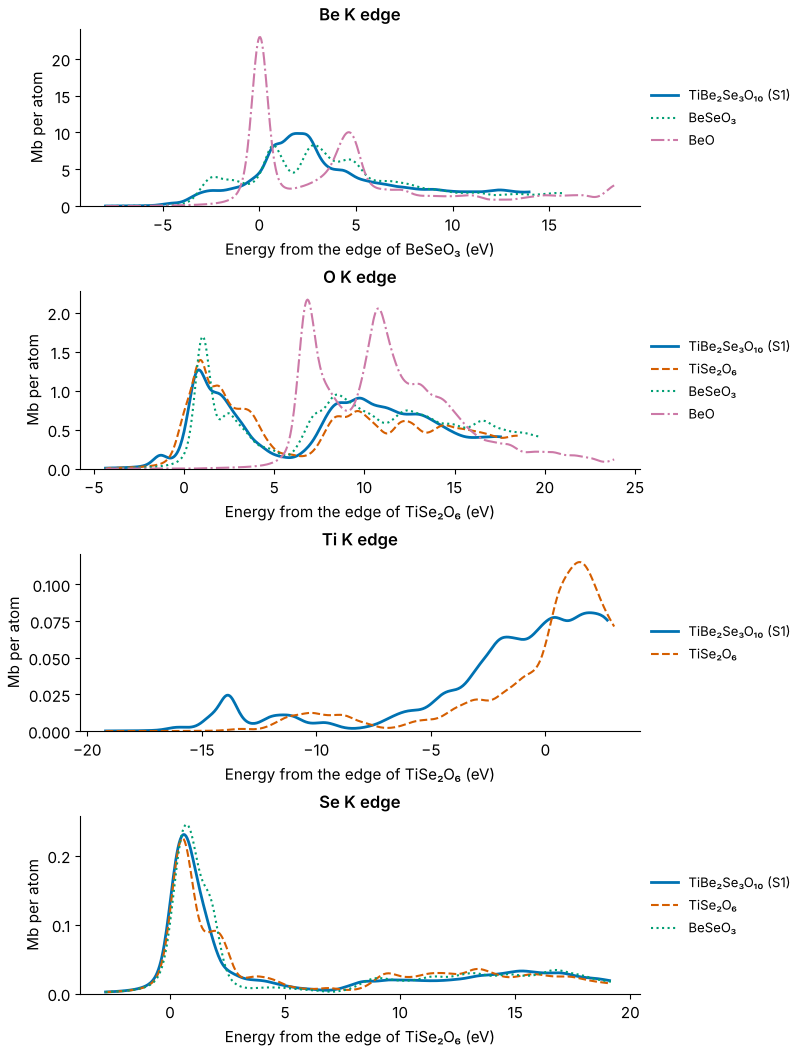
The K edges of a powder of TiBe2Se3O10 (S1) and of its competing phases, with a whole core hole, in r²SCAN. Lines are broadened by a Gaussian of 0.7 eV and a Lorentzian of 0.4 eV. The hole's lifetime isn't included, and would blur a heavy element's edge much more.

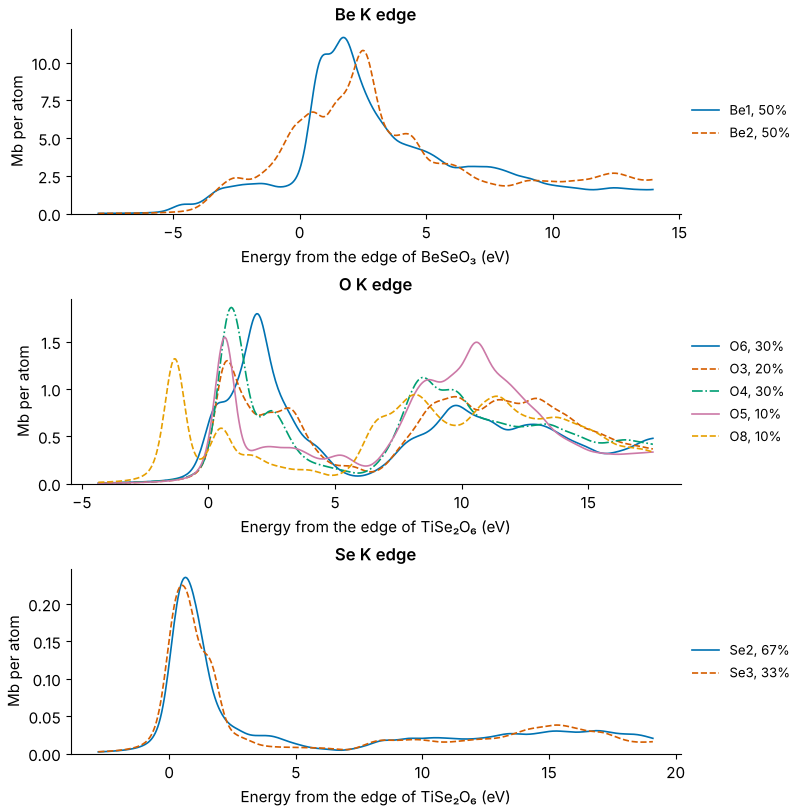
The K edges of single sites of TiBe2Se3O10 (S1), each with the share of the element's atoms that it stands for.


Each is the whole time from the start to the converged result. Like runs can differ several times over from one machine to another.

```
```

## Surface energies, cleavage and equilibrium shape of TiBe₂Se₃O₁₀, polymorph S1

### Set-up

The slabs are cut from polymorph S1, as DFT relaxed it. Miller indices refer to the conventional P1 cell with a = 4.513, b = 7.024 and c = 7.712 Å, α = 65.7°, β = 78.4° and γ = 72.9°.

A face's energy γ is what it costs to make a unit of its area, found from a slab with two faces: γ = (E_slab − N e_crystal)/2A, where the slab has N atoms and A is the area of one side. It sets which faces a crystal shows, where it cleaves, and how much small particles or thin films pay for their surface.

The many faces and cuts are ranked first in PET-MAD, an open machine-learned potential trained on r²SCAN, with the D3 dispersion correction added. The faces tried are the lattice's densest planes and those whose planes of atoms lie furthest apart. Each is cut between every two planes of atoms, through a plane whose atoms can be shared between the two sides, and along the path that breaks the weakest bonds, which needn't be flat. Every slab has the crystal's own composition. The lowest cuts are relaxed with their middle held, first in their own symmetry and then after a random shake of 0.1 Å.

### The ranking in PET-MAD

| Face | Spacing of lattice planes (Å) | Widest empty space between planes of atoms (Å) | Faces of its kind, with their opposites |
| --- | --- | --- | --- |
| (001) | 7.00 | 0.99 | 2 |
| (010) | 6.22 | 1.06 | 2 |
| (011) | 5.88 | 1.07 | 2 |
| (100) | 4.29 | 0.52 | 2 |
| (111) | 4.11 | 0.96 | 2 |
| (110) | 4.00 | 0.93 | 2 |
| (0 1 −1) | 3.97 | 0.73 | 2 |
| (101) | 3.82 | 0.76 | 2 |
| (012) | 3.70 | 1.02 | 2 |
| (1 0 −1) | 3.52 | 0.74 | 2 |

For the cuts that were relaxed the program returned the following, with energies in J/m². Each relaxation has at most 90 steps, and a shake is kept only if it gains over 0.02 J/m² and 4%. A result is rejected if an atom moves over 3 Å, atoms come too close, the slab swells by 2.4 Å or its surface energy falls below −0.03 J/m², which may also drop a real reconstruction. Broken bonds are counted for one surface cell, whose area is given. A bond's cutoff is put in the widest gap among that pair's distances in the crystal, between 1.15 and 1.4 times the shortest, which gives 2.02 Å for Be–O, 2.12 Å for Se–O and 2.30 Å for Ti–O.

| Face | Atoms | Area (Å²) | Like sides | Broken bonds | Largest move (Å) | As cut | Relaxed | Shaken |
| --- | --- | --- | --- | --- | --- | --- | --- | --- |
| (010) | 48 | 34.1 | no | 1 Be–O | 0.41 | 0.517 | 0.357 | 0.357 |
| (111) | 64 | 51.6 | no | 2 Se–O, 2 Be–O | 2.09 | 1.942 | 0.649 | 0.649 |
| (0 1 −1) | 64 | 53.5 | no | 2 Be–O | 2.02 | 1.041 | 0.695 | 0.695 |
| (011) | 48 | 36.1 | no | 2 Ti–O, 1 Be–O | 0.69 | 1.159 | 0.758 | 0.758 |
| (101) | 128 | 110.9 | no | 2 Se–O, 2 Be–O, 2 Ti–O | 0.92 | 1.419 | 0.801 | 0.801 |
| (101) | 64 | 55.5 | no | 1 Se–O, 1 Be–O, 1 Ti–O | 0.92 | 1.419 | 0.801 | 0.801 |
| (110) | 128 | 105.9 | no | 1 Se–O, 3 Ti–O, 4 Be–O | 0.91 | 1.549 | 0.843 | 0.843 |
| (001) | 32 | 30.3 | no | 1 Be–O | 1.60 | 1.249 | 0.862 | 0.862 |
| (100) | 128 | 98.7 | no | 5 Se–O, 1 Be–O | 1.32 | 2.054 | 0.866 | 0.865 |
| (001) | 64 | 60.6 | no | 1 Be–O, 1 Se–O | 1.15 | 1.188 | 0.875 | 0.875 |
| (011) | 48 | 36.1 | no | 2 Be–O | 0.54 | 1.335 | 0.923 | 0.923 |
| (011) | 96 | 72.2 | no | 3 Ti–O, 1 Se–O, 2 Be–O | 1.30 | 1.356 | 0.929 | 0.929 |
| (0 1 −1) | 64 | 53.5 | no | 1 Se–O, 1 Be–O | 0.85 | 1.194 | 0.942 | 0.942 |
| (011) | 96 | 72.2 | no | 3 Ti–O, 1 Se–O, 2 Be–O | 1.38 | 1.450 | 0.954 | 0.954 |
| (111) | 128 | 103.3 | no | 1 Ti–O, 3 Se–O, 4 Be–O | 1.69 | 1.852 | 0.967 | 0.967 |
| (0 1 −1) | 128 | 106.9 | no | 4 Se–O, 4 Ti–O, 2 Be–O | 1.95 | 1.698 | 1.117 | 0.981 |
| (001) | 64 | 60.6 | no | 1 Be–O, 1 Se–O | 1.61 | 1.306 | 0.996 | 0.996 |
| (101) | 64 | 55.5 | no | 2 Se–O, 1 Ti–O | 1.30 | 1.886 | 1.008 | 1.008 |
| (1 0 −1) | 64 | 60.3 | no | 3 Be–O, 1 Se–O, 1 Ti–O | 1.56 | 1.716 | 1.010 | 1.010 |
| (110) | 64 | 53.0 | no | 1 Se–O, 1 Ti–O, 2 Be–O | 0.66 | 1.469 | 1.014 | 1.014 |
| (1 0 −1) | 64 | 60.3 | no | 1 Se–O, 1 Ti–O, 2 Be–O | 1.75 | 1.676 | 1.017 | 1.017 |
| (100) | 64 | 49.4 | no | 2 Se–O, 1 Be–O | 0.80 | 1.869 | 1.035 | 1.035 |
| (111) | 128 | 103.3 | no | 3 Se–O, 5 Ti–O, 2 Be–O | 2.11 | 2.113 | 1.069 | 1.060 |
| (111) | 64 | 51.6 | no | 1 Se–O, 1 Ti–O, 2 Be–O | 0.90 | 1.799 | 1.076 | 1.075 |
| (111) | 64 | 51.6 | no | 5 Ti–O, 2 Se–O | 2.65 | 2.919 | 1.080 | 1.079 |
| (100) | 64 | 49.4 | no | 3 Se–O | 0.85 | 2.246 | 1.101 | 1.101 |
| (012) | 64 | 57.3 | no | 3 Be–O | 0.65 | 1.495 | 1.103 | 1.103 |
| (0 1 −1) | 64 | 53.5 | no | 2 Se–O, 2 Ti–O, 1 Be–O | 1.08 | 1.698 | 1.117 | 1.117 |
| (0 1 −1) | 64 | 53.5 | no | 2 Be–O, 1 Se–O | 0.54 | 1.555 | 1.133 | 1.133 |
| (1 0 −1) | 128 | 120.5 | no | 3 Se–O, 3 Ti–O, 3 Be–O | 1.72 | 1.894 | 1.154 | 1.154 |
| (1 0 −1) | 128 | 120.5 | no | 3 Se–O, 3 Ti–O, 3 Be–O | 1.77 | 1.905 | 1.159 | 1.159 |
| (0 1 −1) | 64 | 53.5 | no | 2 Ti–O, 1 Be–O | 1.63 | 1.573 | 1.166 | 1.165 |
| (101) | 64 | 55.5 | no | 2 Se–O, 2 Ti–O | 0.89 | 1.948 | 1.174 (cut to 15 steps, as more were rejected) | rejected |
| (012) | 64 | 57.3 | no | 2 Be–O, 2 Ti–O | 2.25 | 1.873 | 1.185 | 1.185 |
| (001) | 32 | 30.3 | no | 1 Se–O, 1 Ti–O | 1.49 | 1.559 | 1.225 | 1.226 |
| (100) | 128 | 98.7 | no | 5 Se–O, 2 Be–O | 1.93 | 2.210 | 1.233 | 1.205 |
| (110) | 64 | 53.0 | no | 2 Ti–O, 2 Be–O | 0.85 | 1.726 | 1.235 | 1.235 |
| (100) | 64 | 49.4 | no | 2 Se–O, 2 Ti–O | 1.99 | 2.217 | 1.321 | 1.321 |
| (110) | 128 | 105.9 | no | 4 Be–O, 3 Se–O, 2 Ti–O | 1.32 | 1.939 | 1.326 | 1.326 |
| (001) | 32 | 30.3 | no | 1 Se–O | 0.96 | 1.585 | 1.341 | 1.341 |
| (012) | 64 | 57.3 | no | 2 Se–O, 1 Ti–O, 2 Be–O | 1.29 | 1.867 | 1.371 | 1.371 |
| (012) | 128 | 114.5 | no | 5 Se–O, 1 Ti–O, 4 Be–O | 2.32 | 2.156 | 1.388 | 1.337 |
| (100) | 64 | 49.4 | no | 2 Se–O, 1 Ti–O | 1.68 | 2.420 | 1.397 | 1.397 |
| (111) | 64 | 51.6 | no | 4 Ti–O, 2 Se–O | 2.10 | 3.093 | 1.468 | 1.445 |
| (011) | 48 | 36.1 | no | 1 Se–O, 3 Ti–O | 1.80 | 2.749 | 1.525 | 1.525 |
| (012) | 64 | 57.3 | no | 2 Se–O, 3 Ti–O | 1.75 | 2.450 | 1.614 | 1.614 |
| (1 0 −1) | 64 | 60.3 | no | 3 Se–O, 1 Ti–O | 1.89 | 2.748 | 1.655 | 1.655 |
| (110) | 64 | 53.0 | no | 2 Ti–O, 1 Se–O, 1 Be–O | 1.63 | 2.646 | 1.744 | 1.744 |
| (1 0 −1) | 64 | 60.3 | no | 4 Ti–O, 2 Se–O | 2.18 | 2.948 | 1.772 (cut to 40 steps, as more were rejected) | rejected |
| (012) | 64 | 57.3 | no | 1 Se–O, 5 Ti–O | 1.66 | 2.806 | 1.822 | 1.822 |
| (001) | 32 | 30.3 | no | 2 Ti–O | 1.59 | 2.329 | 1.912 | 1.913 |

A face's best cut is its lowest, though a tie within 5% goes to one with like sides, and then to the one with fewest atoms.

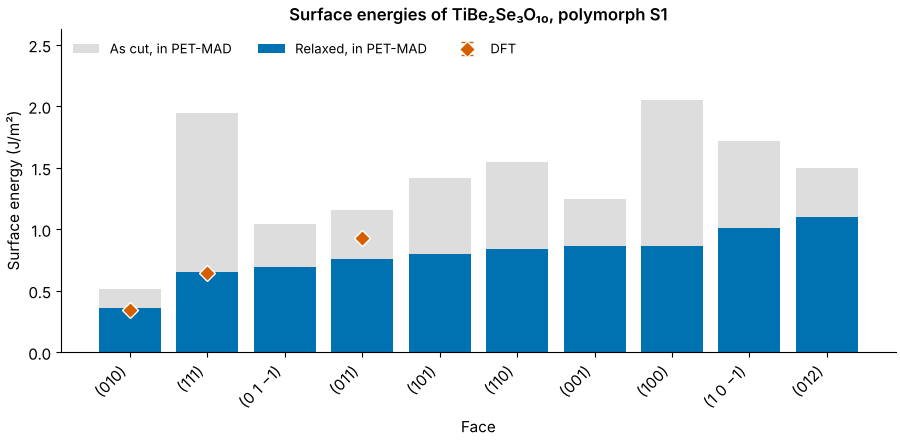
The energy of each face's best cut, before and after relaxing in PET-MAD, and in DFT for the faces that were run there, with their numerical errors where those are larger than the markers.

### The equilibrium shape

By Wulff's construction, the shape of least surface energy for its volume has each face at a distance from the centre in proportion to its γ. A face whose plane lies outside the others' doesn't appear. Where a slab's sides differ, both get their mean energy.

| Face | γ (J/m²) | Share of the area |
| --- | --- | --- |
| (010) | 0.357 | 45% |
| (111) | 0.649 | 20% |
| (0 1 −1) | 0.695 | 2% |
| (011) | 0.758 | 10% |
| (101) | 0.801 | 1% |
| (110) | 0.843 | 4% |
| (001) | 0.862 | 10% |
| (100) | 0.866 | 5% |
| (1 0 −1) | 1.010 | 3% |
| (012) | 1.103 | none |

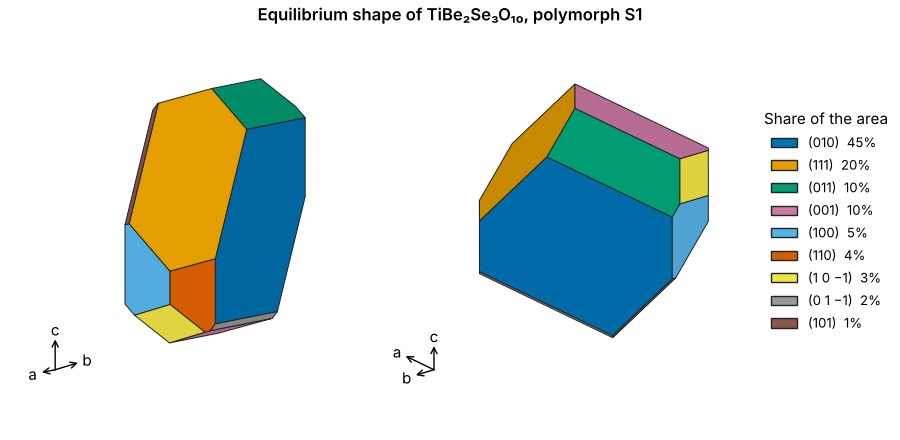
The equilibrium shape by Wulff's construction from PET-MAD's surface energies, seen from two directions. Faces that symmetry makes equal share a colour with their opposites, and the arrows are the cell's edges.

The mean over the area is Σ share × γ = 0.580 J/m², and the faces' spread about it is 37% of that. With the distances in units of γ, the shape has an area of 8.043 and a volume of 1.555, so its shape factor A/V^(2/3) is 5.99, against (36π)^(1/3) = 4.84 for a sphere. The crystal has 13.25 Å³ an atom, so a particle whose volume is that of a cube of side L has a surface energy per atom of 36.19 meV/Å² × 5.99 × 13.25 Å³/L, which is 57 meV for 5 nm, 14 meV for 20 nm and 3 meV for 100 nm.

### Slabs in DFT

The faces (010), (111) and (011) are calculated in r²SCAN+rVV10, in VASP with a 600 eV cutoff. Each run starts from PET-MAD's slab. After each DFT point, the next geometry is the least of PET-MAD's energy with its slope corrected to DFT's forces, within 0.2 Å.

#### The (010) face

The slab has 48 atoms in 3 repeats of the crystal, and as cut is 17.6 Å thick between its outermost atoms, with 14.7 Å of vacuum. Its surface cell is 4.513 by 7.712 Å at 101.6°, with an area of 34.09 Å², and its k-mesh is 3×2×1. The cut breaks 1 Be–O bond in each surface cell. For speed the projectors are applied in real space, here and in the crystal's run. Its two sides differ, so a dipole correction is applied, and the energy is the mean of the two. The 16 atoms nearest the middle are held.

The crystal itself is calculated first, in a cell with the same surface vectors and a 3×2×2 mesh, so that errors of the mesh cancel. VASP printed:

```
  FREE ENERGIE OF THE ION-ELECTRON SYSTEM (eV)
  ---------------------------------------------------
  free  energy   TOTEN  =      -152.73752856 eV

  energy  without entropy=     -152.73752856  energy(sigma->0) =     -152.73752856

 POSITION                                       TOTAL-FORCE (eV/Angst)
 -----------------------------------------------------------------------------------
      2.14002     -1.44343      5.57338        -0.000239      0.001111      0.002401
      0.72962      0.24890      2.07205        -0.002504     -0.000022     -0.001169
      2.59254      5.33311      1.09211        -0.009551      0.008473     -0.005592
      0.42590      6.71063      1.84610         0.003760     -0.004142     -0.009053
      4.50291     -0.63173      3.25773        -0.013526     -0.003102      0.006290
      1.46372      0.02185      5.39722        -0.008331      0.004999     -0.011010
      4.16924      0.35338      0.80909        -0.014017     -0.003339      0.003293
      0.32671      3.90061      1.79980         0.001453     -0.005219      0.004091
      1.15327      1.61766      2.74669         0.008313      0.007463     -0.003954
      0.14825      5.14176      4.38818        -0.005502      0.002753     -0.009915
      3.71835     -1.18038      5.68883         0.003439      0.012241     -0.001498
      2.51744      3.77172      3.33167        -0.012500     -0.003128     -0.004329
      3.85350      5.10040      2.88440        -0.002109     -0.004401      0.004986
      4.40291      0.13593      4.84854         0.045578     -0.006769      0.001958
      1.77630      2.99462      1.98828        -0.004733      0.002953      0.016988
      1.55450      6.51003      0.53113         0.010469     -0.009870      0.006513
 -----------------------------------------------------------------------------------
    total drift:                                0.041214     -0.025355      0.010482
```

Its 16 atoms have −152.7375 eV, or −9.54610 eV each, and its largest force is 0.046 eV/Å. Those leftover forces are taken off the slab's, and the work that they do is added back to its energy, so that only the face moves the atoms.

The slab's point 1:

```
       N       E                     dE             d eps       ncg     rms          rms(c)
DAV:   1    -0.456793109138E+03   -0.45679E+03   -0.70381E+00  2600   0.193E+01    0.241E+00
DAV:   2    -0.456777904963E+03    0.15204E-01   -0.98112E-01  2872   0.574E+00    0.171E+00
DAV:   3    -0.456737541488E+03    0.40363E-01   -0.85173E-02  3016   0.234E+00    0.113E+00
DAV:   4    -0.456725411075E+03    0.12130E-01   -0.42026E-02  2960   0.120E+00    0.680E-01
DAV:   5    -0.456720309951E+03    0.51011E-02   -0.13120E-02  2984   0.101E+00    0.280E-01
DAV:   6    -0.456719462221E+03    0.84773E-03   -0.10801E-02  2952   0.660E-01    0.119E-01
DAV:   7    -0.456719309012E+03    0.15321E-03   -0.17263E-03  2928   0.230E-01    0.779E-02
DAV:   8    -0.456718944718E+03    0.36429E-03   -0.26216E-04  2744   0.192E-01    0.428E-02
DAV:   9    -0.456718823195E+03    0.12152E-03   -0.40798E-04  2832   0.185E-01    0.284E-02
DAV:  10    -0.456718805104E+03    0.18090E-04   -0.31168E-04  2680   0.183E-01    0.228E-02
DAV:  11    -0.456718838711E+03   -0.33606E-04   -0.47250E-04  2768   0.125E-01    0.192E-02
DAV:  12    -0.456718889189E+03   -0.50478E-04   -0.15846E-04  2424   0.608E-02    0.159E-02
DAV:  13    -0.456718919126E+03   -0.29937E-04   -0.32808E-05  1584   0.599E-02    0.101E-02
DAV:  14    -0.456718957769E+03   -0.38643E-04   -0.99660E-05  2064   0.421E-02    0.112E-02
DAV:  15    -0.456718974089E+03   -0.16321E-04   -0.13746E-05  1400   0.292E-02    0.722E-03
DAV:  16    -0.456719000156E+03   -0.26067E-04   -0.16048E-05  1472   0.337E-02    0.478E-03
DAV:  17    -0.456719000330E+03   -0.17339E-06   -0.13325E-05  1440   0.314E-02
   1 F= -.45671900E+03 E0= -.45671900E+03  d E =-.242305E-27

  FREE ENERGIE OF THE ION-ELECTRON SYSTEM (eV)
  ---------------------------------------------------
  free  energy   TOTEN  =      -456.71900033 eV

  energy  without entropy=     -456.71900033  energy(sigma->0) =     -456.71900033

 dipolmoment           0.000000      0.000000     -0.161437 electrons x Angstroem

 POSITION                                       TOTAL-FORCE (eV/Angst)
 -----------------------------------------------------------------------------------
      0.70076      0.27098      8.94812        -0.012490      0.039218     -0.062567
      0.59909      6.09804     12.39198         0.004333      0.034535     -0.181541
      1.23705      5.27301     15.11088         0.039583      0.042571     -0.290582
      2.64746      3.58068     18.61220        -0.004777      0.069690     -0.360656
      3.29332      2.76811     21.31979        -0.010195     -0.007881     -0.097574
      0.35710      1.16445     24.47778         0.007908     -0.029645      0.011072
      4.12174      0.43023      7.76174         0.059264      0.082687      0.031356
      2.61009      5.37811      7.93527        -0.052546     -0.020119      0.053596
      0.34218      3.90535      8.57802         0.015485      0.006859      0.043655
      0.39178      6.71694      8.70443         0.048318     -0.040540      0.011497
      1.17597      1.63720      9.59332         0.006754      0.023315      0.045084
      2.94328      6.92303     10.14041        -0.032279      0.011740      0.075680
      2.54947      3.76474     10.08869        -0.016252      0.012176      0.026157
      0.16265      5.13240     11.20824         0.015836     -0.018890      0.094214
      1.48061      0.01291     12.24919         0.039846     -0.003536      0.082368
      2.17417      6.36273     12.55565        -0.027217     -0.052416      0.138138
      0.16391      5.37749     13.84792        -0.062926     -0.213782      0.283411
      0.14153      2.80383     14.13094         0.096740     -0.077180      0.233473
      2.38847      1.37134     14.83862        -0.054284      0.071297      0.172130
      2.48766      4.18136     14.88493        -0.122894     -0.051584      0.253367
      1.66071      6.64177     15.78552        -0.011509      0.003212      0.148569
      0.49758      4.39238     16.29656        -0.117990      0.115662      0.375540
      0.06643      1.24245     16.37049         0.054413      0.084230      0.175459
      2.21001      2.61249     17.42700         0.126157      0.032728      0.482966
      1.97115      5.04596     18.43605         0.052397      0.007229      0.120841
     -0.28698      3.84373     18.72765        -0.048631     -0.120399      0.220275
      2.21350      2.86733     20.06813        -0.027053     -0.067019      0.142416
      2.19499      0.30387     20.35045         0.031790     -0.025542      0.127344
      2.88149      6.41352     21.02395         0.008860     -0.009491      0.050768
      0.02733      1.67349     21.09173        -0.057763     -0.024731      0.124821
     -0.79387      4.13698     21.98965         0.024240      0.024385      0.018708
      2.57565      1.90987     22.53187         0.010656      0.001864      0.025999
      0.56567      6.28532     22.55393         0.000845      0.011837      0.025818
      4.30545      0.08233     23.59146         0.006181      0.054760      0.136136
     -0.40251      2.51165     24.66864         0.010786     -0.055268      0.056655
      1.82633      1.34758     24.92233         0.030789     -0.004745     -0.046475
     -0.62914      5.10936      9.68339        -0.005804      0.014926     -0.128231
      1.40249      2.57113     15.92322        -0.056586     -0.125213     -0.619081
      3.44389      0.04381     22.10251         0.037215      0.001300     -0.106916
      1.61069      6.62147      7.43099         0.024080     -0.002713     -0.096363
      1.78028      2.98220      8.76810        -0.016378     -0.014427     -0.075227
      4.41386      0.12948     11.71393        -0.012768      0.000790     -0.163426
      3.61626      3.98076     13.56996         0.043571      0.183525     -0.363616
      3.83806      0.46535     15.02710        -0.033148     -0.041007     -0.273747
      0.39758      5.16004     17.88736         0.069798     -0.005151     -0.502161
      1.15485      1.47723     19.77598         0.065288      0.077507     -0.217344
     -0.17801      5.50568     21.21442        -0.049494      0.007611     -0.110982
      2.52951      2.66987     24.12485        -0.098148     -0.004374     -0.091021
 -----------------------------------------------------------------------------------
    total drift:                               -0.069378      0.007639     -0.073060
```

The slab's point 2, which is its lowest:

```
       N       E                     dE             d eps       ncg     rms          rms(c)
DAV:   1    -0.455087664838E+03   -0.45509E+03   -0.19442E+02  2004   0.745E+01    0.199E+00
DAV:   2    -0.456708796197E+03   -0.16211E+01   -0.16461E+01  2640   0.251E+01    0.146E+00
DAV:   3    -0.456736137528E+03   -0.27341E-01   -0.36722E-01  2800   0.381E+00    0.125E+00
DAV:   4    -0.456726281373E+03    0.98562E-02   -0.67617E-02  2920   0.149E+00    0.603E-01
DAV:   5    -0.456731245886E+03   -0.49645E-02   -0.32938E-02  2592   0.694E-01    0.356E-01
DAV:   6    -0.456731154681E+03    0.91204E-04   -0.56731E-03  2968   0.490E-01    0.227E-01
DAV:   7    -0.456731320416E+03   -0.16573E-03   -0.25260E-03  2888   0.243E-01    0.104E-01
DAV:   8    -0.456731229378E+03    0.91038E-04   -0.33614E-04  2784   0.150E-01    0.614E-02
DAV:   9    -0.456731266953E+03   -0.37575E-04   -0.23753E-04  2752   0.923E-02    0.204E-02
DAV:  10    -0.456731266398E+03    0.55509E-06   -0.62463E-05  1912   0.581E-02
   1 F= -.45673127E+03 E0= -.45673127E+03  d E =-.364875E-41

  FREE ENERGIE OF THE ION-ELECTRON SYSTEM (eV)
  ---------------------------------------------------
  free  energy   TOTEN  =      -456.73126640 eV

  energy  without entropy=     -456.73126640  energy(sigma->0) =     -456.73126640

 dipolmoment           0.000000      0.000000     -0.131718 electrons x Angstroem

 POSITION                                       TOTAL-FORCE (eV/Angst)
 -----------------------------------------------------------------------------------
      0.72782      0.30159      8.94177         0.004511      0.004329      0.000525
      0.59659      6.10651     12.37626        -0.002599      0.002742      0.006673
      1.23705      5.27301     15.11088         0.030277      0.046554     -0.305779
      2.64746      3.58068     18.61220         0.000100      0.067145     -0.330014
      3.30503      2.75926     21.31609         0.008622     -0.000432      0.003279
      0.31278      1.14973     24.50528        -0.002240     -0.000853      0.001499
      4.15677      0.47052      7.75447        -0.013757     -0.005106      0.004574
      2.62496      5.41028      7.92170        -0.003198      0.014152     -0.009865
      0.36282      3.92683      8.56030         0.003083      0.002374     -0.001341
      0.42055      6.74582      8.68974         0.005417      0.008110     -0.017922
      1.20066      1.66471      9.59390         0.015111      0.010903     -0.008674
      2.96377      6.94247     10.13101        -0.006300     -0.007343     -0.006747
      2.56798      3.79290     10.06495        -0.003380      0.010221     -0.016670
      0.16699      5.14186     11.19673        -0.007908      0.010553     -0.034236
      1.47345      0.02073     12.26279        -0.017132      0.006016     -0.022947
      2.16986      6.36970     12.55428         0.003128      0.020276     -0.018385
      0.16391      5.37749     13.84792        -0.073878     -0.213027      0.177438
      0.14153      2.80383     14.13094         0.094727     -0.089066      0.224376
      2.38847      1.37134     14.83862        -0.056108      0.080077      0.177177
      2.48766      4.18136     14.88493        -0.121584     -0.058052      0.242334
      1.66071      6.64177     15.78552        -0.009750      0.003510      0.148165
      0.49758      4.39238     16.29656        -0.114199      0.114486      0.376061
      0.06643      1.24245     16.37049         0.059459      0.089306      0.177029
      2.21001      2.61249     17.42700         0.132104      0.034352      0.506488
      1.97115      5.04596     18.43605         0.059818     -0.010502      0.126006
     -0.28698      3.84373     18.72765        -0.051715     -0.135822      0.208114
      2.21672      2.86151     20.07597        -0.009105      0.009029     -0.009575
      2.19934      0.29934     20.36115        -0.018145      0.014645     -0.027922
      2.88369      6.40195     21.03008         0.012991     -0.006489     -0.001361
      0.03236      1.65904     21.09692         0.013481     -0.000064     -0.026403
     -0.77232      4.12730     21.98060         0.010022      0.000778     -0.008755
      2.58428      1.90190     22.52989        -0.009602     -0.007944      0.008863
      0.56789      6.27983     22.54471        -0.012999     -0.005876     -0.003186
      4.27214      0.06552     23.62018        -0.010127      0.004847     -0.021045
     -0.45146      2.49166     24.70734        -0.018720      0.002704     -0.020191
      1.79055      1.32457     24.90821        -0.002839      0.013494     -0.016318
     -0.60806      5.13304      9.65979        -0.000536     -0.005792      0.028112
      1.40249      2.57113     15.92322        -0.063099     -0.130056     -0.633435
      3.45086      0.03604     22.10600        -0.009384     -0.003238      0.029508
      1.64085      6.66375      7.41398        -0.032120     -0.002041      0.011026
      1.79844      3.00180      8.74981        -0.021154     -0.000551      0.055958
      4.41093      0.13594     11.70638         0.058393     -0.013709      0.011837
      3.61626      3.98076     13.56996         0.084479      0.232328     -0.330979
      3.83806      0.46535     15.02710        -0.029389     -0.047708     -0.278982
      0.39758      5.16004     17.88736         0.068331     -0.004559     -0.507599
      1.16470      1.47282     19.77439        -0.000916     -0.021568      0.022216
     -0.17250      5.50088     21.20156         0.012540     -0.006412      0.044274
      2.49190      2.65085     24.12124         0.045291     -0.026722      0.066799
 -----------------------------------------------------------------------------------
    total drift:                               -0.135763     -0.017826      0.084606
```

For each point the relaxation's driver returned the following. Its force is the largest on a free atom, after the crystal's are taken off.

| Point | Energy (eV) | Work added back (eV) | Largest force (eV/Å) | Surface energy (J/m²) | Expected further fall (J/m²) | Electronic cycles |
| --- | --- | --- | --- | --- | --- | --- |
| 1 | −456.7190 | 0.0015 | 0.246 | 0.3514 | 0.0038 | 17 |
| 2 | −456.7313 | −0.0023 | 0.068 | 0.3476 | 0.0004 | 10 |

At the lowest point, γ = (E_slab + W − N e_crystal)/2A = (−456.7313 + (−0.0023) − 48 × (−9.54610))/(2 × 34.09) = 0.02169 eV/Å², or 0.348 J/m². PET-MAD gave 0.357. The largest force on a held atom is 0.65 eV/Å. The relaxation ends here, since a further step is expected to gain under 0.004 J/m².

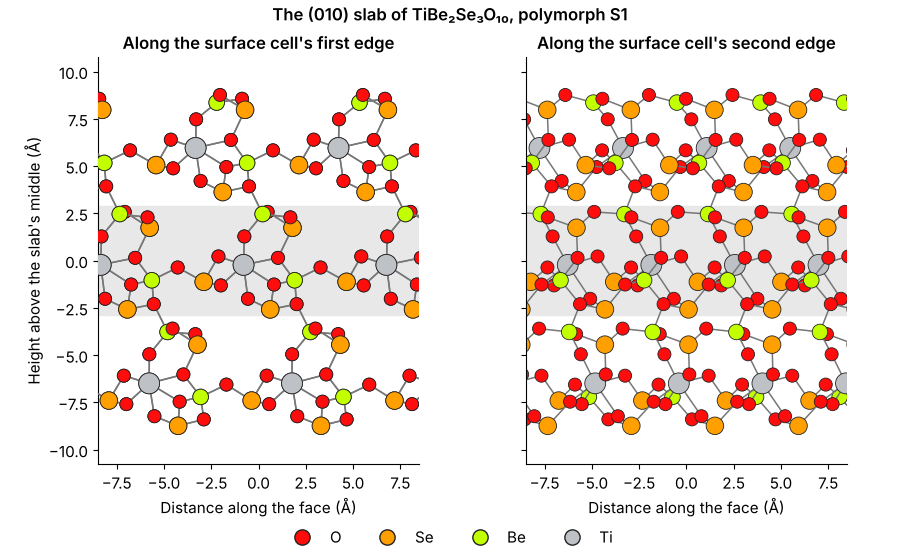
The (010) slab at its lowest point in DFT, seen edge on from two directions, with vacuum above and below. The grey band spans the atoms that were held where the crystal has them.

To test the thickness, the same cut is relaxed in PET-MAD with more repeats and a deeper skin of free atoms, in the cut's own symmetry. It returned:

| Atoms | Thickness (Å) | Energy (eV) | Crystal's energy per atom (eV) | γ (J/m²) |
| --- | --- | --- | --- | --- |
| 48 | 17.60 | −334.6738 | −7.004067 | 0.3575 |
| 64 | 23.82 | −446.7415 | −7.004067 | 0.3569 |
| 80 | 30.04 | −558.8090 | −7.004067 | 0.3564 |

To test the mesh, the first point is run again on 4×3×1, with the crystal on 4×3×3. The crystal's energy and then the slab's:

```
  FREE ENERGIE OF THE ION-ELECTRON SYSTEM (eV)
  ---------------------------------------------------
  free  energy   TOTEN  =      -152.73873523 eV

  energy  without entropy=     -152.73873523  energy(sigma->0) =     -152.73873523

  FREE ENERGIE OF THE ION-ELECTRON SYSTEM (eV)
  ---------------------------------------------------
  free  energy   TOTEN  =      -456.72144440 eV

  energy  without entropy=     -456.72144440  energy(sigma->0) =     -456.72144440
```

With 0.0014 eV of work added back, they give 0.3516 J/m² against 0.3514, a change of +0.0002.

Once relaxed it has O and Be outermost on top and Se and O below. The atom that moved most is Be 6, by 0.36 Å. The atoms are numbered in the order of VASP's output. In the table x and y lie in the face and z is the height above the slab's middle, all in Å. The move is from the atom's place in the crystal, and a positive outward move is away from the middle. Neighbours are counted out to the bonds' cutoffs.

| Atom | x | y | z | Move | Outward | Neighbours in the crystal, as cut and relaxed |
| --- | --- | --- | --- | --- | --- | --- |
| Be 1 | 0.728 | 0.302 | −7.207 | 0.073 | −0.051 | 4, 4, 4 |
| Be 2 | 0.597 | 6.107 | −3.773 | 0.020 | +0.016 | 4, 4, 4 |
| Be 3 | 1.237 | 5.273 | −1.038 | held |  | 4, 4, 4 |
| Be 4 | 2.647 | 3.581 | 2.463 | held |  | 4, 4, 4 |
| Be 5 | 3.305 | 2.759 | 5.167 | 0.022 | −0.015 | 4, 4, 4 |
| Be 6 | 0.313 | 1.150 | 8.356 | 0.361 | −0.327 | 4, 3, 3 |
| O 7 | 4.157 | 0.471 | −8.394 | 0.173 | −0.127 | 3, 2, 2 |
| O 8 | 2.625 | 5.410 | −8.227 | 0.084 | −0.011 | 2, 2, 2 |
| O 9 | 0.363 | 3.927 | −7.589 | 0.073 | +0.058 | 2, 2, 2 |
| O 10 | 0.421 | 6.746 | −7.459 | 0.043 | −0.025 | 3, 3, 3 |
| O 11 | 1.201 | 1.665 | −6.555 | 0.073 | −0.028 | 2, 2, 2 |
| O 12 | 2.964 | 6.942 | −6.018 | 0.060 | −0.054 | 3, 3, 3 |
| O 13 | 2.568 | 3.793 | −6.084 | 0.102 | +0.086 | 2, 2, 2 |
| O 14 | 0.167 | 5.142 | −4.952 | 0.021 | +0.010 | 2, 2, 2 |
| O 15 | 1.473 | 0.021 | −3.886 | 0.048 | −0.047 | 2, 2, 2 |
| O 16 | 2.170 | 6.370 | −3.595 | 0.047 | −0.047 | 2, 2, 2 |
| O 17 | 0.164 | 5.377 | −2.301 | held |  | 3, 3, 3 |
| O 18 | 0.142 | 2.804 | −2.018 | held |  | 2, 2, 2 |
| O 19 | 2.388 | 1.371 | −1.310 | held |  | 2, 2, 2 |
| O 20 | 2.488 | 4.181 | −1.264 | held |  | 3, 3, 3 |
| O 21 | 1.661 | 6.642 | −0.363 | held |  | 2, 2, 2 |
| O 22 | 0.498 | 4.392 | 0.148 | held |  | 3, 3, 3 |
| O 23 | 0.066 | 1.242 | 0.222 | held |  | 2, 2, 2 |
| O 24 | 2.210 | 2.612 | 1.278 | held |  | 2, 2, 2 |
| O 25 | 1.971 | 5.046 | 2.287 | held |  | 2, 2, 2 |
| O 26 | −0.287 | 3.844 | 2.579 | held |  | 2, 2, 2 |
| O 27 | 2.217 | 2.862 | 3.927 | 0.018 | +0.008 | 3, 3, 3 |
| O 28 | 2.199 | 0.299 | 4.212 | 0.027 | +0.010 | 2, 2, 2 |
| O 29 | 2.884 | 6.402 | 4.881 | 0.032 | −0.029 | 2, 2, 2 |
| O 30 | 0.032 | 1.659 | 4.948 | 0.011 | −0.008 | 3, 3, 3 |
| O 31 | −0.772 | 4.127 | 5.832 | 0.034 | −0.025 | 2, 2, 2 |
| O 32 | 2.584 | 1.902 | 6.381 | 0.048 | +0.013 | 3, 3, 3 |
| O 33 | 0.568 | 6.280 | 6.396 | 0.048 | −0.046 | 2, 2, 2 |
| O 34 | 4.272 | 0.066 | 7.471 | 0.032 | −0.027 | 2, 2, 2 |
| O 35 | −0.451 | 2.492 | 8.559 | 0.064 | +0.051 | 2, 2, 2 |
| O 36 | 1.791 | 1.325 | 8.759 | 0.044 | −0.039 | 2, 2, 2 |
| Ti 37 | −0.608 | 5.133 | −6.489 | 0.075 | +0.043 | 6, 6, 6 |
| Ti 38 | 1.402 | 2.571 | −0.226 | held |  | 6, 6, 6 |
| Ti 39 | 3.451 | 0.036 | 5.957 | 0.040 | −0.037 | 6, 6, 6 |
| Se 40 | 1.641 | 6.664 | −8.735 | 0.188 | −0.064 | 3, 3, 3 |
| Se 41 | 1.798 | 3.002 | −7.399 | 0.062 | +0.057 | 3, 3, 3 |
| Se 42 | 4.411 | 0.136 | −4.442 | 0.040 | −0.039 | 3, 3, 3 |
| Se 43 | 3.616 | 3.981 | −2.579 | held |  | 3, 3, 3 |
| Se 44 | 3.838 | 0.465 | −1.122 | held |  | 3, 3, 3 |
| Se 45 | 0.398 | 5.160 | 1.739 | held |  | 3, 3, 3 |
| Se 46 | 1.165 | 1.473 | 3.626 | 0.026 | −0.016 | 3, 3, 3 |
| Se 47 | −0.172 | 5.501 | 5.053 | 0.047 | −0.046 | 3, 3, 3 |
| Se 48 | 2.492 | 2.651 | 7.972 | 0.041 | +0.014 | 3, 3, 3 |

These are the cut slab's bonds that have an atom within 2 Å of the outermost ones, with the same pairs of atoms after relaxing.

| Bond | Count | Mean and range as cut (Å) | Relaxed (Å) |
| --- | --- | --- | --- |
| Be–O | 7 | 1.627 (1.58 to 1.68) | 1.594 (1.51 to 1.69) |
| Se–O | 9 | 1.718 (1.67 to 1.78) | 1.712 (1.67 to 1.77) |
| Ti–O | 4 | 2.002 (1.71 to 2.20) | 1.986 (1.72 to 2.18) |

No surface stress is taken from this slab, since a held atom is under more than 0.5 eV/Å or has lost a neighbour.

By Tersoff and Hamann's rule, an STM's current follows the density of the states between the Fermi level and the bias, at the tip. The tip is set to follow the density that those states have on average 2.5 Å above the outermost atom, or 8 times their largest near 5 Å if that is more. From VASP's partial densities the program returned:

| States | Window on the slab's zero (eV) | Levels in it | Density followed (e/Å³) | Lowest and highest tip (Å) | Corrugation (Å) |
| --- | --- | --- | --- | --- | --- |
| empty | 0.88 to 1.39 | 8 | 2.95e−05 | 0.36 and 2.52 | 2.16 |

The tip is kept between −2.0 and 5 Å. An image that rests on few levels depends on the k-mesh. A crystal with a gap would have to be doped, or be a thin film on a conductor, to be imaged.

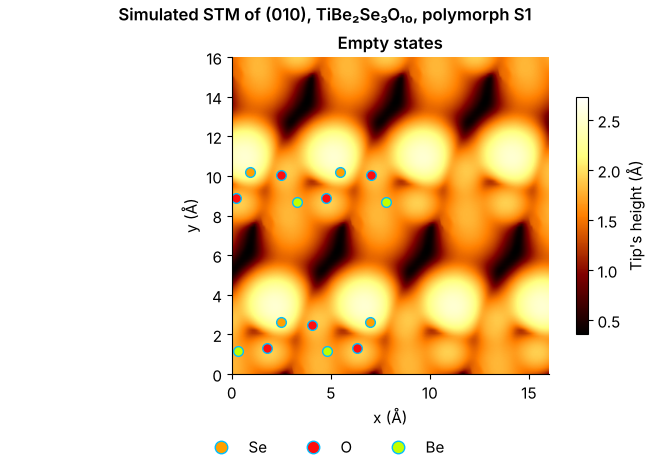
The (010) slab's upper side in a simulated constant-current STM, from its empty states within 0.5 eV of the gap. Heights are from the outermost atom, and the atoms within 1.2 Å of that are marked in the left half.

#### The (111) face

The slab has 64 atoms in 4 repeats of the crystal, and as cut is 15.5 Å thick between its outermost atoms, with 14.7 Å of vacuum. Its surface cell is 7.148 by 8.012 Å at 115.6°, with an area of 51.65 Å², and its k-mesh is 2×2×1. The cut breaks 2 Se–O bonds and 2 Be–O bonds in each surface cell. For speed the projectors are applied in real space, here and in the crystal's run. Its two sides differ, so a dipole correction is applied, and the energy is the mean of the two. The 20 atoms nearest the middle are held.

The crystal itself is calculated first, in a cell with the same surface vectors and a 2×2×4 mesh, so that errors of the mesh cancel. VASP printed:

```
  FREE ENERGIE OF THE ION-ELECTRON SYSTEM (eV)
  ---------------------------------------------------
  free  energy   TOTEN  =      -152.73914601 eV

  energy  without entropy=     -152.73914601  energy(sigma->0) =     -152.73914601

 POSITION                                       TOTAL-FORCE (eV/Angst)
 -----------------------------------------------------------------------------------
     -1.58950      3.25602      3.43831         0.001941     -0.001655     -0.000219
      2.39642      3.67794      0.80462         0.003585     -0.001380      0.004439
      2.79306      6.50523      0.47852        -0.002229     -0.005222     -0.007244
      2.15725      4.42910      2.28290        -0.008196      0.006710      0.001895
      3.99335      4.08637      0.69894         0.011301      0.002864     -0.005425
     -2.02936      2.22565      2.26344        -0.007824      0.000068     -0.008447
      0.08101      3.34195      3.62649         0.009131      0.001927     -0.001669
     -0.54190     -0.32270      3.18394         0.005862     -0.000176      0.005847
      2.35388      2.09535      0.84642        -0.007234     -0.006693      0.006590
     -2.12824      4.72214      3.13221        -0.006790     -0.000977     -0.006463
     -0.57590      3.66527      0.69996        -0.006482     -0.012160      0.001219
      1.63293     -0.34704      1.44480         0.001489      0.006901     -0.006082
     -3.14527      5.61498      2.09123         0.004559      0.000878      0.004323
      5.14029      2.73957      0.67423         0.003488      0.007378      0.017959
      0.99305      1.09527      0.76059         0.019021      0.014238     -0.019791
      0.69698      4.92187      3.10016        -0.021622     -0.012699      0.013068
 -----------------------------------------------------------------------------------
    total drift:                               -0.003485      0.033911     -0.000519
```

Its 16 atoms have −152.7391 eV, or −9.54620 eV each, and its largest force is 0.031 eV/Å. Those leftover forces are taken off the slab's, and the work that they do is added back to its energy, so that only the face moves the atoms.

The slab's point 1:

```
       N       E                     dE             d eps       ncg     rms          rms(c)
DAV:   1    -0.606863765600E+03   -0.60686E+03   -0.91754E+00  3480   0.197E+01    0.298E+00
DAV:   2    -0.606813559838E+03    0.50206E-01   -0.13457E+00  3856   0.608E+00    0.192E+00
DAV:   3    -0.606767415362E+03    0.46144E-01   -0.10682E-01  3992   0.238E+00    0.132E+00
DAV:   4    -0.606751804418E+03    0.15611E-01   -0.46993E-02  3928   0.121E+00    0.783E-01
DAV:   5    -0.606745262621E+03    0.65418E-02   -0.19123E-02  3928   0.116E+00    0.337E-01
DAV:   6    -0.606743572148E+03    0.16905E-02   -0.16630E-02  3896   0.744E-01    0.132E-01
DAV:   7    -0.606743286681E+03    0.28547E-03   -0.35182E-03  3888   0.265E-01    0.937E-02
DAV:   8    -0.606742599159E+03    0.68752E-03   -0.31416E-04  3488   0.222E-01    0.563E-02
DAV:   9    -0.606742063855E+03    0.53530E-03   -0.62157E-04  3696   0.257E-01    0.363E-02
DAV:  10    -0.606741956249E+03    0.10761E-03   -0.82960E-04  3584   0.178E-01    0.349E-02
DAV:  11    -0.606741849442E+03    0.10681E-03   -0.12058E-04  2616   0.159E-01    0.213E-02
DAV:  12    -0.606741874549E+03   -0.25107E-04   -0.43726E-04  3448   0.132E-01    0.162E-02
DAV:  13    -0.606741928181E+03   -0.53632E-04   -0.38155E-04  3496   0.791E-02    0.145E-02
DAV:  14    -0.606741944738E+03   -0.16556E-04   -0.93327E-06  1752   0.310E-02
   1 F= -.60674194E+03 E0= -.60674194E+03  d E =-.217015E-12

  FREE ENERGIE OF THE ION-ELECTRON SYSTEM (eV)
  ---------------------------------------------------
  free  energy   TOTEN  =      -606.74194474 eV

  energy  without entropy=     -606.74194474  energy(sigma->0) =     -606.74194474

 dipolmoment           0.000000      0.000000     -0.440574 electrons x Angstroem

 POSITION                                       TOTAL-FORCE (eV/Angst)
 -----------------------------------------------------------------------------------
      2.77267      3.57598      7.97795         0.028293      0.020921     -0.041696
     -1.50896      3.22670     10.29003         0.014576     -0.033875     -0.174291
      0.87229      2.59481     11.81166        -0.026812     -0.059924     -0.230855
      4.01099      2.19797     14.41480        -0.035369      0.096531     -0.387928
     -0.69841      1.56185     15.88611         0.003911     -0.095909     -0.328070
      2.44456      1.16106     18.49061        -0.066122      0.001191     -0.173321
      4.85564      0.56457     19.95820        -0.023274     -0.029127     -0.092449
      1.02465      1.26735     22.71575        -0.008256      0.034031      0.162889
     -0.10138      1.21726      7.31606         0.141898     -0.045658      0.082349
      4.00135      4.37304      7.57301        -0.062636      0.040546      0.062422
     -0.19779      3.85248      7.75172         0.068654      0.057678      0.062153
      2.42771      2.13511      7.56972        -0.030224      0.028396     -0.077430
     -1.72077      6.91509      8.23365        -0.023225     -0.134208      0.047923
      5.27448      2.26469      9.06121        -0.042168      0.005696      0.062434
      2.26386      4.38010      9.25390        -0.077431      0.085497      0.091717
     -1.95271      4.73073     10.09006        -0.010676     -0.042740      0.127046
      3.23449      6.87681      9.98007         0.044690      0.033149      0.176744
      0.14113      3.32220     10.54908         0.046344     -0.003140      0.092429
      1.28797      5.44031     11.47154         0.061169     -0.057081      0.203904
      2.46816      3.00778     11.69524         0.003772      0.068851      0.105374
      5.05071      2.57394     11.65171        -0.060792     -0.018900      0.137006
      0.82174      1.01532     11.82207        -0.006314     -0.021017      0.105133
      3.77271      5.82060     12.42129        -0.025283     -0.246454      0.100756
      3.57112      1.16761     13.23993         0.115849     -0.087627      0.371883
      0.60983      3.37106     13.25939        -0.150066      0.049604      0.455992
      3.47225      3.66410     14.10870         0.233788     -0.228234      0.341214
      1.59787      5.84494     14.16043        -0.158545      0.234076      0.580574
      5.68149      2.28391     14.60298         0.058216     -0.045602      0.243039
     -0.30177      4.38915     15.56001         0.151546     -0.027895      0.410468
      0.89851      1.97028     15.78044         0.092577      0.048558      0.236800
      3.47716      1.54918     15.78146        -0.094553     -0.078587      0.155833
      2.94624      7.20495     15.92791         0.023205      0.071307      0.121312
      2.22529      4.76256     16.52630        -0.113053     -0.274865      0.248968
      2.02370      0.10956     17.34494        -0.089873      0.017958      0.569934
     -0.93759      2.31301     17.36440         0.048744      0.042360      0.212894
      1.96127      2.64014     18.20891         0.089073     -0.096793      0.110340
      0.06017      4.75474     18.29004        -0.107790      0.158047      0.325474
      4.14858      1.21134     18.61045         0.046203     -0.025794      0.126055
      5.11245      3.43304     19.54584         0.053193     -0.010593      0.179804
      6.45799      1.05646     20.18030        -0.001690      0.095897      0.104185
      1.91422      0.74926     19.95717        -0.056596     -0.038339      0.053787
      1.32875      6.20459     20.04595        -0.109906     -0.001013      0.063565
      0.19989      3.99245     20.90023         0.069686     -0.046979      0.049027
     -2.61348      7.07025     22.06782        -0.031600      0.083263     -0.038406
      4.36257      1.37511     21.28666        -0.054274     -0.005408      0.059976
     -0.24131      2.09447     22.74548        -0.073023      0.025062     -0.115715
      4.47287      3.57787     22.26113        -0.030948     -0.061654      0.073093
      2.41009      1.94732     22.93566         0.083888      0.027454      0.017115
      4.23245      5.54312      8.94407        -0.080314     -0.011283     -0.270388
      2.45522      4.55694     13.06772         0.121637      0.280670     -0.726623
      0.90780      3.49889     17.17273         0.062526      0.230485     -0.674159
     -1.15644      2.69196     21.41739         0.104541     -0.041290     -0.056131
      5.82678      2.67887      7.50105        -0.073359      0.028440     -0.177840
      1.24373      1.29926      8.44894        -0.174192      0.127014      0.037172
      0.75964      4.88297      9.97855         0.037483     -0.079792     -0.233231
      3.61500      1.66996     11.64958         0.040054      0.039107     -0.197777
      6.61012      0.00765     11.65666        -0.041094      0.114181     -0.260749
     -0.85044      3.86383     14.07665         0.039673     -0.101674     -0.576659
      2.04545      0.62348     15.75573         0.033046     -0.015714     -0.356208
      1.58540      6.20487     15.84208        -0.047412      0.072726     -0.624197
      4.69147      2.80544     18.05375        -0.004282     -0.012870     -0.317316
     -2.89743      7.06141     20.41015        -0.036237     -0.106648     -0.135937
     -0.12073      5.33703     19.88075         0.074541     -0.077766     -0.272050
      3.18319      2.62934     21.60865         0.034611      0.045758     -0.229356
 -----------------------------------------------------------------------------------
    total drift:                                0.001689     -0.130009      0.021648
```

The slab's point 2, which is its lowest:

```
       N       E                     dE             d eps       ncg     rms          rms(c)
DAV:   1    -0.602339250466E+03   -0.60234E+03   -0.38660E+02  2494   0.883E+01    0.291E+00
DAV:   2    -0.606721623628E+03   -0.43824E+01   -0.43379E+01  3624   0.377E+01    0.210E+00
DAV:   3    -0.606798029518E+03   -0.76406E-01   -0.99598E-01  3672   0.580E+00    0.179E+00
DAV:   4    -0.606774616472E+03    0.23413E-01   -0.11270E-01  3864   0.184E+00    0.104E+00
DAV:   5    -0.606779081995E+03   -0.44655E-02   -0.79639E-02  3536   0.101E+00    0.481E-01
DAV:   6    -0.606780479980E+03   -0.13980E-02   -0.17408E-02  3784   0.681E-01    0.325E-01
DAV:   7    -0.606780857941E+03   -0.37796E-03   -0.58373E-03  4048   0.358E-01    0.166E-01
DAV:   8    -0.606780957732E+03   -0.99791E-04   -0.89475E-04  3576   0.217E-01    0.123E-01
DAV:   9    -0.606780967511E+03   -0.97790E-05   -0.76466E-04  3736   0.168E-01    0.380E-02
DAV:  10    -0.606780963162E+03    0.43493E-05   -0.38127E-04  3808   0.101E-01    0.234E-02
DAV:  11    -0.606780960933E+03    0.22293E-05   -0.44582E-05  2024   0.361E-02
   1 F= -.60678096E+03 E0= -.60678096E+03  d E =-.106581E-48

  FREE ENERGIE OF THE ION-ELECTRON SYSTEM (eV)
  ---------------------------------------------------
  free  energy   TOTEN  =      -606.78096093 eV

  energy  without entropy=     -606.78096093  energy(sigma->0) =     -606.78096093

 dipolmoment           0.000000      0.000000     -0.370987 electrons x Angstroem

 POSITION                                       TOTAL-FORCE (eV/Angst)
 -----------------------------------------------------------------------------------
      2.72390      3.60014      7.95319        -0.007189      0.004289      0.006277
     -1.54075      3.23287     10.26022        -0.003672     -0.000195      0.005927
      0.85793      2.59764     11.78930         0.002646     -0.001118      0.025091
      4.01099      2.19797     14.41480        -0.034022      0.103230     -0.400976
     -0.69841      1.56185     15.88611         0.017767     -0.097264     -0.326566
      2.43057      1.15632     18.48107         0.001956     -0.000569      0.015153
      4.82923      0.56137     19.95631         0.003674      0.001495      0.012508
      1.00872      1.30695     22.72539         0.008583      0.018174      0.016726
     -0.14363      1.23215      7.30474        -0.015554      0.002184     -0.000831
      3.94887      4.39765      7.54594         0.002130      0.001664     -0.011851
     -0.23614      3.87816      7.74465        -0.009287     -0.006787     -0.004812
      2.35953      2.16652      7.53986        -0.020612     -0.007784      0.010979
     -1.76762      6.93849      8.23753        -0.000813      0.038006     -0.003839
      5.22715      2.28436      9.02870        -0.009670      0.000036     -0.019103
      2.23169      4.40390      9.24386        -0.001482     -0.004867     -0.010434
     -2.00031      4.73279     10.07187        -0.013152      0.008819     -0.022298
      3.21909      6.89261      9.98850         0.006002     -0.005101     -0.023977
      0.11521      3.33100     10.54216         0.003714      0.005473     -0.015079
      1.27811      5.42869     11.48492        -0.014219     -0.002907     -0.041110
      2.45616      3.01119     11.69609         0.016265     -0.007506     -0.020992
      5.03559      2.57838     11.64066        -0.004243     -0.012612     -0.021275
      0.80728      1.02064     11.83849        -0.015300     -0.005097     -0.005071
      3.77271      5.82060     12.42129        -0.122435     -0.119925      0.013648
      3.57112      1.16761     13.23993         0.098223     -0.046079      0.163062
      0.60983      3.37106     13.25939        -0.219979      0.038316      0.404157
      3.47225      3.66410     14.10870         0.237052     -0.238189      0.331098
      1.59787      5.84494     14.16043        -0.154000      0.236709      0.585965
      5.68149      2.28391     14.60298         0.044805     -0.058306      0.240304
     -0.30177      4.38915     15.56001         0.153895     -0.023564      0.429888
      0.89851      1.97028     15.78044         0.106558      0.058300      0.250337
      3.47716      1.54918     15.78146        -0.085103     -0.076428      0.143514
      2.94624      7.20495     15.92791         0.021544      0.068269      0.117944
      2.22529      4.76256     16.52630        -0.126017     -0.289095      0.263712
      2.02370      0.10956     17.34494        -0.141937     -0.046398      0.400756
     -0.93759      2.31301     17.36440         0.101223     -0.019919      0.118444
      1.96156      2.63978     18.21445        -0.020843      0.005815     -0.025543
      0.05163      4.75661     18.29678         0.023045     -0.021439     -0.030882
      4.14090      1.20827     18.60786         0.006012     -0.000897     -0.015073
      5.10283      3.42541     19.53605        -0.010580      0.001727     -0.036768
      6.43590      1.05560     20.19187         0.010141     -0.001672     -0.009635
      1.89129      0.73258     19.94240        -0.007397     -0.009885     -0.003434
      1.29309      6.20613     20.06757        -0.008813     -0.009162     -0.001429
      0.20911      3.96662     20.89258         0.008056     -0.000369     -0.009678
     -2.62408      7.10636     22.07381        -0.005067     -0.002572     -0.004617
      4.33125      1.37387     21.28113        -0.002314      0.012230     -0.001571
     -0.27760      2.10402     22.75117        -0.009047      0.004681     -0.003928
      4.45547      3.58907     22.22749         0.003873      0.002713     -0.002070
      2.38460      2.01300     22.90169        -0.003116      0.014826     -0.007468
      4.19294      5.55701      8.92226         0.007768      0.008252      0.036551
      2.45522      4.55694     13.06772         0.107439      0.263654     -0.661453
      0.90780      3.49889     17.17273         0.061694      0.273294     -0.512078
     -1.16972      2.68590     21.40587        -0.011004     -0.016818      0.012047
      5.78548      2.71033      7.47089        -0.033575      0.003999      0.002629
      1.18777      1.32845      8.43886         0.006189     -0.000242     -0.047894
      0.73831      4.89581      9.98303        -0.026542      0.002833      0.041215
      3.60344      1.67200     11.64397        -0.019961     -0.000544      0.070082
      6.59760      0.01220     11.66026         0.006941     -0.009394      0.050661
     -0.85044      3.86383     14.07665         0.095090     -0.099083     -0.591802
      2.04545      0.62348     15.75573         0.021927     -0.038813     -0.369662
      1.58540      6.20487     15.84208        -0.051151      0.080529     -0.621110
      4.68604      2.79880     18.03610        -0.012091      0.002537      0.079575
     -2.91862      7.05820     20.42053         0.023030     -0.019378      0.000018
     -0.13870      5.31676     19.88541         0.022112      0.025273      0.029376
      3.16903      2.65061     21.55754        -0.009171      0.012652      0.006659
 -----------------------------------------------------------------------------------
    total drift:                               -0.067003     -0.094622      0.032359
```

For each point the relaxation's driver returned the following. Its force is the largest on a free atom, after the crystal's are taken off.

| Point | Energy (eV) | Work added back (eV) | Largest force (eV/Å) | Surface energy (J/m²) | Expected further fall (J/m²) | Electronic cycles |
| --- | --- | --- | --- | --- | --- | --- |
| 1 | −606.7419 | −0.0019 | 0.374 | 0.6534 | 0.0061 | 14 |
| 2 | −606.7810 | −0.0019 | 0.075 | 0.6474 | 0.0007 | 11 |

At the lowest point, γ = (E_slab + W − N e_crystal)/2A = (−606.7810 + (−0.0019) − 64 × (−9.54620))/(2 × 51.65) = 0.04041 eV/Å², or 0.647 J/m². PET-MAD gave 0.649. The largest force on a held atom is 0.72 eV/Å. The relaxation ends here, since a further step is expected to gain under 0.004 J/m².

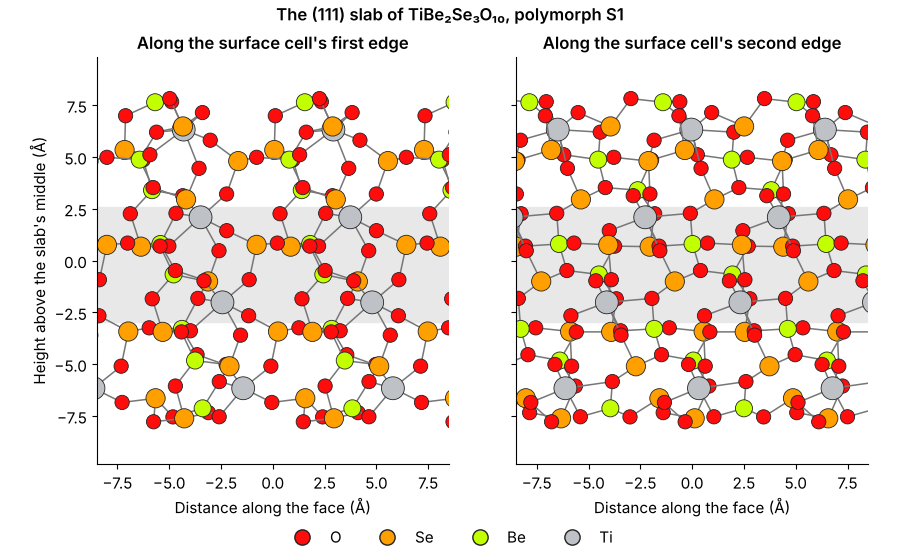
The (111) slab at its lowest point in DFT, seen edge on from two directions, with vacuum above and below. The grey band spans the atoms that were held where the crystal has them.

To test the thickness, the same cut is relaxed in PET-MAD with more repeats and a deeper skin of free atoms, in the cut's own symmetry. It returned:

| Atoms | Thickness (Å) | Energy (eV) | Crystal's energy per atom (eV) | γ (J/m²) |
| --- | --- | --- | --- | --- |
| 64 | 15.46 | −444.0494 | −7.003687 | 0.6494 |
| 80 | 19.57 | −556.1248 | −7.003687 | 0.6468 |
| 96 | 23.67 | −668.2048 | −7.003687 | 0.6436 |

Once relaxed it has O and Be outermost on top and O and Se below. The atom that moved most is O 9, by 2.09 Å. The atoms are numbered in the order of VASP's output. In the table x and y lie in the face and z is the height above the slab's middle, all in Å. The move is from the atom's place in the crystal, and a positive outward move is away from the middle. Neighbours are counted out to the bonds' cutoffs.

| Atom | x | y | z | Move | Outward | Neighbours in the crystal, as cut and relaxed |
| --- | --- | --- | --- | --- | --- | --- |
| Be 1 | 2.724 | 3.600 | −7.128 | 0.436 | −0.277 | 4, 3, 3 |
| Be 2 | 5.607 | 3.233 | −4.821 | 0.073 | +0.050 | 4, 4, 4 |
| Be 3 | 0.858 | 2.598 | −3.292 | 0.025 | −0.008 | 4, 4, 4 |
| Be 4 | 4.011 | 2.198 | −0.667 | held |  | 4, 4, 4 |
| Be 5 | −0.698 | 1.562 | 0.805 | held |  | 4, 4, 4 |
| Be 6 | 2.431 | 1.156 | 3.400 | 0.053 | −0.039 | 4, 4, 4 |
| Be 7 | 4.829 | 0.561 | 4.875 | 0.099 | −0.035 | 4, 4, 4 |
| Be 8 | 1.009 | 1.307 | 7.644 | 1.233 | +0.101 | 4, 3, 3 |
| O 9 | 3.544 | 8.458 | −7.777 | 2.092 | +0.045 | 2, 1, 2 |
| O 10 | 3.949 | 4.398 | −7.536 | 0.315 | +0.024 | 3, 3, 2 |
| O 11 | −0.236 | 3.878 | −7.337 | 0.437 | −0.173 | 2, 1, 1 |
| O 12 | 2.360 | 2.167 | −7.542 | 0.192 | +0.178 | 2, 2, 2 |
| O 13 | −1.768 | 6.938 | −6.844 | 0.116 | +0.079 | 2, 2, 2 |
| O 14 | 5.227 | 2.284 | −6.053 | 0.163 | +0.106 | 2, 2, 2 |
| O 15 | 2.232 | 4.404 | −5.838 | 0.119 | −0.089 | 3, 3, 3 |
| O 16 | −2.000 | 4.733 | −5.010 | 0.145 | −0.068 | 2, 2, 2 |
| O 17 | 3.219 | 6.893 | −5.093 | 0.100 | +0.067 | 2, 2, 2 |
| O 18 | 0.115 | 3.331 | −4.539 | 0.057 | −0.044 | 3, 3, 3 |
| O 19 | 1.278 | 5.429 | −3.597 | 0.048 | −0.030 | 2, 2, 2 |
| O 20 | 2.456 | 3.011 | −3.385 | 0.029 | −0.021 | 3, 3, 3 |
| O 21 | 5.036 | 2.578 | −3.441 | 0.047 | +0.036 | 2, 2, 2 |
| O 22 | 0.807 | 1.021 | −3.243 | 0.023 | −0.016 | 2, 2, 2 |
| O 23 | 3.773 | 5.821 | −2.660 | held |  | 2, 2, 2 |
| O 24 | 3.571 | 1.168 | −1.842 | held |  | 2, 2, 2 |
| O 25 | 0.610 | 3.371 | −1.822 | held |  | 3, 3, 3 |
| O 26 | 3.472 | 3.664 | −0.973 | held |  | 2, 2, 2 |
| O 27 | 1.598 | 5.845 | −0.921 | held |  | 2, 2, 2 |
| O 28 | 5.681 | 2.284 | −0.479 | held |  | 3, 3, 3 |
| O 29 | −0.302 | 4.389 | 0.479 | held |  | 2, 2, 2 |
| O 30 | 0.899 | 1.970 | 0.699 | held |  | 3, 3, 3 |
| O 31 | 3.477 | 1.549 | 0.700 | held |  | 2, 2, 2 |
| O 32 | 2.946 | 7.205 | 0.846 | held |  | 2, 2, 2 |
| O 33 | 2.225 | 4.763 | 1.445 | held |  | 2, 2, 2 |
| O 34 | 2.024 | 0.110 | 2.263 | held |  | 2, 2, 2 |
| O 35 | −0.938 | 2.313 | 2.283 | held |  | 3, 3, 3 |
| O 36 | 1.962 | 2.640 | 3.133 | 0.050 | +0.001 | 2, 2, 2 |
| O 37 | 0.052 | 4.757 | 3.215 | 0.044 | +0.031 | 2, 2, 2 |
| O 38 | 4.141 | 1.208 | 3.526 | 0.102 | −0.100 | 3, 3, 3 |
| O 39 | 5.103 | 3.425 | 4.455 | 0.253 | −0.129 | 2, 2, 2 |
| O 40 | 6.436 | 1.056 | 5.110 | 0.344 | +0.306 | 3, 3, 3 |
| O 41 | 1.891 | 0.733 | 4.861 | 0.251 | +0.056 | 2, 2, 2 |
| O 42 | 1.293 | 6.206 | 4.986 | 0.126 | +0.035 | 2, 2, 2 |
| O 43 | 0.209 | 3.967 | 5.811 | 0.597 | +0.261 | 2, 2, 2 |
| O 44 | −2.624 | 7.106 | 6.992 | 1.098 | +0.624 | 2, 2, 2 |
| O 45 | 4.331 | 1.374 | 6.200 | 0.399 | −0.188 | 3, 3, 3 |
| O 46 | −0.278 | 2.104 | 7.670 | 0.962 | +0.432 | 2, 2, 2 |
| O 47 | −2.692 | 3.589 | 7.146 | 1.212 | −0.143 | 2, 1, 2 |
| O 48 | 2.385 | 2.013 | 7.820 | 1.858 | +0.089 | 3, 2, 2 |
| Ti 49 | 4.193 | 5.557 | −6.159 | 0.203 | +0.040 | 6, 6, 5 |
| Ti 50 | 2.455 | 4.557 | −2.014 | held |  | 6, 6, 6 |
| Ti 51 | 0.908 | 3.499 | 2.091 | held |  | 6, 6, 6 |
| Ti 52 | −1.170 | 2.686 | 6.324 | 0.598 | +0.128 | 6, 6, 6 |
| Se 53 | 5.785 | 2.710 | −7.611 | 0.650 | +0.075 | 3, 3, 3 |
| Se 54 | 1.188 | 1.328 | −6.643 | 0.862 | −0.807 | 3, 2, 3 |
| Se 55 | 0.738 | 4.896 | −5.098 | 0.050 | −0.011 | 3, 3, 3 |
| Se 56 | 3.603 | 1.672 | −3.438 | 0.016 | +0.007 | 3, 3, 3 |
| Se 57 | 6.598 | 0.012 | −3.421 | 0.081 | +0.077 | 3, 3, 3 |
| Se 58 | −0.850 | 3.864 | −1.005 | held |  | 3, 3, 3 |
| Se 59 | 2.045 | 0.623 | 0.674 | held |  | 3, 3, 3 |
| Se 60 | 1.585 | 6.205 | 0.761 | held |  | 3, 3, 3 |
| Se 61 | 4.686 | 2.799 | 2.955 | 0.159 | −0.146 | 3, 3, 3 |
| Se 62 | −2.919 | 7.058 | 5.339 | 0.622 | +0.560 | 3, 3, 3 |
| Se 63 | −0.139 | 5.317 | 4.804 | 0.253 | −0.062 | 3, 3, 3 |
| Se 64 | 3.169 | 2.651 | 6.476 | 1.161 | −0.729 | 3, 2, 3 |

These are the cut slab's bonds that have an atom within 2 Å of the outermost ones, with the same pairs of atoms after relaxing.

| Bond | Count | Mean and range as cut (Å) | Relaxed (Å) |
| --- | --- | --- | --- |
| Be–O | 8 | 1.638 (1.58 to 1.68) | 1.566 (1.51 to 1.63) |
| Se–O | 9 | 1.721 (1.67 to 1.78) | 1.789 (1.65 to 2.50) |
| Ti–O | 12 | 2.002 (1.71 to 2.20) | 2.093 (1.71 to 3.38) |

No surface stress is taken from this slab, since a held atom is under more than 0.5 eV/Å or has lost a neighbour.

By Tersoff and Hamann's rule, an STM's current follows the density of the states between the Fermi level and the bias, at the tip. The tip is set to follow the density that those states have on average 2.5 Å above the outermost atom, or 8 times their largest near 5 Å if that is more. From VASP's partial densities the program returned:

| States | Window on the slab's zero (eV) | Levels in it | Density followed (e/Å³) | Lowest and highest tip (Å) | Corrugation (Å) |
| --- | --- | --- | --- | --- | --- |
| empty | 0.29 to 0.80 | 12 | 3.12e−05 | −0.36 and 2.95 | at least 3.31 |

The tip is kept between −2.0 and 5 Å. An image that rests on few levels depends on the k-mesh. A crystal with a gap would have to be doped, or be a thin film on a conductor, to be imaged.

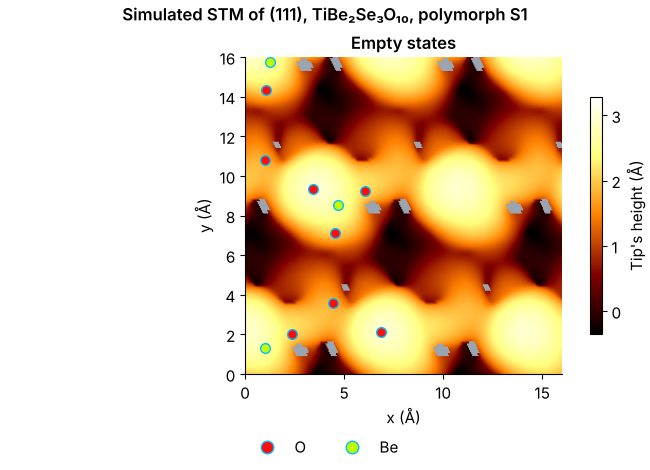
The (111) slab's upper side in a simulated constant-current STM, from its empty states within 0.5 eV of the gap. Heights are from the outermost atom, and the atoms within 1.2 Å of that are marked in the left half. In the grey areas the tip came within 1.5 Å of an atom, or within 0.15 Å of its lowest allowed height, before it reached that current, and gaps of under about 1 Å between such areas are grey too.

#### The (011) face

The slab has 48 atoms in 3 repeats of the crystal, and as cut is 17.5 Å thick between its outermost atoms, with 14.7 Å of vacuum. Its surface cell is 4.513 by 8.012 Å at 86.4°, with an area of 36.08 Å², and its k-mesh is 3×2×1. The cut breaks 2 Ti–O bonds and 1 Be–O bond in each surface cell. For speed the projectors are applied in real space, here and in the crystal's run. Its two sides differ, so a dipole correction is applied, and the energy is the mean of the two. The 18 atoms nearest the middle are held.

The crystal itself is calculated first, in a cell with the same surface vectors and a 3×2×3 mesh, so that errors of the mesh cancel. VASP printed:

```
  FREE ENERGIE OF THE ION-ELECTRON SYSTEM (eV)
  ---------------------------------------------------
  free  energy   TOTEN  =      -152.73850534 eV

  energy  without entropy=     -152.73850534  energy(sigma->0) =     -152.73850534

 POSITION                                       TOTAL-FORCE (eV/Angst)
 -----------------------------------------------------------------------------------
      2.14002      7.35532      4.92853         0.003206      0.001734      0.000499
      5.24238      5.69495      1.41194         0.003286      0.004269      0.002970
      4.14686      3.38110      2.71701        -0.005570      0.006044     -0.008385
      1.98023      4.83323      2.11918         0.004766     -0.006638     -0.000802
      4.50291      6.06397      2.84203        -0.008829      0.003333      0.009650
      5.97648      8.13901      3.67797        -0.004200     -0.004781     -0.009169
      4.16924      4.77812      0.53706        -0.007272      0.001688      0.005710
      1.88104      3.03151      4.27606         0.006089      0.002497      0.008240
      1.15327      7.07984      0.77106         0.012523      0.003128     -0.005564
      6.21534      5.82495      4.93698        -0.001687     -0.002557     -0.007058
      3.71835      7.61042      4.79644         0.007572      0.010285     -0.008880
      4.07176      4.14219      5.33889        -0.007765     -0.003121      0.000435
      5.40782      4.62914      4.02424         0.001065      0.003596      0.007336
      4.40291      7.78385      3.24445         0.015117     -0.020256      0.001239
      3.83806     10.60444      5.09928        -0.012688     -0.019915     -0.000145
      3.10883      3.68424      1.44895        -0.005613      0.020694      0.003924
 -----------------------------------------------------------------------------------
    total drift:                               -0.025832     -0.040211     -0.002954
```

Its 16 atoms have −152.7385 eV, or −9.54616 eV each, and its largest force is 0.025 eV/Å. Those leftover forces are taken off the slab's, and the work that they do is added back to its energy, so that only the face moves the atoms.

The slab's point 1:

```
       N       E                     dE             d eps       ncg     rms          rms(c)
DAV:   1    -0.453997831720E+03   -0.45400E+03   -0.93712E-05  1968   0.708E-02    0.148E-01
DAV:   2    -0.454009383923E+03   -0.11552E-01   -0.45385E-04  2448   0.303E-01    0.145E+00
DAV:   3    -0.453994230650E+03    0.15153E-01   -0.20137E-03  2316   0.293E-01    0.371E-01
DAV:   4    -0.453997190936E+03   -0.29603E-02   -0.10748E-03  2272   0.139E-01    0.268E-01
DAV:   5    -0.453997778401E+03   -0.58746E-03   -0.73562E-04  1836   0.110E-01    0.667E-02
DAV:   6    -0.453998498296E+03   -0.71989E-03   -0.10019E-04  2184   0.790E-02    0.558E-01
DAV:   7    -0.453997415410E+03    0.10829E-02   -0.45783E-04  1784   0.804E-02    0.548E-01
DAV:   8    -0.453997047146E+03    0.36826E-03   -0.39629E-05  1768   0.390E-02    0.424E-01
DAV:   9    -0.453996858668E+03    0.18848E-03   -0.55833E-05  1736   0.519E-02    0.469E-02
DAV:  10    -0.453997877108E+03   -0.10184E-02   -0.33568E-04  1864   0.693E-02    0.145E-02
DAV:  11    -0.453998031949E+03   -0.15484E-03   -0.57362E-05  1784   0.359E-02    0.294E-02
DAV:  12    -0.453998097594E+03   -0.65645E-04   -0.11167E-05  1288   0.245E-02    0.705E-03
DAV:  13    -0.453998076664E+03    0.20930E-04   -0.51947E-06  1304   0.189E-02    0.232E-02
DAV:  14    -0.453998106477E+03   -0.29813E-04   -0.32626E-06  1328   0.157E-02    0.252E-03
DAV:  15    -0.453998091771E+03    0.14706E-04   -0.26478E-06  1248   0.151E-02    0.202E-02
DAV:  16    -0.453998107953E+03   -0.16182E-04   -0.38541E-06  1320   0.146E-02    0.216E-02
DAV:  17    -0.453998130331E+03   -0.22378E-04   -0.26292E-06  1304   0.158E-02    0.928E-03
DAV:  18    -0.453998106214E+03    0.24117E-04   -0.21932E-06  1248   0.134E-02    0.187E-03
DAV:  19    -0.453998120239E+03   -0.14025E-04   -0.22230E-06  1288   0.119E-02
   1 F= -.45399812E+03 E0= -.45399219E+03  d E =-.118695E-01

  FREE ENERGIE OF THE ION-ELECTRON SYSTEM (eV)
  ---------------------------------------------------
  free  energy   TOTEN  =      -453.99812024 eV

  energy  without entropy=     -453.98625070  energy(sigma->0) =     -453.99218547

 dipolmoment           0.000000      0.000000      1.208041 electrons x Angstroem

 POSITION                                       TOTAL-FORCE (eV/Angst)
 -----------------------------------------------------------------------------------
      2.22839      7.14506      9.53997        -0.047337     -0.073904      0.146280
      2.20886      0.86087     11.80163        -0.028387      0.146723      0.061384
      3.69435      2.60908     15.31245        -0.118899      0.168959      0.848241
      4.34570      4.19806     17.67181        -0.113758     -0.275782      0.929254
      1.31054      5.76001     21.34279        -0.055021     -0.072774     -0.057496
      2.20787      7.25139     23.40338        -0.086345      0.142642      0.009543
      4.70996      5.46002      7.60618        -0.181790      0.381388     -0.196741
      1.55024      7.68083      8.13607         0.041595     -0.000544      0.001295
      2.27427      3.02303      8.42374         0.153997     -0.017090     -0.018447
      3.80616      7.34392      9.30782         0.014714     -0.026902      0.027907
      1.93393      5.58957      9.80459         0.269818      0.512004      0.230360
      4.33107      3.66419      9.97172        -0.099693      0.026861      0.046322
      1.69213      7.93633     10.89040        -0.018983     -0.050675     -0.065373
      2.50744      2.16950     10.91040        -0.155244     -0.094959      0.267196
      3.53382      0.10164     12.46272        -0.032854     -0.007137     -0.106722
      1.69586      6.63046     13.10093        -0.047276     -0.046465     -0.215950
      1.54447      1.31772     13.22595         0.014069     -0.285630     -0.649274
      3.01804      3.39277     14.06189        -0.085638     -0.005894     -0.479983
      3.94280      6.28086     14.65998        -0.343549      0.330432     -0.536043
      0.75991      2.86418     15.18036         0.206641      0.039645     -0.745416
      3.25690      1.07871     15.32090        -0.094166     -0.357843     -0.603558
      1.62076      7.39155     15.72281         0.192148      0.217605     -0.403935
      3.27256      3.28123     16.79693         0.333463      0.147265     -0.864388
      4.76936      5.58296     17.03093         0.368257      0.356741     -0.979761
      1.08355      3.33634     18.37905         0.202580     -0.222939     -0.607128
      3.25018      1.88421     18.97688        -0.411940     -0.131949     -0.688294
      3.60623      4.56708     19.10190         0.226786     -0.109482     -0.228661
      0.63747      6.58237     20.06132         0.002303      0.004237     -0.103928
      0.94196      1.51194     20.52893        -0.030307      0.070643     -0.077670
      2.89194      6.02446     21.13402         0.066015      0.017361     -0.003628
      0.82158      4.25538     21.19966         0.003270     -0.006149      0.092433
      3.12464      2.61875     21.62724        -0.051028      0.079560     -0.018761
      1.06713      6.33403     22.83281        -0.209833     -0.152216      0.142450
      1.72028      0.76272     22.91551        -0.013712      0.006716     -0.024051
      3.40193      6.79806     24.22157         0.060153     -0.126839      0.067224
      0.73054      5.18520     25.24949         0.185384     -0.010688      0.260870
      1.10883      4.44417      8.88958        -0.123625     -0.340023     -0.119465
      2.95682      7.87849     14.40816         0.057824      0.046889      1.372135
      4.46255      3.10176     20.33123        -0.036780      0.025267      0.225676
      4.49937      7.20569      7.76226         0.000155     -0.146677     -0.100057
      3.40922      2.27563      9.52040         0.180957     -0.187075     -0.196609
      0.61416      6.87782     11.87683         0.094917     -0.031333      0.054631
      1.44448      3.03761     13.62837        -0.152762      0.256261      0.822147
      0.87962      5.85819     15.48320         0.028501     -0.470393      1.304898
      2.21215      2.18735     17.70882        -0.217499      0.057735      1.360216
      3.57434      6.27195     19.60966        -0.082690      0.145916      0.204192
      2.36900      1.09088     21.40384         0.153694     -0.216443      0.016752
      4.36590      5.41586     23.92702        -0.018125      0.286951     -0.400067
 -----------------------------------------------------------------------------------
    total drift:                               -0.029765      0.038582      0.007837
```

The slab's point 2, which is its lowest:

```
       N       E                     dE             d eps       ncg     rms          rms(c)
DAV:   1    -0.454039997927E+03   -0.45404E+03   -0.51699E-04  2388   0.161E-01    0.272E-01
DAV:   2    -0.454091744586E+03   -0.51747E-01   -0.40275E-01  2656   0.505E-01    0.546E+00
DAV:   3    -0.454035983435E+03    0.55761E-01   -0.24819E-01  1840   0.632E-01    0.460E-01
DAV:   4    -0.454037915696E+03   -0.19323E-02   -0.16372E-02  2044   0.450E-01    0.496E-01
DAV:   5    -0.454039943063E+03   -0.20274E-02   -0.28062E-03  2096   0.222E-01    0.381E-01
DAV:   6    -0.454039675313E+03    0.26775E-03   -0.23621E-04  2392   0.676E-02    0.328E-01
DAV:   7    -0.454039485386E+03    0.18993E-03   -0.43785E-05  1608   0.433E-02    0.157E-01
DAV:   8    -0.454039841437E+03   -0.35605E-03   -0.22610E-04  2536   0.698E-02    0.190E-01
DAV:   9    -0.454039977206E+03   -0.13577E-03   -0.20658E-04  1908   0.594E-02    0.217E-01
DAV:  10    -0.454039786065E+03    0.19114E-03   -0.23533E-05  1384   0.244E-02    0.221E-01
DAV:  11    -0.454039739180E+03    0.46885E-04   -0.63955E-06  1120   0.216E-02    0.202E-01
DAV:  12    -0.454039656399E+03    0.82781E-04   -0.89149E-05  1656   0.489E-02    0.238E-01
DAV:  13    -0.454039503063E+03    0.15334E-03   -0.16607E-05  1320   0.291E-02    0.177E-01
DAV:  14    -0.454039572450E+03   -0.69387E-04   -0.14318E-05  1160   0.280E-02    0.915E-02
DAV:  15    -0.454039701919E+03   -0.12947E-03   -0.33378E-05  1528   0.275E-02    0.713E-02
DAV:  16    -0.454039853832E+03   -0.15191E-03   -0.12424E-05  1152   0.239E-02    0.439E-02
DAV:  17    -0.454039907280E+03   -0.53448E-04   -0.13587E-05  1200   0.248E-02    0.142E-02
DAV:  18    -0.454039951058E+03   -0.43778E-04   -0.12091E-05  1240   0.283E-02    0.117E-02
DAV:  19    -0.454039985914E+03   -0.34856E-04   -0.89893E-06  1296   0.237E-02    0.771E-03
DAV:  20    -0.454040047165E+03   -0.61252E-04   -0.70475E-06  1176   0.238E-02    0.689E-03
DAV:  21    -0.454040075394E+03   -0.28228E-04   -0.10847E-05  1296   0.224E-02    0.170E-02
DAV:  22    -0.454040088836E+03   -0.13443E-04   -0.55528E-06  1216   0.222E-02
   1 F= -.45404009E+03 E0= -.45403431E+03  d E =-.115546E-01

  FREE ENERGIE OF THE ION-ELECTRON SYSTEM (eV)
  ---------------------------------------------------
  free  energy   TOTEN  =      -454.04008884 eV

  energy  without entropy=     -454.02853428  energy(sigma->0) =     -454.03431156

 dipolmoment           0.000000      0.000000      1.180445 electrons x Angstroem

 POSITION                                       TOTAL-FORCE (eV/Angst)
 -----------------------------------------------------------------------------------
      2.23984      7.16290      9.54815        -0.003830     -0.003939      0.006874
      2.20931      0.87229     11.80467         0.009700      0.020902     -0.022155
      3.69435      2.60908     15.31245        -0.118576      0.169102      0.841255
      4.34570      4.19806     17.67181        -0.080601     -0.270497      0.920013
      1.27181      5.75940     21.35765        -0.000117     -0.000459     -0.000458
      2.15172      7.28841     23.42550         0.013488     -0.007342      0.011530
      4.71694      5.49725      7.58904        -0.006174      0.025951      0.004233
      1.56603      7.70309      8.13868        -0.026826      0.013704     -0.014931
      2.32585      3.04572      8.42269         0.001096      0.023214     -0.011505
      3.82108      7.35535      9.31154         0.020580      0.011805     -0.038506
      1.95232      5.61595      9.80068        -0.018138     -0.018288     -0.011281
      4.36142      3.66767      9.96546         0.005088      0.002360     -0.004512
      1.69363      7.94558     10.89020        -0.020530     -0.003053      0.015284
      2.52312      2.17157     10.91392         0.010829      0.010771      0.013596
      3.52997      0.09418     12.44884         0.002222     -0.016933      0.015989
      1.69586      6.63046     13.10093        -0.012879     -0.033199     -0.167746
      1.54447      1.31772     13.22595         0.010975     -0.255654     -0.619372
      3.01804      3.39277     14.06189        -0.088233     -0.007654     -0.475401
      3.94280      6.28086     14.65998        -0.339974      0.334773     -0.523995
      0.75991      2.86418     15.18036         0.203657      0.038811     -0.741995
      3.25690      1.07871     15.32090        -0.089989     -0.349993     -0.603958
      1.62076      7.39155     15.72281         0.195851      0.224099     -0.399662
      3.27256      3.28123     16.79693         0.335165      0.146566     -0.849973
      4.76936      5.58296     17.03093         0.356884      0.366860     -0.958633
      1.08355      3.33634     18.37905         0.191838     -0.192814     -0.573085
      3.25018      1.88421     18.97688        -0.383621     -0.124293     -0.609432
      3.60623      4.56708     19.10190         0.162479     -0.006672     -0.016409
      0.60856      6.58129     20.06981        -0.008729     -0.012987      0.011335
      0.93814      1.52160     20.50851         0.012678      0.003573      0.015861
      2.86357      6.00970     21.15631        -0.003359     -0.000254     -0.001372
      0.78826      4.25550     21.24847        -0.000778      0.007969      0.001662
      3.10057      2.61840     21.63032        -0.013233     -0.023957     -0.013540
      1.01131      6.36375     22.84450        -0.003791      0.025232     -0.006447
      1.67324      0.78157     22.90448         0.012890      0.012675     -0.022146
      3.35175      6.82996     24.23930        -0.012709      0.012990     -0.012085
      0.73176      5.28683     25.27599        -0.015906      0.024017     -0.026200
      1.13153      4.45849      8.87553        -0.009806      0.015785      0.019709
      2.95682      7.87849     14.40816         0.068323      0.010014      1.311118
      4.44411      3.10881     20.35315        -0.007253     -0.016625     -0.019852
      4.51234      7.23110      7.75994         0.053339     -0.030634      0.028114
      3.43960      2.27116      9.52355         0.001654     -0.021753      0.023668
      0.62173      6.87542     11.87149         0.000047      0.028654     -0.022474
      1.44448      3.03761     13.62837        -0.155041      0.276049      0.827265
      0.87962      5.85819     15.48320         0.014318     -0.469494      1.287565
      2.21215      2.18735     17.70882        -0.279749      0.101451      1.357228
      3.54006      6.27132     19.63301         0.008186     -0.006143     -0.002034
      2.35247      1.08580     21.40085        -0.012927      0.003932      0.026788
      4.34275      5.46896     23.95096         0.021483     -0.038622      0.030075
 -----------------------------------------------------------------------------------
    total drift:                                0.037874      0.010636     -0.015445
```

For each point the relaxation's driver returned the following. Its force is the largest on a free atom, after the crystal's are taken off.

| Point | Energy (eV) | Work added back (eV) | Largest force (eV/Å) | Surface energy (J/m²) | Expected further fall (J/m²) | Electronic cycles |
| --- | --- | --- | --- | --- | --- | --- |
| 1 | −453.9922 | 0.0036 | 0.626 | 0.9385 | 0.0089 | 19 |
| 2 | −454.0343 | 0.0038 | 0.067 | 0.9291 | 0.0003 | 22 |

At the lowest point, γ = (E_slab + W − N e_crystal)/2A = (−454.0343 + (0.0038) − 48 × (−9.54616))/(2 × 36.08) = 0.05799 eV/Å², or 0.929 J/m². PET-MAD gave 0.758. The largest force on a held atom is 1.39 eV/Å. The relaxation ends here, since a further step is expected to gain under 0.004 J/m².

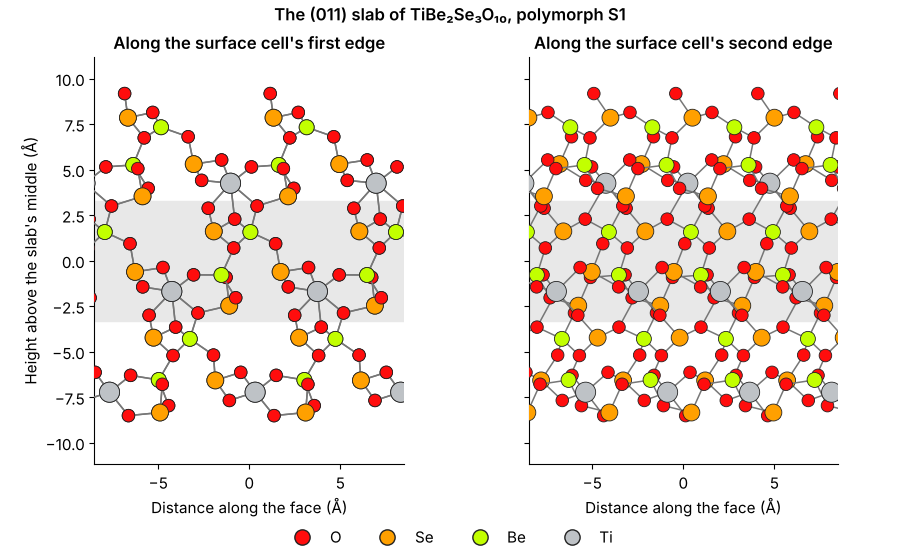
The (011) slab at its lowest point in DFT, seen edge on from two directions, with vacuum above and below. The grey band spans the atoms that were held where the crystal has them.

The crystal has a gap of 3.84 eV, but this slab has none. The vacuum levels of its two sides differ by 5.92 eV, so it is polar, and charge can cross it by an amount that depends on the thickness. PET-MAD has no long-range field and can't test that, so this γ is rough and has no error bar.

Once relaxed it has O outermost on top and O and Se below. The atom that moved most is O 7, by 0.65 Å. The atoms are numbered in the order of VASP's output. In the table x and y lie in the face and z is the height above the slab's middle, all in Å. The move is from the atom's place in the crystal, and a positive outward move is away from the middle. Neighbours are counted out to the bonds' cutoffs.

| Atom | x | y | z | Move | Outward | Neighbours in the crystal, as cut and relaxed |
| --- | --- | --- | --- | --- | --- | --- |
| Be 1 | 2.240 | 7.163 | −6.553 | 0.244 | −0.112 | 4, 4, 4 |
| Be 2 | 2.209 | 0.872 | −4.297 | 0.107 | −0.009 | 4, 4, 4 |
| Be 3 | 3.694 | 2.609 | −0.789 | held |  | 4, 4, 4 |
| Be 4 | 4.346 | 4.198 | 1.570 | held |  | 4, 4, 4 |
| Be 5 | 1.272 | 5.759 | 5.256 | 0.198 | +0.169 | 4, 4, 4 |
| Be 6 | 2.152 | 7.288 | 7.324 | 0.326 | −0.122 | 4, 3, 3 |
| O 7 | 4.717 | 5.497 | −8.512 | 0.651 | −0.239 | 3, 2, 2 |
| O 8 | 1.059 | −0.293 | −7.963 | 0.450 | +0.047 | 2, 2, 2 |
| O 9 | 2.326 | 3.046 | −7.679 | 0.573 | +0.361 | 2, 2, 2 |
| O 10 | 3.821 | 7.355 | −6.790 | 0.275 | −0.007 | 2, 2, 2 |
| O 11 | 1.952 | 5.616 | −6.301 | 0.482 | −0.356 | 2, 2, 2 |
| O 12 | 4.361 | 3.668 | −6.136 | 0.568 | −0.119 | 2, 2, 2 |
| O 13 | 1.186 | −0.050 | −5.211 | 0.091 | +0.031 | 3, 3, 3 |
| O 14 | 2.523 | 2.172 | −5.187 | 0.344 | +0.241 | 2, 2, 2 |
| O 15 | 3.530 | 0.094 | −3.653 | 0.055 | +0.054 | 3, 3, 3 |
| O 16 | 1.696 | 6.630 | −3.000 | held |  | 2, 2, 2 |
| O 17 | 1.544 | 1.318 | −2.875 | held |  | 3, 3, 3 |
| O 18 | 3.018 | 3.393 | −2.040 | held |  | 2, 2, 2 |
| O 19 | 3.943 | 6.281 | −1.441 | held |  | 2, 2, 2 |
| O 20 | 0.760 | 2.864 | −0.921 | held |  | 2, 2, 2 |
| O 21 | 3.257 | 1.079 | −0.781 | held |  | 2, 2, 2 |
| O 22 | 1.621 | 7.392 | −0.379 | held |  | 2, 2, 2 |
| O 23 | 3.273 | 3.281 | 0.696 | held |  | 3, 3, 3 |
| O 24 | 4.769 | 5.583 | 0.930 | held |  | 2, 2, 2 |
| O 25 | 1.084 | 3.336 | 2.278 | held |  | 3, 3, 3 |
| O 26 | 3.250 | 1.884 | 2.875 | held |  | 2, 2, 2 |
| O 27 | 3.606 | 4.567 | 3.000 | held |  | 3, 3, 3 |
| O 28 | 0.609 | 6.581 | 3.968 | 0.151 | +0.132 | 2, 2, 2 |
| O 29 | 0.938 | 1.522 | 4.407 | 0.055 | −0.027 | 2, 2, 2 |
| O 30 | 2.864 | 6.010 | 5.055 | 0.150 | +0.100 | 2, 2, 2 |
| O 31 | 0.788 | 4.255 | 5.147 | 0.091 | +0.052 | 2, 2, 2 |
| O 32 | 3.101 | 2.618 | 5.529 | 0.085 | +0.032 | 2, 2, 2 |
| O 33 | 1.011 | 6.364 | 6.743 | 0.305 | +0.172 | 3, 3, 3 |
| O 34 | 1.673 | 0.782 | 6.803 | 0.148 | −0.002 | 2, 2, 2 |
| O 35 | 3.352 | 6.830 | 8.138 | 0.320 | −0.016 | 3, 2, 2 |
| O 36 | 0.732 | 5.287 | 9.175 | 0.455 | +0.423 | 2, 1, 1 |
| Ti 37 | 1.132 | 4.458 | −7.226 | 0.450 | −0.343 | 6, 4, 4 |
| Ti 38 | 2.957 | 7.878 | −1.693 | held |  | 6, 6, 6 |
| Ti 39 | 4.444 | 3.109 | 4.252 | 0.099 | +0.069 | 6, 6, 6 |
| Se 40 | 4.512 | 7.231 | −8.341 | 0.564 | −0.008 | 3, 3, 3 |
| Se 41 | 3.440 | 2.271 | −6.578 | 0.365 | +0.084 | 3, 3, 3 |
| Se 42 | 0.622 | 6.875 | −4.230 | 0.079 | −0.039 | 3, 3, 3 |
| Se 43 | 1.444 | 3.038 | −2.473 | held |  | 3, 3, 3 |
| Se 44 | 0.880 | 5.858 | −0.618 | held |  | 3, 3, 3 |
| Se 45 | 2.212 | 2.187 | 1.607 | held |  | 3, 3, 3 |
| Se 46 | 3.540 | 6.271 | 3.532 | 0.134 | +0.129 | 3, 3, 3 |
| Se 47 | 2.352 | 1.086 | 5.299 | 0.095 | +0.042 | 3, 3, 3 |
| Se 48 | 4.343 | 5.469 | 7.850 | 0.374 | +0.366 | 3, 3, 3 |

These are the cut slab's bonds that have an atom within 2 Å of the outermost ones, with the same pairs of atoms after relaxing.

| Bond | Count | Mean and range as cut (Å) | Relaxed (Å) |
| --- | --- | --- | --- |
| Be–O | 7 | 1.632 (1.58 to 1.68) | 1.597 (1.52 to 1.65) |
| Se–O | 9 | 1.718 (1.67 to 1.78) | 1.717 (1.61 to 1.85) |
| Ti–O | 4 | 1.901 (1.71 to 2.07) | 1.839 (1.69 to 1.90) |

No surface stress is taken from this slab, since a held atom is under more than 0.5 eV/Å or has lost a neighbour.

### What the slabs give

| Face | DFT (J/m²) | PET-MAD (J/m²) | Ratio | 2γ in DFT (meV/Å²) |
| --- | --- | --- | --- | --- |
| (010) | 0.348 | 0.357 | 0.97 | 43.4 |
| (111) | 0.647 | 0.649 | 1.00 | 80.8 |
| (011) | 0.929 | 0.758 | 1.23 | 116.0 |

The errors of (010) in J/m² are 0.000 for further relaxation, 0.001 for the thickness and 0.000 for the mesh, which combine as √(0.000² + 0.001² + 0.000²) = 0.001 (rounded up to 0.01). The errors of (111) in J/m² are 0.001 for further relaxation, 0.006 for the thickness and 0.000 for the mesh, which combine as √(0.001² + 0.006² + 0.000²) = 0.006. The mesh's was found on (010), and is taken for every face. The error bars cover further relaxation, the thickness and the mesh. They don't cover the functional's own error.

The least work that parts the crystal along (010) is that of making two faces, 2γ = 0.695 J/m². A real crack takes more.

### Result

Of the 3 faces calculated in r²SCAN+rVV10, the lowest is (010) at 0.35 ± 0.01 J/m², with O and Be outermost on top and Se and O below. Its cut breaks 1 Be–O bond in each surface cell. Making two such faces takes 2γ = 0.70 J/m², or 43 meV/Å². Next come (111) at 0.65 ± 0.01 and (011) at roughly 0.93 J/m². PET-MAD gives 0.36, 0.65 and 0.76 for these. The error bars cover further relaxation, the thickness and the mesh. They don't cover the functional's own error. In PET-MAD the 10 faces run from 0.36 to 1.10 J/m².

By PET-MAD's energies the equilibrium crystal has the most area on (010) (45% of its area), (111) (20%) and (011) (10%), with a mean of 0.58 J/m².

### Limits

The faces are clean, in vacuum and at 0 K, and have the crystal's own composition. A rearrangement that one shake missed, a reconstruction in a larger cell, another termination or adsorbed molecules could lower them. The two sides of (010) differ, so its energy is their mean. The two sides of (111) differ, so its energy is their mean. The two sides of (011) differ, so its energy is their mean. In PET-MAD an atom moves over 2 Å on (0 1 −1), which may be a reaction. DFT didn't check that, and the ranking depends on it. The (011) slab is polar and has lost the crystal's gap, so its γ may change with the thickness, and a real face would probably reconstruct or take up ions.

On (010) the slab's unlike sides leave an electric field in its middle, so γ in DFT may change with the thickness by more than PET-MAD's test and the ± show.

Further known sources of error: the slab's atoms that were held still; the cell's limited size.

## Adsorption of small molecules on TiBe₂Se₃O₁₀, polymorph S1

### Set-up

The slabs are cut from polymorph S1, as DFT relaxed it. Its indices are those of the surface energies.

The adsorption energy is E = E_both − E_slab − E_molecule, which is negative where the molecule binds. It bears on how the crystal takes to air, and on its use as a sensor or a catalyst.

The face is (010), on its best cut. It is the upper side of the (010) slab, whose other side differs and isn't searched. It is in a slab of 96 atoms whose surface cell is 9.03 by 7.71 Å at 101.6°, with one molecule in it. The sites are searched in PET-MAD, an open machine-learned potential trained on r²SCAN, with the D3 dispersion correction added. In each try the molecule is turned at random, lowered at a random place until it touches, and relaxed together with 26 of the slab's atoms. Those over 4 Å under the top are held. Water is also started split, as OH and H. A molecule counts as split if its own bonds have changed. After each try the molecule is taken away and the face relaxed again. If that lies over 0.05 eV under the clean face, the molecule has also set off a change of the face, and E_slab is the changed face's energy. A try doesn't count if it gains over 6 eV, if it only swaps an H with the slab, or if the molecule or a piece of it ends over 4.5 Å from the slab.

### The search

PET-MAD returned −669.3517 eV for the clean slab, and the following for the molecules alone.

| Molecule | Energy (eV) | Bonds (Å) |
| --- | --- | --- |
| H₂O | −15.3019 | O–H 0.96, O–H 0.96 |
| CO₂ | −24.7570 | C–O 1.16, C–O 1.16 |
| CO | −16.0395 | O–C 1.13 |
| NH₃ | −20.7768 | N–H 1.01, N–H 1.01, N–H 1.01 |

#### H₂O

The contacts are the shortest distance from each of the molecule's elements to the slab, and name the molecule's atom first. The height is its mean above the face's outermost atom.

| Started | Ended | Energy (eV) | E_slab (eV) | Adsorption energy (eV) | Its bonds (Å) | Closest contacts (Å) | Height (Å) | Face's largest move (Å) | Counts |
| --- | --- | --- | --- | --- | --- | --- | --- | --- | --- |
| whole | whole | −685.7730 | −669.3517 | −1.119 | O–H 0.96, O–H 0.99 | O–Be 1.70, H–O 1.75 | 1.03 | 0.32 | yes |
| whole | whole | −685.7728 | −669.3517 | −1.119 | O–H 0.96, O–H 0.99 | O–Be 1.71, H–O 1.79 | 1.05 | 0.32 | yes |
| split | whole | −685.7722 | −669.3517 | −1.119 | O–H 0.96, O–H 0.99 | O–Be 1.70, H–O 1.77 | 1.04 | 0.33 | yes |
| whole | whole | −685.7520 | −669.3517 | −1.098 | O–H 0.96, O–H 0.98 | O–Be 1.70, H–O 1.81 | 1.33 | 0.32 | yes |
| split | whole | −685.7511 | −669.3517 | −1.097 | O–H 0.96, O–H 0.98 | O–Be 1.70, H–O 1.82 | 1.34 | 0.30 | yes |
| whole | whole | −685.7510 | −669.3517 | −1.097 | O–H 0.96, O–H 0.99 | O–Be 1.70, H–O 1.78 | 1.31 | 0.31 | yes |
| whole | whole | −685.7504 | −669.3517 | −1.097 | O–H 0.96, O–H 0.99 | O–Be 1.70, H–O 1.79 | 1.29 | 0.31 | yes |
| split | whole | −685.7500 | −669.3517 | −1.096 | O–H 0.96, O–H 0.99 | O–Be 1.70, H–O 1.80 | 1.33 | 0.31 | yes |
| whole | whole | −685.7498 | −669.3517 | −1.096 | O–H 0.96, O–H 0.98 | O–Be 1.70, H–O 1.83 | 1.33 | 0.31 | yes |
| split | whole | −685.0946 | −669.3517 | −0.441 | O–H 0.96, O–H 0.97 | H–O 2.06, O–Se 3.00 | 0.08 | 0.11 | yes |
| whole | whole | −685.0936 | −669.3517 | −0.440 | O–H 0.96, O–H 0.97 | H–O 2.09, O–Se 3.00 | 0.12 | 0.11 | yes |
| whole | whole | −685.0918 | −669.3517 | −0.438 | O–H 0.96, O–H 0.97 | H–O 1.97, O–O 2.93 | 0.20 | 0.10 | yes |
| split | whole | −685.0766 | −669.3517 | −0.423 | O–H 0.96, O–H 0.97 | H–O 2.05, O–Se 2.86 | 0.15 | 0.07 | yes |
| whole | whole | −685.0709 | −669.3517 | −0.417 | O–H 0.96, O–H 0.96 | H–O 2.24, O–Se 2.82 | 0.02 | 0.11 | yes |
| whole | whole | −685.0468 | −669.3517 | −0.393 | O–H 0.96, O–H 0.97 | H–O 1.99, O–O 2.94 | 0.19 | 0.16 | yes |
| whole | whole | −684.9287 | −669.3517 | −0.275 | O–H 0.96, O–H 0.97 | H–O 2.19, O–Se 2.76 | 1.47 | 0.13 | yes |
| whole | whole | −684.8961 | −669.3517 | −0.242 | O–H 0.96, O–H 0.96 | H–O 2.39, O–Se 2.77 | 1.85 | 0.06 | yes |
| whole | whole | −684.8957 | −669.3517 | −0.242 | O–H 0.96, O–H 0.96 | H–O 2.32, O–Se 2.76 | 1.85 | 0.05 | yes |
| split | split | −684.7829 | −669.3517 | −0.129 | O–H 0.95 | H–O 0.98, O–Be 1.49 | 0.33 | 0.68 | yes |
| whole | whole | −684.7781 | −669.3517 | −0.124 | O–H 0.96, O–H 0.96 | H–O 2.01, O–O 2.96 | 2.50 | 0.05 | yes |
| split | split | −684.5666 | −669.3517 | 0.087 | O–H 0.97 | H–O 0.99, O–Se 1.79 | 0.23 | 0.74 | yes |
| split | split | −684.3759 | −669.3517 | 0.278 | O–H 0.97 | H–O 1.08, O–Se 1.77 | 0.32 | 0.99 | yes |
| split | split | −684.0738 | −669.3517 | 0.580 | O–H 0.96 | H–O 0.97, O–Ti 1.80 | 0.39 | 2.57 | yes |
| split | split | −683.9455 | −669.3517 | 0.708 | O–H 0.97 | H–O 0.97, O–Se 1.86 | 0.91 | 0.38 | yes |
| split | split | −683.8201 | −669.3517 | 0.834 | O–H 0.97 | H–O 0.97, O–Se 1.77 | 1.14 | 1.75 | yes |
| split | split | −683.4758 | −669.3517 | 1.178 | O–H 0.97 | H–O 0.98, O–Se 1.87 | 1.05 | 0.37 | yes, though still falling |
| split | split | −683.1500 | −669.3517 | 1.504 | O–H 0.96 | H–O 1.01, O–Ti 1.88 | −0.22 | 1.52 | yes |
| split | split | −682.2479 | −669.3517 | 2.406 | O–H 0.96 | O–Be 1.48, H–Se 1.49 | −0.16 | 1.73 | yes, though still falling |

#### CO₂

| Started | Ended | Energy (eV) | E_slab (eV) | Adsorption energy (eV) | Its bonds (Å) | Closest contacts (Å) | Height (Å) | Face's largest move (Å) | Counts |
| --- | --- | --- | --- | --- | --- | --- | --- | --- | --- |
| whole | whole | −694.7427 | −669.3517 | −0.634 | C–O 1.15, C–O 1.17 | O–Be 1.90, C–Be 2.68 | 1.17 | 0.26 | yes |
| whole | whole | −694.7312 | −669.3517 | −0.622 | C–O 1.15, C–O 1.17 | O–Be 1.87, C–O 2.68 | 1.48 | 0.25 | yes |
| whole | whole | −694.6774 | −669.3517 | −0.569 | C–O 1.15, C–O 1.17 | O–Be 1.94, C–Be 2.70 | 1.29 | 0.24 | yes |
| whole | whole | −694.6136 | −669.3517 | −0.505 | C–O 1.15, C–O 1.17 | O–Be 1.90, C–Be 2.69 | 2.18 | 0.24 | yes |
| whole | whole | −694.5992 | −669.3517 | −0.490 | C–O 1.16, C–O 1.16 | O–O 3.02, C–O 3.04 | 0.61 | 0.05 | yes |
| whole | whole | −694.5983 | −669.3517 | −0.490 | C–O 1.16, C–O 1.16 | O–O 3.03, C–O 3.05 | 0.59 | 0.06 | yes |
| whole | whole | −694.5983 | −669.3517 | −0.490 | C–O 1.16, C–O 1.16 | C–O 3.01, O–O 3.04 | 0.61 | 0.04 | yes |
| whole | whole | −694.5621 | −669.3517 | −0.453 | C–O 1.16, C–O 1.16 | O–Be 2.89, C–O 3.19 | 0.89 | 0.07 | yes |
| whole | whole | −694.5329 | −669.3517 | −0.424 | C–O 1.16, C–O 1.16 | C–O 2.99, O–O 3.02 | 0.95 | 0.06 | yes |
| whole | whole | −694.4287 | −669.3517 | −0.320 | C–O 1.16, C–O 1.16 | O–Be 2.77, C–O 2.96 | 2.56 | 0.05 | yes |
| whole | whole | −694.4246 | −669.3517 | −0.316 | C–O 1.16, C–O 1.16 | C–O 2.93, O–O 3.09 | 2.56 | 0.06 | yes |
| whole | whole | −694.4220 | −669.3517 | −0.313 | C–O 1.16, C–O 1.16 | C–O 2.81, O–Be 2.87 | 2.49 | 0.04 | yes |
| whole | whole | −694.4206 | −669.3517 | −0.312 | C–O 1.16, C–O 1.16 | C–O 2.80, O–O 3.04 | 2.49 | 0.05 | yes |
| whole | whole | −694.3956 | −669.3517 | −0.287 | C–O 1.16, C–O 1.16 | C–O 2.80, O–O 3.02 | 2.51 | 0.10 | yes |

#### CO

| Started | Ended | Energy (eV) | E_slab (eV) | Adsorption energy (eV) | Its bonds (Å) | Closest contacts (Å) | Height (Å) | Face's largest move (Å) | Counts |
| --- | --- | --- | --- | --- | --- | --- | --- | --- | --- |
| whole | whole | −685.8030 | −669.3517 | −0.412 | O–C 1.12 | C–Be 1.98, O–Be 3.07 | 1.46 | 0.26 | yes |
| whole | whole | −685.6108 | −669.3517 | −0.220 | O–C 1.13 | C–O 3.24, O–O 3.35 | 0.82 | 0.03 | yes |
| whole | whole | −685.6096 | −669.3517 | −0.218 | O–C 1.13 | O–O 3.33, C–O 3.35 | 0.84 | 0.06 | yes |
| whole | whole | −685.6080 | −669.3517 | −0.217 | O–C 1.13 | O–Be 2.58, C–O 3.30 | 1.63 | 0.08 | yes |
| whole | whole | −685.5804 | −669.3517 | −0.189 | O–C 1.13 | O–O 3.10, C–O 3.25 | 1.48 | 0.05 | yes |
| whole | whole | −685.5784 | −669.3517 | −0.187 | O–C 1.12 | O–O 3.08, C–O 3.27 | 1.10 | 0.05 | yes |
| whole | whole | −685.5167 | −669.3517 | −0.125 | O–C 1.13 | C–O 3.08, O–O 3.23 | 2.06 | 0.06 | yes |
| whole | whole | −685.5158 | −669.3517 | −0.125 | O–C 1.13 | O–Be 3.07, C–O 3.26 | 2.74 | 0.07 | yes |
| whole | whole | −685.4979 | −669.3517 | −0.107 | O–C 1.13 | C–O 3.27, O–O 3.67 | 1.91 | 0.04 | yes |
| whole | whole | −685.4927 | −669.3517 | −0.101 | O–C 1.13 | C–O 3.22, O–O 3.23 | 2.85 | 0.05 | yes |
| whole | whole | −685.4838 | −669.3517 | −0.093 | O–C 1.13 | C–O 3.16, O–O 3.44 | 3.01 | 0.04 | yes |
| whole | whole | −685.4806 | −669.3517 | −0.089 | O–C 1.13 | C–Be 3.23, O–O 3.56 | 2.99 | 0.03 | yes |
| whole | whole | −685.4787 | −669.3517 | −0.088 | O–C 1.13 | C–O 3.15, O–O 3.34 | 2.88 | 0.04 | yes |
| whole | whole | −685.4747 | −669.3517 | −0.084 | O–C 1.13 | C–O 3.15, O–O 3.23 | 2.86 | 0.03 | yes |

#### NH₃

| Started | Ended | Energy (eV) | E_slab (eV) | Adsorption energy (eV) | Its bonds (Å) | Closest contacts (Å) | Height (Å) | Face's largest move (Å) | Counts |
| --- | --- | --- | --- | --- | --- | --- | --- | --- | --- |
| whole | whole | −691.4566 | −669.3517 | −1.328 | N–H 1.01, N–H 1.01, N–H 1.02 | N–Be 1.76, H–O 2.12 | 1.42 | 0.33 | yes |
| whole | whole | −691.4563 | −669.3517 | −1.328 | N–H 1.01, N–H 1.01, N–H 1.02 | N–Be 1.76, H–O 2.10 | 1.45 | 0.37 | yes |
| whole | whole | −691.4552 | −669.3517 | −1.327 | N–H 1.01, N–H 1.01, N–H 1.02 | N–Be 1.76, H–O 2.15 | 1.43 | 0.35 | yes |
| whole | whole | −691.4478 | −669.3517 | −1.319 | N–H 1.01, N–H 1.01, N–H 1.02 | N–Be 1.76, H–O 2.23 | 1.42 | 0.36 | yes |
| whole | whole | −691.4145 | −669.3517 | −1.286 | N–H 1.01, N–H 1.01, N–H 1.01 | N–Be 1.77, H–Be 2.26 | 1.43 | 0.34 | yes |
| whole | whole | −690.6056 | −669.3517 | −0.477 | N–H 1.01, N–H 1.01, N–H 1.02 | H–O 2.55, N–Se 2.61 | 0.87 | 0.25 | yes |
| whole | whole | −690.6024 | −669.3517 | −0.474 | N–H 1.01, N–H 1.01, N–H 1.01 | N–Se 2.54, H–O 2.65 | 1.10 | 0.24 | yes |
| whole | whole | −690.5978 | −669.3517 | −0.469 | N–H 1.01, N–H 1.01, N–H 1.01 | N–Se 2.60, H–O 2.65 | 0.96 | 0.26 | yes |
| whole | whole | −690.5885 | −669.3517 | −0.460 | N–H 1.01, N–H 1.01, N–H 1.01 | H–O 2.43, N–Se 2.55 | 1.26 | 0.18 | yes |
| whole | whole | −690.5838 | −669.3517 | −0.455 | N–H 1.01, N–H 1.01, N–H 1.01 | N–Se 2.50, H–O 2.70 | 1.39 | 0.17 | yes |
| whole | whole | −690.5576 | −669.3517 | −0.429 | N–H 1.01, N–H 1.01, N–H 1.01 | H–O 2.27, N–Se 2.91 | 0.61 | 0.15 | yes |
| whole | whole | −690.3757 | −669.3517 | −0.247 | N–H 1.01, N–H 1.01, N–H 1.01 | H–O 2.42, N–O 3.14 | 0.62 | 0.09 | yes |
| whole | whole | −690.2268 | −669.3517 | −0.098 | N–H 1.01, N–H 1.01, N–H 1.01 | H–O 2.43, N–O 3.31 | 2.95 | 0.04 | yes |
| whole | whole | −690.1800 | −669.3517 | −0.051 | N–H 1.01, N–H 1.01, N–H 1.01 | H–O 2.63, N–O 3.26 | 2.95 | 0.05 | yes |

For the most strongly bound try, NH₃, E = −691.4566 − (−669.3517) − (−20.7768) = −1.328 eV.

### The check in DFT

These lowest tries are run as they are in r²SCAN+rVV10, with a dipole correction, a 600 eV cutoff and a 2×2×1 mesh. Forces remain, since DFT relaxes nothing here and the held atoms never moved. For the clean slab VASP printed:

```
       N       E                     dE             d eps       ncg     rms          rms(c)
DAV:   1    -0.913990524431E+03   -0.91399E+03   -0.14763E+01  5376   0.208E+01    0.491E+00
DAV:   2    -0.913570549445E+03    0.41997E+00   -0.18745E+00  5504   0.121E+01    0.296E+00
DAV:   3    -0.913448136748E+03    0.12241E+00   -0.27738E-01  5560   0.498E+00    0.122E+00
DAV:   4    -0.913444088373E+03    0.40484E-02   -0.16577E-01  5624   0.181E+00    0.502E-01
DAV:   5    -0.913441893856E+03    0.21945E-02   -0.26448E-02  5504   0.105E+00    0.249E-01
DAV:   6    -0.913442499932E+03   -0.60608E-03   -0.76975E-03  5672   0.321E-01    0.877E-02
DAV:   7    -0.913442503443E+03   -0.35112E-05   -0.43448E-04  3344   0.191E-01
   1 F= -.91344250E+03 E0= -.91344250E+03  d E =-.177843E-27

  FREE ENERGIE OF THE ION-ELECTRON SYSTEM (eV)
  ---------------------------------------------------
  free  energy   TOTEN  =      -913.44250344 eV

  energy  without entropy=     -913.44250344  energy(sigma->0) =     -913.44250344

 dipolmoment           0.000000      0.000000     -0.320699 electrons x Angstroem
```

With NH₃:

```
       N       E                     dE             d eps       ncg     rms          rms(c)
DAV:   1    -0.935515604280E+03   -0.93552E+03   -0.15112E+01  5432   0.208E+01    0.489E+00
DAV:   2    -0.935105670002E+03    0.40993E+00   -0.20337E+00  5624   0.120E+01    0.294E+00
DAV:   3    -0.934984340561E+03    0.12133E+00   -0.27762E-01  5624   0.485E+00    0.123E+00
DAV:   4    -0.934975974097E+03    0.83665E-02   -0.17455E-01  5720   0.189E+00    0.509E-01
DAV:   5    -0.934973961136E+03    0.20130E-02   -0.30867E-02  5544   0.105E+00    0.266E-01
DAV:   6    -0.934974201329E+03   -0.24019E-03   -0.85666E-03  5736   0.357E-01    0.972E-02
DAV:   7    -0.934974237661E+03   -0.36332E-04   -0.76996E-04  4760   0.204E-01
   1 F= -.93497424E+03 E0= -.93497424E+03  d E =-.328059E-27

  FREE ENERGIE OF THE ION-ELECTRON SYSTEM (eV)
  ---------------------------------------------------
  free  energy   TOTEN  =      -934.97423766 eV

  energy  without entropy=     -934.97423766  energy(sigma->0) =     -934.97423766

 dipolmoment           0.000000      0.000000     -0.927086 electrons x Angstroem

 POSITION                                       TOTAL-FORCE (eV/Angst)
 -----------------------------------------------------------------------------------
      2.85076      6.78384     26.45182         0.046423     -0.083542     -0.029398
      4.35673      0.62273     27.31727         0.042780      0.048582      0.082123
      3.12211      0.24890     26.29597        -0.046373      0.011267     -0.043962
      0.70076      0.27098      9.16956        -0.015090      0.042037     -0.064718
      0.59909      6.09804     12.61342         0.001163      0.037051     -0.185410
      1.23705      5.27301     15.33232         0.033984      0.042556     -0.291311
      2.64746      3.58068     18.83364        -0.011675      0.072306     -0.376498
      3.29091      2.76049     21.53868         0.002182      0.051574     -0.107238
      0.27805      1.23052     24.68931         0.029919     -0.030277     -0.099202
      5.21353      0.27098      9.16956        -0.015194      0.041956     -0.064771
      5.11185      6.09804     12.61342         0.001218      0.037046     -0.186134
      5.74981      5.27301     15.33232         0.036763      0.044666     -0.295562
      7.16022      3.58068     18.83364         0.010051      0.066267     -0.360463
      7.80556      2.75863     21.54537         0.009673      0.068523     -0.136275
      4.76522      1.03011     25.00610        -0.064510     -0.074397     -0.028613
      4.13213      0.20481     26.42435        -0.033661     -0.025967      0.027109
      4.12174      0.43023      7.98318         0.058286      0.082287      0.028898
      2.61009      5.37811      8.15671        -0.053896     -0.019658      0.052363
      0.34218      3.90535      8.79946         0.011625      0.009223      0.039997
      0.39178      6.71694      8.92587         0.045920     -0.040722      0.001688
      1.17597      1.63720      9.81476         0.005020      0.025046      0.044972
      2.94328      6.92303     10.36185        -0.033560      0.010132      0.072025
      2.54947      3.76474     10.31013        -0.014803      0.014139      0.024636
      0.16265      5.13240     11.42968         0.014113     -0.021615      0.084851
      1.48061      0.01291     12.47063         0.040221      0.000817      0.079841
      2.17417      6.36273     12.77709        -0.028111     -0.052070      0.138706
      0.16391      5.37749     14.06936        -0.065396     -0.213863      0.286323
      0.14153      2.80383     14.35238         0.094651     -0.077425      0.235857
      2.38847      1.37134     15.06006        -0.055186      0.070698      0.169157
      2.48766      4.18136     15.10637        -0.121434     -0.052859      0.249381
      1.66071      6.64177     16.00696        -0.014610      0.004041      0.146516
      0.49758      4.39238     16.51800        -0.114701      0.112520      0.363968
      0.06643      1.24245     16.59193         0.053433      0.081491      0.169528
      2.21001      2.61249     17.64844         0.125913      0.029954      0.476728
      1.97115      5.04596     18.65749         0.059802      0.007289      0.114077
     -0.28698      3.84373     18.94909        -0.048839     -0.112920      0.203666
      2.21350      2.86733     20.28957        -0.052570     -0.043253      0.192024
      2.19499      0.30387     20.57189        -0.042013      0.006339      0.075630
      2.89935      6.39163     21.26010        -0.038944      0.050927     -0.051315
      0.01856      1.66027     21.31053        -0.012846     -0.001030      0.152224
     -0.77025      4.12475     22.20882        -0.055189     -0.143927      0.147713
      2.57174      1.91064     22.75622        -0.108792     -0.024618      0.222642
      0.59338      6.27621     22.77894        -0.023401      0.036277      0.173717
      4.32200      0.13593     23.79140        -0.005961     -0.027603      0.007663
     -0.49487      2.56186     24.86996         0.188081     -0.020841      0.165016
      1.74667      1.39348     25.16631         0.051375     -0.066829     -0.007046
      8.63451      0.43023      7.98318         0.058082      0.081985      0.028111
      7.12285      5.37811      8.15671        -0.053936     -0.019392      0.052617
      4.85495      3.90535      8.79946         0.011229      0.009329      0.040084
      4.90454      6.71694      8.92587         0.045836     -0.040653      0.002033
      5.68873      1.63720      9.81476         0.005089      0.025144      0.044970
      7.45604      6.92303     10.36185        -0.033685      0.010151      0.071985
      7.06223      3.76474     10.31013        -0.014707      0.014159      0.024672
      4.67542      5.13240     11.42968         0.014647     -0.021385      0.086112
      5.99337      0.01291     12.47063         0.040580      0.000756      0.080053
      6.68693      6.36273     12.77709        -0.028024     -0.052156      0.138516
      4.67667      5.37749     14.06936        -0.064797     -0.213887      0.288110
      4.65429      2.80383     14.35238         0.095313     -0.076667      0.237089
      6.90124      1.37134     15.06006        -0.055860      0.070678      0.170269
      7.00042      4.18136     15.10637        -0.124213     -0.052311      0.250910
      6.17347      6.64177     16.00696        -0.016576      0.001660      0.149089
      5.01034      4.39238     16.51800        -0.121350      0.118354      0.378109
      4.57920      1.24245     16.59193         0.054920      0.083608      0.169877
      6.72277      2.61249     17.64844         0.121320      0.032311      0.468767
      6.48391      5.04596     18.65749         0.051942      0.017954      0.122225
      4.22578      3.84373     18.94909        -0.055073     -0.130177      0.214679
      6.72626      2.86733     20.28957        -0.046041     -0.061903      0.183499
      6.70775      0.30387     20.57189         0.037702     -0.103082      0.157693
      7.40661      6.39927     21.28757        -0.048271      0.071241     -0.052248
      4.52643      1.66526     21.29806         0.000626      0.004941      0.143567
      3.73501      4.12261     22.20989        -0.036945     -0.137205      0.119851
      7.06659      1.88967     22.73541        -0.114749     -0.000188      0.241871
      5.09595      6.25802     22.77069        -0.013831      0.098454      0.179400
      8.77809      0.10539     23.84208        -0.025148      0.014686      0.027134
      4.06325      2.51660     24.94635         0.054733     -0.020964      0.088807
      6.31189      1.34337     25.19967         0.051733     -0.052740      0.008000
     -0.62914      5.10936      9.90483        -0.004834      0.015521     -0.125761
      1.40249      2.57113     16.14466        -0.057222     -0.120831     -0.618742
      3.47301      0.05387     22.31599         0.083516      0.007894      0.034828
      3.88362      5.10936      9.90483        -0.005012      0.015536     -0.126399
      5.91526      2.57113     16.14466        -0.052179     -0.127345     -0.619695
      7.94925      0.03972     22.32337         0.132499     -0.037756      0.011365
      1.61069      6.62147      7.65243         0.009773     -0.007893     -0.087465
      1.78028      2.98220      8.98954        -0.026594     -0.058196     -0.049016
      4.41386      0.12948     11.93537         0.017717      0.028308     -0.211430
      3.61626      3.98076     13.79140         0.035393      0.172471     -0.369673
      3.83806      0.46535     15.24854        -0.035378     -0.045533     -0.239820
      0.39758      5.16004     18.10880         0.049559     -0.009430     -0.464796
      1.15485      1.47723     19.99742         0.080034     -0.013730     -0.221747
     -0.15981      5.49875     21.45016         0.077134      0.065296     -0.279154
      2.52031      2.68262     24.33976        -0.049418      0.122041     -0.248195
      6.12345      6.62147      7.65243         0.009820     -0.007792     -0.087661
      6.29304      2.98220      8.98954        -0.026497     -0.058189     -0.049200
      8.92662      0.12948     11.93537         0.018123      0.028467     -0.211589
      8.12903      3.98076     13.79140         0.037429      0.172655     -0.369133
      8.35083      0.46535     15.24854        -0.033395     -0.042745     -0.240273
      4.91035      5.16004     18.10880         0.062694      0.000799     -0.502296
      5.66762      1.47723     19.99742         0.125122      0.088060     -0.368437
      4.34822      5.48674     21.43399         0.043551      0.061778     -0.268590
      6.93622      2.64093     24.33010        -0.168218      0.106323     -0.304096
 -----------------------------------------------------------------------------------
    total drift:                                0.022158     -0.059028      0.199169
```

For NH₃ alone:

```
  FREE ENERGIE OF THE ION-ELECTRON SYSTEM (eV)
  ---------------------------------------------------
  free  energy   TOTEN  =       -20.19720939 eV

  energy  without entropy=      -20.19720939  energy(sigma->0) =      -20.19720939
```

So E = −934.9742 − (−913.4425) − (−20.1972) = −1.335 eV, against PET-MAD's −1.328. The largest force on the molecule's atoms is 0.10 eV/Å.

With H₂O:

```
       N       E                     dE             d eps       ncg     rms          rms(c)
DAV:   1    -0.930151624335E+03   -0.93015E+03   -0.14975E+01  5424   0.208E+01    0.488E+00
DAV:   2    -0.929752038440E+03    0.39959E+00   -0.19889E+00  5616   0.120E+01    0.297E+00
DAV:   3    -0.929628054984E+03    0.12398E+00   -0.26672E-01  5640   0.483E+00    0.124E+00
DAV:   4    -0.929621483344E+03    0.65716E-02   -0.17294E-01  5728   0.192E+00    0.508E-01
DAV:   5    -0.929619577592E+03    0.19058E-02   -0.31210E-02  5528   0.105E+00    0.273E-01
DAV:   6    -0.929619890149E+03   -0.31256E-03   -0.81862E-03  5720   0.350E-01    0.885E-02
DAV:   7    -0.929619911728E+03   -0.21579E-04   -0.49018E-04  3800   0.193E-01
   1 F= -.92961991E+03 E0= -.92961991E+03  d E =-.218100E-16

  FREE ENERGIE OF THE ION-ELECTRON SYSTEM (eV)
  ---------------------------------------------------
  free  energy   TOTEN  =      -929.61991173 eV

  energy  without entropy=     -929.61991173  energy(sigma->0) =     -929.61991173

 dipolmoment           0.000000      0.000000     -0.535570 electrons x Angstroem

 POSITION                                       TOTAL-FORCE (eV/Angst)
 -----------------------------------------------------------------------------------
      2.42635      6.94297     26.27625         0.005829     -0.072682     -0.002382
      3.00039      0.58522     26.08994        -0.028871     -0.026305      0.009592
      0.70076      0.27098      9.16956        -0.014952      0.041971     -0.065085
      0.59909      6.09804     12.61342         0.001068      0.036622     -0.185457
      1.23705      5.27301     15.33232         0.034038      0.042724     -0.290884
      2.64746      3.58068     18.83364        -0.016085      0.076724     -0.387852
      3.29189      2.76199     21.52918         0.018475      0.033967     -0.098130
      0.27236      1.20741     24.70701         0.027380     -0.034594     -0.032578
      5.21353      0.27098      9.16956        -0.015033      0.041869     -0.065072
      5.11185      6.09804     12.61342         0.000992      0.036478     -0.186522
      5.74981      5.27301     15.33232         0.037292      0.045191     -0.295653
      7.16022      3.58068     18.83364         0.014757      0.065030     -0.356703
      7.80052      2.74974     21.55299         0.018016      0.071965     -0.118899
      4.72726      1.04777     24.98674         0.024743      0.039916     -0.071013
      4.12174      0.43023      7.98318         0.059219      0.081929      0.026937
      2.61009      5.37811      8.15671        -0.053175     -0.018872      0.054505
      0.34218      3.90535      8.79946         0.013923      0.008202      0.042703
      0.39178      6.71694      8.92587         0.045682     -0.040202      0.001869
      1.17597      1.63720      9.81476         0.005309      0.025558      0.043194
      2.94328      6.92303     10.36185        -0.031672      0.009686      0.070609
      2.54947      3.76474     10.31013        -0.014458      0.014527      0.020991
      0.16265      5.13240     11.42968         0.015495     -0.019609      0.088145
      1.48061      0.01291     12.47063         0.040731     -0.000078      0.079646
      2.17417      6.36273     12.77709        -0.028773     -0.051766      0.137896
      0.16391      5.37749     14.06936        -0.064386     -0.213053      0.284701
      0.14153      2.80383     14.35238         0.093722     -0.076288      0.235342
      2.38847      1.37134     15.06006        -0.053029      0.070044      0.171572
      2.48766      4.18136     15.10637        -0.121304     -0.051935      0.248016
      1.66071      6.64177     16.00696        -0.013747      0.005453      0.144594
      0.49758      4.39238     16.51800        -0.112776      0.113684      0.363070
      0.06643      1.24245     16.59193         0.053210      0.081067      0.167180
      2.21001      2.61249     17.64844         0.129276      0.030857      0.485215
      1.97115      5.04596     18.65749         0.059802      0.002910      0.113382
     -0.28698      3.84373     18.94909        -0.048382     -0.114663      0.200308
      2.21350      2.86733     20.28957        -0.075449     -0.024324      0.127418
      2.19499      0.30387     20.57189        -0.061000     -0.014324      0.044841
      2.89630      6.38835     21.24879        -0.014431      0.042781     -0.052150
      0.01747      1.65426     21.31023        -0.005164      0.003478      0.132515
     -0.76584      4.11266     22.21764        -0.060277     -0.122065      0.141710
      2.55391      1.91016     22.74018        -0.103508     -0.039996      0.171128
      0.59756      6.26763     22.77867        -0.038692      0.025923      0.154273
      4.31732      0.13710     23.77314         0.016834     -0.024347      0.056566
     -0.51683      2.52182     24.90266         0.177746     -0.003193      0.136569
      1.75243      1.40095     25.16701         0.059775     -0.041435     -0.066864
      8.63451      0.43023      7.98318         0.059143      0.081926      0.029274
      7.12285      5.37811      8.15671        -0.054205     -0.018497      0.053631
      4.85495      3.90535      8.79946         0.012568      0.009537      0.043572
      4.90454      6.71694      8.92587         0.044890     -0.041119      0.002740
      5.68873      1.63720      9.81476         0.005490      0.025556      0.043304
      7.45604      6.92303     10.36185        -0.032062      0.011040      0.071538
      7.06223      3.76474     10.31013        -0.015209      0.013486      0.021351
      4.67542      5.13240     11.42968         0.015094     -0.018720      0.088612
      5.99337      0.01291     12.47063         0.040996      0.000237      0.079858
      6.68693      6.36273     12.77709        -0.028160     -0.051634      0.138078
      4.67667      5.37749     14.06936        -0.063891     -0.213161      0.287534
      4.65429      2.80383     14.35238         0.094351     -0.075398      0.236981
      6.90124      1.37134     15.06006        -0.053078      0.069812      0.172749
      7.00042      4.18136     15.10637        -0.124455     -0.051487      0.249526
      6.17347      6.64177     16.00696        -0.015878      0.002769      0.147212
      5.01034      4.39238     16.51800        -0.120859      0.119797      0.379835
      4.57920      1.24245     16.59193         0.054062      0.082960      0.168131
      6.72277      2.61249     17.64844         0.121910      0.034397      0.472961
      6.48391      5.04596     18.65749         0.049735      0.016327      0.121627
      4.22578      3.84373     18.94909        -0.060577     -0.135031      0.218283
      6.72626      2.86733     20.28957        -0.038018     -0.076100      0.241183
      6.70775      0.30387     20.57189         0.022375     -0.097226      0.135668
      7.40718      6.38930     21.29103        -0.031438      0.050048     -0.062347
      4.52440      1.66528     21.29748         0.010058      0.009160      0.123122
      3.73717      4.12324     22.20146        -0.054004     -0.139386      0.111974
      7.07029      1.87506     22.74463        -0.113317      0.006182      0.206137
      5.09100      6.26104     22.76657        -0.027412      0.070288      0.177177
      8.78968      0.08679     23.84518        -0.047547      0.025442     -0.038012
      4.05091      2.54429     24.89229         0.085861     -0.056715      0.082216
      6.27348      1.31666     25.19840        -0.017794     -0.086295      0.002122
      3.93168      0.34955     26.32108         0.034001      0.020961      0.118025
     -0.62914      5.10936      9.90483        -0.005050      0.016415     -0.128070
      1.40249      2.57113     16.14466        -0.058031     -0.120419     -0.620600
      3.46827      0.04746     22.30095         0.064079      0.025112     -0.032892
      3.88362      5.10936      9.90483        -0.004863      0.016309     -0.130540
      5.91526      2.57113     16.14466        -0.050620     -0.128065     -0.618963
      7.95399      0.03389     22.32772         0.145876     -0.020223      0.083286
      1.61069      6.62147      7.65243         0.010100     -0.007305     -0.087765
      1.78028      2.98220      8.98954        -0.026063     -0.057893     -0.049703
      4.41386      0.12948     11.93537         0.018028      0.028073     -0.211235
      3.61626      3.98076     13.79140         0.035554      0.172207     -0.368957
      3.83806      0.46535     15.24854        -0.034816     -0.045618     -0.239691
      0.39758      5.16004     18.10880         0.048132     -0.010327     -0.462683
      1.15485      1.47723     19.99742         0.039661     -0.019713     -0.215887
     -0.16086      5.48599     21.45423         0.072188      0.087493     -0.290875
      2.50385      2.69986     24.30418        -0.127981      0.173940     -0.154408
      6.12345      6.62147      7.65243         0.010026     -0.007454     -0.087692
      6.29304      2.98220      8.98954        -0.026077     -0.058013     -0.049443
      8.92662      0.12948     11.93537         0.018553      0.028091     -0.211311
      8.12903      3.98076     13.79140         0.037505      0.172664     -0.368316
      8.35083      0.46535     15.24854        -0.033628     -0.042995     -0.239790
      4.91035      5.16004     18.10880         0.068263      0.004496     -0.509657
      5.66762      1.47723     19.99742         0.140569      0.065252     -0.369502
      4.34982      5.49011     21.42748         0.036428      0.002496     -0.208755
      6.91948      2.61401     24.34840        -0.108609      0.077495     -0.229853
 -----------------------------------------------------------------------------------
    total drift:                               -0.000638     -0.068417      0.188010
```

For H₂O alone:

```
  FREE ENERGIE OF THE ION-ELECTRON SYSTEM (eV)
  ---------------------------------------------------
  free  energy   TOTEN  =       -15.06444121 eV

  energy  without entropy=      -15.06444121  energy(sigma->0) =      -15.06444121
```

So E = −929.6199 − (−913.4425) − (−15.0644) = −1.113 eV, against PET-MAD's −1.119. The largest force on the molecule's atoms is 0.12 eV/Å.

With CO₂:

```
       N       E                     dE             d eps       ncg     rms          rms(c)
DAV:   1    -0.939648140905E+03   -0.93965E+03   -0.15281E+01  5504   0.210E+01    0.494E+00
DAV:   2    -0.939225995150E+03    0.42215E+00   -0.20129E+00  5664   0.121E+01    0.294E+00
DAV:   3    -0.939106117177E+03    0.11988E+00   -0.27496E-01  5696   0.482E+00    0.123E+00
DAV:   4    -0.939099917471E+03    0.61997E-02   -0.16460E-01  5784   0.184E+00    0.496E-01
DAV:   5    -0.939097952303E+03    0.19652E-02   -0.28462E-02  5632   0.102E+00    0.253E-01
DAV:   6    -0.939098289593E+03   -0.33729E-03   -0.81017E-03  5824   0.340E-01    0.925E-02
DAV:   7    -0.939098273287E+03    0.16306E-04   -0.62557E-04  4096   0.197E-01
   1 F= -.93909827E+03 E0= -.93909827E+03  d E =-.246356E-37

  FREE ENERGIE OF THE ION-ELECTRON SYSTEM (eV)
  ---------------------------------------------------
  free  energy   TOTEN  =      -939.09827329 eV

  energy  without entropy=     -939.09827329  energy(sigma->0) =     -939.09827329

 dipolmoment           0.000000      0.000000     -0.555953 electrons x Angstroem

 POSITION                                       TOTAL-FORCE (eV/Angst)
 -----------------------------------------------------------------------------------
      0.70076      0.27098      9.16956        -0.014648      0.042326     -0.065393
      0.59909      6.09804     12.61342         0.001341      0.036914     -0.186768
      1.23705      5.27301     15.33232         0.035204      0.043756     -0.293071
      2.64746      3.58068     18.83364        -0.006844      0.070326     -0.375605
      3.29245      2.75797     21.54369        -0.004134      0.028989     -0.124978
      0.29213      1.15726     24.71171         0.029959     -0.012055     -0.068693
      5.21353      0.27098      9.16956        -0.014705      0.042322     -0.065413
      5.11185      6.09804     12.61342         0.001475      0.037082     -0.186813
      5.74981      5.27301     15.33232         0.036708      0.044773     -0.295129
      7.16022      3.58068     18.83364         0.006314      0.063929     -0.364596
      7.80183      2.75159     21.55401         0.001251      0.045526     -0.141348
      4.77484      1.03107     24.92383         0.029180      0.098123     -0.156061
      1.75126      6.84043     26.32579        -0.086331     -0.049704     -0.093662
      4.12174      0.43023      7.98318         0.059657      0.082351      0.028902
      2.61009      5.37811      8.15671        -0.053552     -0.018969      0.052457
      0.34218      3.90535      8.79946         0.012443      0.008855      0.040825
      0.39178      6.71694      8.92587         0.045493     -0.039850      0.001332
      1.17597      1.63720      9.81476         0.005426      0.024880      0.043194
      2.94328      6.92303     10.36185        -0.032402      0.010950      0.071041
      2.54947      3.76474     10.31013        -0.014531      0.014042      0.022954
      0.16265      5.13240     11.42968         0.016545     -0.019838      0.089366
      1.48061      0.01291     12.47063         0.040955      0.000913      0.079533
      2.17417      6.36273     12.77709        -0.028125     -0.051507      0.137535
      0.16391      5.37749     14.06936        -0.063935     -0.212948      0.286484
      0.14153      2.80383     14.35238         0.095338     -0.076525      0.235998
      2.38847      1.37134     15.06006        -0.054322      0.071081      0.169769
      2.48766      4.18136     15.10637        -0.122673     -0.051656      0.249123
      1.66071      6.64177     16.00696        -0.014966      0.002481      0.145600
      0.49758      4.39238     16.51800        -0.115518      0.115319      0.366601
      0.06643      1.24245     16.59193         0.054869      0.082690      0.168625
      2.21001      2.61249     17.64844         0.128031      0.032451      0.481408
      1.97115      5.04596     18.65749         0.055811      0.006710      0.114047
     -0.28698      3.84373     18.94909        -0.053003     -0.123669      0.201054
      2.21350      2.86733     20.28957        -0.040124     -0.061918      0.223442
      2.19499      0.30387     20.57189        -0.035628     -0.051127      0.080841
      2.88424      6.38114     21.25607        -0.016405      0.063410     -0.039871
      0.01852      1.65483     21.30776        -0.011483      0.010283      0.169589
     -0.77773      4.11620     22.21735        -0.040793     -0.113541      0.132875
      2.57539      1.89987     22.75350        -0.092175      0.021035      0.204305
      0.57686      6.27304     22.76568        -0.019976      0.040056      0.185935
      4.28244      0.09218     23.80149         0.021295     -0.052484      0.162358
     -0.48572      2.48484     24.91737         0.143186     -0.029754      0.113525
      1.77161      1.32631     25.14465        -0.018135     -0.132993      0.030701
      8.63451      0.43023      7.98318         0.059528      0.082247      0.028159
      7.12285      5.37811      8.15671        -0.053521     -0.018838      0.052643
      4.85495      3.90535      8.79946         0.012316      0.008877      0.040514
      4.90454      6.71694      8.92587         0.045611     -0.039790      0.001541
      5.68873      1.63720      9.81476         0.005472      0.024935      0.043206
      7.45604      6.92303     10.36185        -0.032392      0.010808      0.071021
      7.06223      3.76474     10.31013        -0.014558      0.014035      0.022858
      4.67542      5.13240     11.42968         0.016342     -0.019984      0.089082
      5.99337      0.01291     12.47063         0.041228      0.000765      0.079668
      6.68693      6.36273     12.77709        -0.028189     -0.051640      0.137880
      4.67667      5.37749     14.06936        -0.063763     -0.213165      0.286853
      4.65429      2.80383     14.35238         0.096431     -0.076540      0.237701
      6.90124      1.37134     15.06006        -0.055484      0.072228      0.171301
      7.00042      4.18136     15.10637        -0.124669     -0.052128      0.250487
      6.17347      6.64177     16.00696        -0.015869      0.001177      0.146756
      5.01034      4.39238     16.51800        -0.118677      0.116458      0.372993
      4.57920      1.24245     16.59193         0.055318      0.084063      0.168612
      6.72277      2.61249     17.64844         0.124454      0.035641      0.475990
      6.48391      5.04596     18.65749         0.050763      0.012139      0.115914
      4.22578      3.84373     18.94909        -0.058215     -0.129130      0.214572
      6.72626      2.86733     20.28957        -0.039396     -0.088837      0.258313
      6.70775      0.30387     20.57189        -0.009782     -0.087118      0.106539
      7.39134      6.38370     21.27071        -0.015629      0.062882     -0.047199
      4.52608      1.65771     21.30096         0.022297     -0.003772      0.143502
      3.74477      4.11697     22.20915        -0.053622     -0.098039      0.136072
      7.07793      1.87804     22.74821        -0.102555      0.020735      0.249895
      5.07765      6.27015     22.76854        -0.022177      0.036384      0.186374
      8.78441      0.06170     23.83146        -0.020603      0.031785      0.036837
      4.06411      2.46903     24.95109         0.118045     -0.118760      0.119579
      6.29789      1.28324     25.17617        -0.003310     -0.127064      0.045679
      4.16969      0.06881     26.44105         0.206085      0.190471      0.079073
      0.92109      6.04949     26.26013        -0.096475     -0.081864     -0.002537
     -0.62914      5.10936      9.90483        -0.005683      0.016358     -0.129710
      1.40249      2.57113     16.14466        -0.056129     -0.122450     -0.621448
      3.45110      0.04091     22.30385         0.051615     -0.021344     -0.072917
      3.88362      5.10936      9.90483        -0.005621      0.016268     -0.128928
      5.91526      2.57113     16.14466        -0.053141     -0.124999     -0.622464
      7.94778      0.02918     22.32099         0.136993     -0.019965      0.003204
      1.61069      6.62147      7.65243         0.010284     -0.007545     -0.088042
      1.78028      2.98220      8.98954        -0.026234     -0.057445     -0.049762
      4.41386      0.12948     11.93537         0.018271      0.028817     -0.212367
      3.61626      3.98076     13.79140         0.036345      0.173041     -0.370323
      3.83806      0.46535     15.24854        -0.033894     -0.043948     -0.240451
      0.39758      5.16004     18.10880         0.056433     -0.007460     -0.477380
      1.15485      1.47723     19.99742         0.045160      0.043087     -0.259950
     -0.17618      5.48473     21.44264         0.065061      0.041938     -0.278861
      2.51359      2.64041     24.35592        -0.141896      0.137818     -0.240260
      6.12345      6.62147      7.65243         0.010380     -0.007389     -0.087970
      6.29304      2.98220      8.98954        -0.025971     -0.057524     -0.049989
      8.92662      0.12948     11.93537         0.018501      0.028799     -0.212418
      8.12903      3.98076     13.79140         0.036852      0.173007     -0.369805
      8.35083      0.46535     15.24854        -0.034106     -0.043305     -0.240160
      4.91035      5.16004     18.10880         0.066494      0.001085     -0.498763
      5.66762      1.47723     19.99742         0.113443      0.060971     -0.346525
      4.34242      5.48730     21.43339         0.049389      0.042508     -0.288498
      6.95669      2.60200     24.36197        -0.123622      0.107680     -0.268108
 -----------------------------------------------------------------------------------
    total drift:                               -0.018823     -0.092064      0.257327
```

For CO₂ alone:

```
  FREE ENERGIE OF THE ION-ELECTRON SYSTEM (eV)
  ---------------------------------------------------
  free  energy   TOTEN  =       -25.19075556 eV

  energy  without entropy=      -25.19075556  energy(sigma->0) =      -25.19075556
```

So E = −939.0983 − (−913.4425) − (−25.1908) = −0.465 eV, against PET-MAD's −0.634. The largest force on the molecule's atoms is 0.29 eV/Å.

With H₂O, split:

```
       N       E                     dE             d eps       ncg     rms          rms(c)
DAV:   1    -0.929160601610E+03   -0.92916E+03   -0.14871E+01  5424   0.210E+01    0.507E+00
DAV:   2    -0.928699273684E+03    0.46133E+00   -0.19941E+00  5576   0.126E+01    0.306E+00
DAV:   3    -0.928567417736E+03    0.13186E+00   -0.29173E-01  5656   0.504E+00    0.123E+00
DAV:   4    -0.928563065493E+03    0.43522E-02   -0.15317E-01  5712   0.189E+00    0.488E-01
DAV:   5    -0.928561366011E+03    0.16995E-02   -0.28569E-02  5568   0.106E+00    0.243E-01
DAV:   6    -0.928561957979E+03   -0.59197E-03   -0.70970E-03  5712   0.319E-01    0.830E-02
DAV:   7    -0.928561980658E+03   -0.22679E-04   -0.50497E-04  3744   0.189E-01
   1 F= -.92856198E+03 E0= -.92856198E+03  d E =-.865445E-25

  FREE ENERGIE OF THE ION-ELECTRON SYSTEM (eV)
  ---------------------------------------------------
  free  energy   TOTEN  =      -928.56198066 eV

  energy  without entropy=     -928.56198066  energy(sigma->0) =     -928.56198066

 dipolmoment           0.000000      0.000000      0.286651 electrons x Angstroem

 POSITION                                       TOTAL-FORCE (eV/Angst)
 -----------------------------------------------------------------------------------
      1.91849      7.49243     26.70436        -0.054091     -0.035956      0.057370
      3.57348      6.90810     23.80656         0.122405     -0.061468      0.015086
      0.70076      0.27098      9.16956        -0.014401      0.041048     -0.065624
      0.59909      6.09804     12.61342         0.001761      0.036224     -0.186371
      1.23705      5.27301     15.33232         0.037556      0.045468     -0.297728
      2.64746      3.58068     18.83364         0.015941      0.053121     -0.364073
      3.29177      2.75323     21.56269         0.005104      0.044263     -0.063877
      0.25721      1.21013     24.73595         0.050948     -0.036614      0.075267
      5.21353      0.27098      9.16956        -0.014468      0.041126     -0.065585
      5.11185      6.09804     12.61342         0.001598      0.036336     -0.185477
      5.74981      5.27301     15.33232         0.037013      0.043608     -0.293203
      7.16022      3.58068     18.83364        -0.013397      0.028819     -0.325696
      7.78316      2.75230     21.56905        -0.008548      0.019904     -0.052039
      4.74830      0.90775     25.33565        -0.121442     -0.113399      0.317090
      4.12174      0.43023      7.98318         0.060069      0.081966      0.031463
      2.61009      5.37811      8.15671        -0.053416     -0.019789      0.054912
      0.34218      3.90535      8.79946         0.014669      0.007063      0.044283
      0.39178      6.71694      8.92587         0.045469     -0.041110      0.003550
      1.17597      1.63720      9.81476         0.006432      0.026085      0.043866
      2.94328      6.92303     10.36185        -0.032075      0.010623      0.073337
      2.54947      3.76474     10.31013        -0.015419      0.012068      0.021917
      0.16265      5.13240     11.42968         0.016728     -0.019594      0.092048
      1.48061      0.01291     12.47063         0.041955     -0.000443      0.080803
      2.17417      6.36273     12.77709        -0.028261     -0.052631      0.139207
      0.16391      5.37749     14.06936        -0.062899     -0.214004      0.288863
      0.14153      2.80383     14.35238         0.096368     -0.076101      0.238576
      2.38847      1.37134     15.06006        -0.056346      0.070907      0.174239
      2.48766      4.18136     15.10637        -0.124700     -0.051300      0.253348
      1.66071      6.64177     16.00696        -0.016911      0.000010      0.151050
      0.49758      4.39238     16.51800        -0.114434      0.127032      0.384427
      0.06643      1.24245     16.59193         0.059085      0.084453      0.173202
      2.21001      2.61249     17.64844         0.127517      0.030897      0.496706
      1.97115      5.04596     18.65749         0.085786      0.020349      0.148634
     -0.28698      3.84373     18.94909        -0.031654     -0.113290      0.183961
      2.21350      2.86733     20.28957        -0.071489     -0.196266      0.299685
      2.19499      0.30387     20.57189         0.207887     -0.236455      0.165062
      2.88188      6.41635     21.29663        -0.109709      0.118057     -0.005512
      0.03206      1.66424     21.31226        -0.002087      0.016630      0.110976
     -0.80008      4.12922     22.21784        -0.048023     -0.174575      0.123722
      2.64044      1.86548     22.78563        -0.015146     -0.104610      0.020701
      0.57282      6.30034     22.74846         0.010063      0.067402      0.099331
      4.42276      0.02922     23.80483        -0.117192      0.112160     -0.066611
      8.50063      2.53204     24.87531         0.079422      0.017368     -0.001524
      1.72925      1.34165     25.16690         0.133053     -0.031560     -0.097337
      8.63451      0.43023      7.98318         0.059796      0.081915      0.031025
      7.12285      5.37811      8.15671        -0.052994     -0.019814      0.055952
      4.85495      3.90535      8.79946         0.014878      0.006719      0.043938
      4.90454      6.71694      8.92587         0.046045     -0.040669      0.003038
      5.68873      1.63720      9.81476         0.006269      0.025953      0.043829
      7.45604      6.92303     10.36185        -0.031867      0.010158      0.073179
      7.06223      3.76474     10.31013        -0.015013      0.012757      0.021697
      4.67542      5.13240     11.42968         0.016571     -0.020360      0.091060
      5.99337      0.01291     12.47063         0.041845     -0.000664      0.080733
      6.68693      6.36273     12.77709        -0.028320     -0.052567      0.139075
      4.67667      5.37749     14.06936        -0.064490     -0.214313      0.287124
      4.65429      2.80383     14.35238         0.090758     -0.074107      0.233098
      6.90124      1.37134     15.06006        -0.046230      0.063498      0.168925
      7.00042      4.18136     15.10637        -0.118885     -0.049762      0.246386
      6.17347      6.64177     16.00696        -0.013040      0.003531      0.146827
      5.01034      4.39238     16.51800        -0.121018      0.122651      0.376313
      4.57920      1.24245     16.59193         0.045206      0.073532      0.165198
      6.72277      2.61249     17.64844         0.123825      0.041877      0.440185
      6.48391      5.04596     18.65749         0.047115      0.017164      0.117675
      4.22578      3.84373     18.94909        -0.059071     -0.092291      0.224088
      6.72626      2.86733     20.28957        -0.039930     -0.057315      0.183223
      6.70775      0.30387     20.57189        -0.060684     -0.144028      0.023988
      7.38168      6.39669     21.27052        -0.036672      0.051988     -0.076669
      4.52338      1.66208     21.29107        -0.026763     -0.009555      0.154369
      3.72668      4.13599     22.19354        -0.052991     -0.140530      0.109068
      7.06237      1.86075     22.72881        -0.037777     -0.046334      0.088307
      5.06117      6.26758     22.79108        -0.125649      0.016310      0.086610
      8.78762      0.09457     23.82909        -0.068049      0.003535     -0.064609
      4.07573      2.41262     25.01920         0.094724     -0.041196     -0.077819
      6.33604      1.22435     25.19105         0.102051     -0.045929     -0.075944
      4.39680      0.04067     26.48910         0.078384      0.119861     -0.195822
     -0.62914      5.10936      9.90483        -0.006087      0.016781     -0.128895
      1.40249      2.57113     16.14466        -0.056303     -0.134817     -0.635230
      3.39771      0.07036     22.27394        -0.037784     -0.028192     -0.066232
      3.88362      5.10936      9.90483        -0.005311      0.016418     -0.128122
      5.91526      2.57113     16.14466        -0.037461     -0.126695     -0.590940
      7.95197      0.06614     22.33649         0.139453      0.047682      0.106220
      1.61069      6.62147      7.65243         0.010377     -0.007862     -0.089442
      1.78028      2.98220      8.98954        -0.025885     -0.057824     -0.049549
      4.41386      0.12948     11.93537         0.019108      0.027587     -0.210958
      3.61626      3.98076     13.79140         0.040924      0.171212     -0.370093
      3.83806      0.46535     15.24854        -0.025309     -0.039114     -0.236980
      0.39758      5.16004     18.10880         0.022453     -0.027230     -0.492323
      1.15485      1.47723     19.99742        -0.155054      0.378100     -0.248103
     -0.20263      5.48248     21.43463         0.043066      0.139321     -0.237148
      2.55111      2.62872     24.44074        -0.161794      0.069905      0.095290
      6.12345      6.62147      7.65243         0.010728     -0.007676     -0.089294
      6.29304      2.98220      8.98954        -0.025633     -0.057877     -0.049540
      8.92662      0.12948     11.93537         0.018623      0.027466     -0.211107
      8.12903      3.98076     13.79140         0.033046      0.173330     -0.367033
      8.35083      0.46535     15.24854        -0.041477     -0.045507     -0.240530
      4.91035      5.16004     18.10880         0.079037     -0.002590     -0.514174
      5.66762      1.47723     19.99742         0.213134      0.048116     -0.448651
      4.33981      5.49773     21.43222         0.153032      0.054585     -0.211927
      6.88761      2.56445     24.38531        -0.103624      0.149043     -0.021310
 -----------------------------------------------------------------------------------
    total drift:                               -0.053253     -0.012881      0.172429
```

So E = −928.5620 − (−913.4425) − (−15.0644) = −0.055 eV, against PET-MAD's −0.129. The largest force on the molecule's atoms is 0.24 eV/Å.

### Result

| Molecule | PET-MAD (eV) | DFT at that geometry, where checked (eV) | Closest contacts (Å) |
| --- | --- | --- | --- |
| NH₃ | −1.33 | −1.33 | N–Be 1.76, H–O 2.12 |
| H₂O | −1.12 | −1.11 | O–Be 1.70, H–O 1.75 |
| CO₂ | −0.63 | −0.47 | O–Be 1.90, C–Be 2.68 |
| CO | −0.41 |  | C–Be 1.98, O–Be 3.07 |
| H₂O, split | −0.13 | −0.06 | H–O 0.98, O–Be 1.49 |

DFT differs from PET-MAD by −0.01, +0.01, +0.17 and +0.07 eV. The largest in size, 0.17 eV, is taken as PET-MAD's error bar for the molecules that were checked.

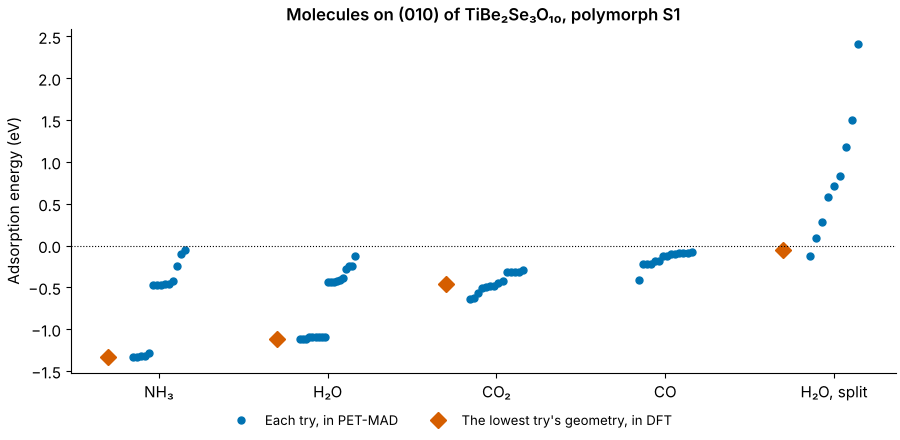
The adsorption energy at the end of each try that counts. Below zero the molecule is bound.

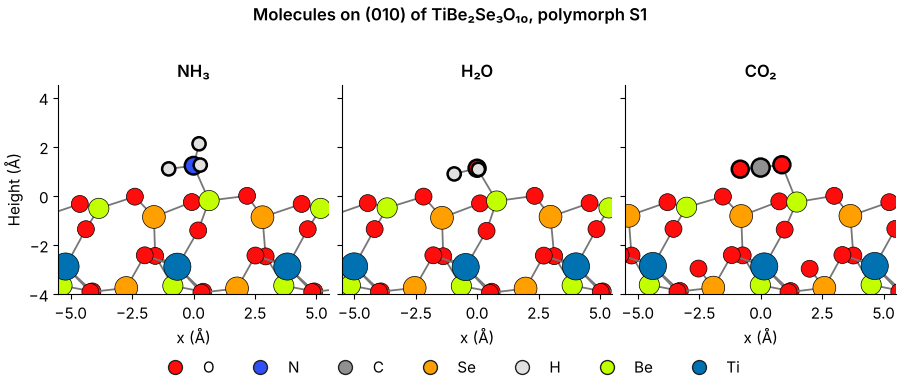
The geometries of the most strongly bound molecules in PET-MAD, seen along y, with a slice of the slab 7.2 Å deep. The molecule's atoms have heavy outlines and are drawn in front, and heights are from the face's outermost atom, which can lie outside the slice.

### Limits

These are static energies at 0 K for one molecule in each cell, with no zero-point energy or entropy. No barrier to splitting was calculated, and a search from random starts can miss the lowest site. Molecules with a spin, such as O₂, were left out, as PET-MAD has none. CO₂ was only started straight, and its lowest try stayed nearly so. Bent and bonded to the face, it might bind far more strongly.
